# Simulated properties of Cs3MgZnNiF9, polymorph F1 (part 4 of 4)

The nominal charges in Cs3MgZnNiF9 are Cs +1, Mg +2, Zn +2, Ni +2 and F -1. A structure search gave the polymorphs and their orderings their names. “The learned potential” is the interatomic potential of that search. PET-MAD and PET-OMat are open learned potentials, and are named wherever they're used. These logs supplement a report on the compound, whose other calculations supply the inputs that aren't derived here.

F1-8, an ordering of polymorph F1, as relaxed in r²SCAN+rVV10 with no U, in fractional coordinates:
C2/m; a 15.168, b 6.105, c 10.572, α 90.0, β 103.4, γ 90.0
Cs 2d 0.000 0.500 0.500
Cs 4i 0.819 0.500 0.105
Cs 4i 0.817 0.000 0.607
Cs 2a 0.000 0.000 0.000
Mg 4i 0.567 0.500 0.687
Zn 4i 0.934 0.500 0.809
Ni 4i 0.750 0.000 0.250
F 8j 0.500 0.745 0.747
F 2b 0.000 0.500 0.000
F 8j 0.659 0.287 0.648
F 4i 0.662 0.000 0.365
F 8j 0.838 0.716 0.851
F 2c 0.000 0.000 0.500
F 4i 0.659 0.500 0.861
Cs has 12 F at 3.04–3.23 Å; Mg has 6 F at 2.00–2.03 Å; Zn has 6 F at 2.03–2.08 Å; Ni has 6 F at 2.00–2.01 Å.
By those neighbours, the Cs polyhedra share corners and faces with one another and form a three-dimensional network; the Mg polyhedra share corners with one another and form isolated groups; the Zn polyhedra share corners with one another and form isolated groups; no two Ni share an anion. All the bonds between cations and anions together form a three-dimensional network.

A calculation below may use another cell or other axes, or relax the structure again.

## Native point defects in polymorph F1 of Cs₃MgZnNiF₉

### The set-up

The host is state F1-8, which belongs to polymorph F1. Its space group is C2/m, with 30 atoms in its smallest cell. Only one of the polymorph's orderings was used, and it stands for orderings with 67% of the weight at 300 K.

Each defect is put in a supercell of 90 atoms, whose edges are 11.89, 11.89 and 11.89 Å and whose angles are 79.3°, 61.8° and 94.4°. A defect lies 11.89 Å from its nearest image. The supercell's vectors are the rows (1, −1, −1), (1, 1, 0) and (2, −1, 0) in the small cell's. The cell is held at the perfect crystal's size and shape, as suits a dilute defect, and all the atoms move, with no symmetry imposed.

The energies are from VASP in r²SCAN+rVV10, with plane waves to 420 eV and lighter PAW datasets than the crystal's own relaxation had, as is usual for supercells. The supercell has one k-point, (0.188, −0.230, −0.208), chosen so that the waves of the shortest lattice vectors are small there, which is meant to average a defect level's dispersion. A second point, (0.230, −0.230, 0.333), is used to measure the error of that choice. VASP's output for the small cell, with these settings, ended as follows.

```
       N       E                     dE             d eps       ncg     rms          rms(c)
...
DAV:  13    -0.336137141710E+03    0.73107E-02   -0.31451E-02 16032   0.191E+00    0.586E-01
DAV:  14    -0.336139183761E+03   -0.20421E-02   -0.21722E-02 15924   0.128E+00    0.243E-01
DAV:  15    -0.336139679978E+03   -0.49622E-03   -0.56756E-03 14745   0.476E-01    0.163E-01
DAV:  16    -0.336140312490E+03   -0.63251E-03   -0.11849E-03 15699   0.301E-01    0.648E-02
DAV:  17    -0.336140315200E+03   -0.27097E-05   -0.39838E-04 12639   0.763E-02    0.521E-02
DAV:  18    -0.336140342443E+03   -0.27243E-04   -0.82587E-05 13161   0.618E-02    0.271E-02
DAV:  19    -0.336140359725E+03   -0.17282E-04   -0.53350E-05 10587   0.296E-02    0.140E-02
DAV:  20    -0.336140347827E+03    0.11897E-04   -0.11895E-05  7680   0.296E-02
   1 F= -.33614035E+03 E0= -.33614035E+03  d E =-.124999E-21  mag=     0.0000

  free  energy   TOTEN  =      -336.14034783 eV
  energy  without entropy=     -336.14034783  energy(sigma->0) =     -336.14034783
```

The perfect supercell's runs took 6 min of wall time on 60 CPU cores. VASP's last iterations for it, and its energy in eV, were these.

```
       N       E                     dE             d eps       ncg     rms          rms(c)
...
DAV:   3    -0.100850487998E+04    0.41764E-01   -0.33006E-02  1530   0.493E-01    0.788E-01
DAV:   4    -0.100847865440E+04    0.26226E-01   -0.11667E-01  1620   0.885E-01    0.147E-01
DAV:   5    -0.100848183034E+04   -0.31759E-02   -0.34279E-02  1500   0.379E-01    0.233E-01
DAV:   6    -0.100848152715E+04    0.30319E-03   -0.92912E-04  1380   0.103E-01    0.180E-01
DAV:   7    -0.100848092186E+04    0.60529E-03   -0.37248E-03  1950   0.209E-01    0.799E-02
DAV:   8    -0.100848080491E+04    0.11695E-03   -0.75014E-04  1290   0.773E-02
   1 F= -.10084808E+04 E0= -.10084808E+04  d E =-.662700E-17  mag=    -0.0000

  free  energy   TOTEN  =     -1008.48080491 eV
  energy  without entropy=    -1008.48080491  energy(sigma->0) =    -1008.48080491
```

With the second sampling of k, which measures the error of the first, it gave this.

```
   1 F= -.10084069E+04 E0= -.10084069E+04  d E =-.197149E-37  mag=     0.0001
```

Its levels round the gap, in eV, were these.

```
 spin component 1
 k-point     1 :       0.1880   -0.2300   -0.2080
  band No.  band energies     occupation
    337      -0.7730      1.00000
    338      -0.7596      1.00000
    339      -0.7555      1.00000
    340      -0.7458      1.00000
    341      -0.7442      1.00000
    342      -0.7272      1.00000
    343       4.7810      0.00000
    344       4.7846      0.00000
    345       4.7877      0.00000
    346       4.7954      0.00000
    347       4.7968      0.00000
    348       4.7987      0.00000
 spin component 2
 k-point     1 :       0.1880   -0.2300   -0.2080
  band No.  band energies     occupation
    337      -0.7723      1.00000
    338      -0.7589      1.00000
    339      -0.7545      1.00000
    340      -0.7448      1.00000
    341      -0.7432      1.00000
    342      -0.7266      1.00000
    343       4.7824      0.00000
    344       4.7849      0.00000
    345       4.7880      0.00000
    346       4.7959      0.00000
    347       4.7983      0.00000
    348       4.8002      0.00000
```

It printed this electrostatic potential at each atom, as an electron's energy in eV. Its atoms are F 1 to 54, Mg 55 to 60, Ni 61 to 66, Zn 67 to 72 and Cs 73 to 90.

```
       1 -81.9956       2 -82.0950       3 -81.9871       4 -81.6237       5 -81.7845
       6 -81.6344       7 -81.7326       8 -81.7826       9 -81.6359      10 -81.9936
      11 -81.8527      12 -81.9926      13 -81.7297      14 -81.6235      15 -81.5949
      16 -81.7262      17 -81.5916      18 -81.7295      19 -81.9955      20 -82.0949
      21 -81.9872      22 -81.6239      23 -81.7849      24 -81.6341      25 -81.7329
      26 -81.7827      27 -81.6356      28 -81.9934      29 -81.8522      30 -81.9927
      31 -81.7300      32 -81.6238      33 -81.5951      34 -81.7267      35 -81.5921
      36 -81.7294      37 -81.9956      38 -82.0949      39 -81.9870      40 -81.6234
      41 -81.7848      42 -81.6342      43 -81.7327      44 -81.7823      45 -81.6359
      46 -81.9935      47 -81.8526      48 -81.9926      49 -81.7299      50 -81.6238
      51 -81.5948      52 -81.7266      53 -81.5920      54 -81.7291      55 -41.5458
      56 -41.5432      57 -41.5460      58 -41.5435      59 -41.5457      60 -41.5435
      61 -95.4374      62 -95.4385      63 -95.4377      64 -95.4386      65 -95.4377
      66 -95.4383      67 -41.8230      68 -41.8208      69 -41.8230      70 -41.8210
      71 -41.8229      72 -41.8210      73 -53.5244      74 -53.6099      75 -53.6098
      76 -53.5767      77 -53.5762      78 -53.5297      79 -53.5244      80 -53.6100
      81 -53.6097      82 -53.5768      83 -53.5764      84 -53.5297      85 -53.5243
      86 -53.6101      87 -53.6095      88 -53.5767      89 -53.5763      90 -53.5297
```

With these settings the largest force in the small cell was 0.097 eV/Å, so its atoms were relaxed again, which left 0.015 eV/Å on a 4×3×3 mesh. All the work on the small cell took 6 min of wall time on 60 CPU cores. The perfect supercell's energy is −1008.4808 eV, or −11.2053 eV per atom, against −336.1403/30 = −11.2047 from the small cell on that mesh. Defects are compared with the perfect supercell, and the second sampling shows how much of that difference cancels. The ions' moments start with 1 Ni up and 1 Ni down in the cell of 30 atoms, an order taken from the study of its magnetism. A Hubbard term is added, with U − J = 2.6 eV on the d shell of Ni (fitted so that the shell has HSE06's moment), in the crystal and in every phase that holds that element.

A defect's formation energy is

E_f = E_defect − E_perfect + E_corr − Σ n_i μ_i + q (E_v + E_F),

where n_i atoms of element i are added from a reservoir at the chemical potential μ_i, q is the defect's charge, E_v is the top of the valence band, E_F is the Fermi level above it, and E_corr removes what the charge owes to the cell's finite size. The sections that follow find each term.

### The band edges and the screening

These are the small cell's levels, in eV, at the k-points that hold the valence band's top and the conduction band's bottom.

```
 spin component 1
 k-point     2 :       0.0000    0.5000    0.0000
  band No.  band energies     occupation
    111      -0.8549      1.00000
    112      -0.8137      1.00000
    113      -0.7437      1.00000
    114      -0.7142      1.00000
    115       4.7717      0.00000
    116       4.7957      0.00000
    117       5.6667      0.00000

 spin component 2
 k-point     3 :       0.5000    0.0000    0.0000
  band No.  band energies     occupation
    112      -0.8171      1.00000
    113      -0.7827      1.00000
    114      -0.7488      1.00000
    115       4.7671      0.00000
    116       4.7862      0.00000
    117       6.0461      0.00000
    118       6.8368      0.00000
```

In the small cell the valence band's top is at −0.714 eV and the conduction band's bottom at 4.767 eV, from the cell's mean electrostatic potential. That is a gap of 5.48 eV with the Hubbard term, against 3.65 eV with the fuller PAW datasets and cutoff of the crystal's own relaxation and no such term, where the spins were also parallel.

The edges aren't shifted to a hybrid functional's here, so E_v = −0.714 eV and the gap of 5.48 eV are those of r²SCAN+rVV10+U. The calculation of the optical properties, which has its error bar, gave this polymorph an HSE06 gap of 6.61 eV, 1.13 eV wider than the one used here. So a level's distance from an edge may be off by about that much, and the free carriers are probably overcounted.

A charged defect is screened by both the electrons and the relaxed ions, so its correction needs the static permittivity.

The tensor is the one that DFT gave for this polymorph's dielectric response, and its principal values are 5.8, 5.8 and 6.7.

| Static permittivity | x | y | z |
|---|---|---|---|
| x | 6.67 | 0.00 | 0.22 |
| y | 0.00 | 5.78 | 0.00 |
| z | 0.22 | 0.00 | 5.85 |

### The chemical potentials

The potentials must add up to the crystal's energy, and mustn't be so high that another phase would grow instead. From the competing phases that the structure search had relaxed in its learned potential, those that bound this region were picked, with the pure elements, and calculated with the supercells' settings. Each takes the form that that potential puts lowest at 0 K, or a nearly equal one, so molecular elements are solids or lone molecules with no thermal energy. A U suits ions and not metals, so the pure metals that have one, and their alloys, may be far too high, the more so if they ran without moments. That shifts their Δμ and every value against the pure elements, but cancels under any condition that those phases don't bound. A phase whose cell had already been relaxed in DFT, for the crystal's stability, keeps that cell, and only its atoms move. A large or difficult phase's cell was relaxed in the machine-learned potential that the table names, and only its atoms in DFT.

VASP's last line for each phase is this, with the cell that it's for.

```
Cs14Ni8F30      1 F= -.65897349E+03 E0= -.65897349E+03  d E =-.870571E-13  mag=    16.0000
F20Ni6Cs8       1 F= -.41119532E+03 E0= -.41119532E+03  d E =-.524759E-38  mag=    12.0000
Ni2F4           1 F= -.47358324E+02 E0= -.47358324E+02  d E =-.250728E-50  mag=     4.0000
F9Ni3Cs3        1 F= -.17213592E+03 E0= -.17213592E+03  d E =-.885819E-28  mag=     6.0000
Cs2Ni1F6        1 F= -.98932987E+02 E0= -.98932987E+02  d E =-.593406E-27
Cs2Ni4F12       1 F= -.16977183E+03 E0= -.16977120E+03  d E =-.125820E-02  mag=     9.9931
F4              1 F= -.11426469E+02 E0= -.11426469E+02  d E =-.148604E-58
Cs2Ni1F5        1 F= -.94799970E+02 E0= -.94799970E+02  d E =-.175274E-18  mag=     0.9991
Zn2Ni4F12       1 F= -.13872277E+03 E0= -.13872277E+03  d E =-.337542E-21  mag=     8.0000
Mg2F4           1 F= -.42684270E+02 E0= -.42684270E+02  d E =-.179297E-44
Zn2F4           1 F= -.44007214E+02 E0= -.44007214E+02  d E =-.699094E-46
F20Mg6Cs8       1 F= -.39616110E+03 E0= -.39616110E+03  d E =-.448825E-36
F20Zn6Cs8       1 F= -.40125995E+03 E0= -.40125995E+03  d E =-.965972E-25
Cs1             1 F= -.24568717E+02 E0= -.24563795E+02  d E =-.984409E-02
Ni1             1 F= -.10118333E+02 E0= -.10115817E+02  d E =-.503030E-02  mag=     0.7801
F19Mg6Cs7       1 F= -.36269247E+03 E0= -.36269247E+03  d E =-.677410E-31
Cs14Mg8F30      1 F= -.63940994E+03 E0= -.63940994E+03  d E =-.775753E-36
Cs2Zn1F4        1 F= -.89159170E+02 E0= -.89159170E+02  d E =-.155878E-22
Cs14Zn8F30      1 F= -.64638850E+03 E0= -.64638850E+03  d E =-.393366E-33
F9Zn3Cs3        1 F= -.16716889E+03 E0= -.16716889E+03  d E =-.218528E-11
Mg2             1 F= -.80578699E+01 E0= -.80561266E+01  d E =-.348668E-02
Zn2             1 F= -.17124987E+02 E0= -.17124525E+02  d E =-.922904E-03
```

A phase's energy is its E0 over its atoms, and its formation energy is that less the pure elements' in the same proportions. For the crystal that is −11.2047 − (0.2000 × (−24.5638) + 0.0667 × (−4.0281) + 0.0667 × (−8.5623) + 0.0667 × (−10.1158) + 0.6000 × (−2.8566)) = −3.064 eV per atom.

| Phase | Space group | Energy (eV/atom) | Formation energy (eV/atom) | In the learned potential | Source | Wall time |
|---|---|---|---|---|---|---|
| Cs₇Ni₄F₁₅ | P2_1/c | −12.6726 | −2.855 | −2.671 | DFT, in PET-MAD's cell | 52 min on 60 CPU cores, with the cell held |
| Cs₄Ni₃F₁₀ | Cmce | −12.0940 | −2.849 | −2.632 | DFT | 6 min on 60 CPU cores, with the cell held |
| NiF₂ | P4_2/mnm | −7.8931 | −2.617 | −2.257 | DFT | 4 min on 16 CPU cores, with the cell's relaxation |
| CsNiF₃ | R-3m | −11.4757 | −2.826 | −2.585 | DFT | 3 min on 60 CPU cores, with the cell held |
| Cs₂NiF₆ | Fm-3m | −10.9926 | −2.506 | −2.338 | DFT | 10 min on 16 CPU cores, with the cell's relaxation |
| CsNi₂F₆ | Imma | −9.4317 | −2.550 | −2.303 | DFT | 105 min on 60 CPU cores, with the cell's relaxation |
| F | C2/c | −2.8566 | 0.000 | 0.000 | DFT | 4 min on 16 CPU cores, with the cell's relaxation |
| Cs₂NiF₅ | P4/mmm | −11.8500 | −2.659 | −2.502 | DFT | 10 min on 16 CPU cores, with the cell's relaxation |
| ZnNi₂F₆ | P4_2/mnm | −7.7068 | −2.603 | −2.382 | DFT | 5 min on 60 CPU cores, with the cell's relaxation |
| MgF₂ | P4_2/mnm | −7.1140 | −3.867 | −3.864 | DFT | 2 min on 16 CPU cores, with the cell's relaxation |
| ZnF₂ | P4_2/mnm | −7.3345 | −2.576 | −2.630 | DFT | 2 min on 16 CPU cores, with the cell's relaxation |
| Cs₄Mg₃F₁₀ | Cmce | −11.6518 | −3.481 | −3.453 | DFT | 4 min on 60 CPU cores, with the cell held |
| Cs₄Zn₃F₁₀ | Cmce | −11.8018 | −2.831 | −2.826 | DFT | 5 min on 60 CPU cores, with the cell held |
| Cs | Im-3m | −24.5638 | 0.000 | 0.000 | DFT | 2 min on 16 CPU cores, with the cell's relaxation |
| Ni | Fm-3m | −10.1158 | 0.000 | 0.000 | DFT | 3 min on 16 CPU cores, with the cell's relaxation |
| Cs₇Mg₆F₁₉ | C2/m | −11.3341 | −3.509 | −3.483 | DFT | 5 min on 60 CPU cores, with the cell held |
| Cs₇Mg₄F₁₅ | P2_1/c | −12.2963 | −3.415 | −3.385 | DFT, in PET-MAD's cell | 11 min on 60 CPU cores, with the cell held |
| Cs₂ZnF₄ | I4/mmm | −12.7370 | −2.863 | −2.846 | DFT | 3 min on 16 CPU cores, with the cell's relaxation |
| Cs₇Zn₄F₁₅ | P2_1/c | −12.4305 | −2.852 | −2.841 | DFT, in PET-MAD's cell | 18 min on 60 CPU cores, with the cell held |
| CsZnF₃ | R-3m | −11.1446 | −2.805 | −2.804 | DFT | 3 min on 60 CPU cores, with the cell held |
| Mg | P6_3/mmc | −4.0281 | 0.000 | 0.000 | DFT | 2 min on 16 CPU cores, with the cell's relaxation |
| Zn | P6_3/mmc | −8.5623 | 0.000 | 0.000 | DFT | 2 min on 16 CPU cores, with the cell's relaxation |
| Cs₃MgZnNiF₉ | C2/m | −11.2047 | −3.064 |  | DFT |  |

With these settings the crystal lies 7 meV per atom below a mixture of CsNiF₃, MgF₂, Cs₇Mg₆F₁₉ and CsZnF₃, so it has a region of its own.

Writing Δμ for a potential less the pure element's, the crystal requires 0.2000 Δμ(Cs) + 0.0667 Δμ(Mg) + 0.0667 Δμ(Zn) + 0.0667 Δμ(Ni) + 0.6000 Δμ(F) = −3.064 eV. The region's corners are these, in eV.

| Δμ(Cs) | Δμ(Mg) | Δμ(Zn) | Δμ(Ni) | Δμ(F) | Phases that it touches |
|---|---|---|---|---|---|
| −5.10 | −9.39 | −5.61 | −5.71 | −1.11 | CsNiF₃, Cs₂NiF₆, MgF₂, CsZnF₃ |
| −4.85 | −9.39 | −5.61 | −5.71 | −1.19 | Cs₄Ni₃F₁₀, CsNiF₃, Cs₂NiF₆, Cs₄Zn₃F₁₀, CsZnF₃ |
| −4.94 | −9.28 | −5.71 | −5.71 | −1.16 | CsNiF₃, Cs₂NiF₆, MgF₂, Cs₄Mg₃F₁₀, Cs₇Mg₆F₁₉ |
| −4.99 | −9.39 | −5.71 | −5.92 | −1.11 | Cs₂NiF₆, MgF₂, Cs₄Mg₃F₁₀, Cs₇Mg₆F₁₉, CsZnF₃ |
| −1.92 | −3.66 | 0.00 | −0.08 | −4.05 | Cs₄Ni₃F₁₀, Cs₄Mg₃F₁₀, Cs₇Mg₄F₁₅, Cs₂ZnF₄, Zn |
| −2.08 | −3.57 | 0.00 | 0.00 | −4.02 | CsNiF₃, MgF₂, Cs₄Mg₃F₁₀, Ni, Cs₇Mg₆F₁₉, Zn |
| −2.00 | −3.59 | 0.00 | −0.01 | −4.04 | Cs₄Ni₃F₁₀, CsNiF₃, Cs₄Mg₃F₁₀, Cs₇Mg₆F₁₉, Zn |
| −2.05 | −3.58 | 0.00 | 0.00 | −4.03 | Cs₄Ni₃F₁₀, CsNiF₃, Cs₄Mg₃F₁₀, Ni, Cs₇Mg₆F₁₉, Zn |
| −2.14 | −3.67 | 0.00 | −0.21 | −3.96 | MgF₂, Cs₄Mg₃F₁₀, Cs₇Mg₆F₁₉, CsZnF₃, Zn |
| −4.83 | −9.37 | −5.69 | −5.85 | −1.17 | Cs₂NiF₆, Cs₄Mg₃F₁₀, Cs₄Zn₃F₁₀, Cs₇Mg₆F₁₉, Cs₂ZnF₄, Cs₇Zn₄F₁₅ |
| −4.91 | −9.39 | −5.70 | −5.90 | −1.14 | Cs₂NiF₆, Cs₄Mg₃F₁₀, Cs₄Zn₃F₁₀, Cs₇Mg₆F₁₉, CsZnF₃ |
| −4.75 | −9.34 | −5.68 | −5.76 | −1.21 | Cs₄Ni₃F₁₀, Cs₂NiF₆, Cs₄Mg₃F₁₀, Cs₇Mg₄F₁₅, Cs₂ZnF₄ |
| −2.30 | −3.78 | 0.00 | −0.10 | −3.91 | CsNiF₃, MgF₂, CsZnF₃, Zn |
| −2.05 | −3.68 | 0.00 | −0.20 | −3.99 | Cs₄Mg₃F₁₀, Cs₄Zn₃F₁₀, Cs₇Mg₆F₁₉, CsZnF₃, Zn |
| −1.99 | −3.68 | 0.00 | −0.16 | −4.02 | Cs₄Mg₃F₁₀, Cs₄Zn₃F₁₀, Cs₇Mg₆F₁₉, Cs₂ZnF₄, Cs₇Zn₄F₁₅, Zn |
| −4.80 | −9.37 | −5.63 | −5.73 | −1.20 | Cs₄Ni₃F₁₀, Cs₂NiF₆, Cs₄Zn₃F₁₀, Cs₂ZnF₄, Cs₇Zn₄F₁₅ |
| −4.86 | −9.29 | −5.70 | −5.71 | −1.19 | Cs₄Ni₃F₁₀, CsNiF₃, Cs₂NiF₆, Cs₄Mg₃F₁₀, Cs₇Mg₆F₁₉ |
| −2.05 | −3.78 | 0.00 | −0.10 | −3.99 | Cs₄Ni₃F₁₀, CsNiF₃, Cs₄Zn₃F₁₀, CsZnF₃, Zn |

Two conditions are followed in full, each the mean of the corners at one extreme. F-rich, where the crystal touches Cs₂NiF₆, MgF₂ and CsZnF₃, has Δμ = −5.05 eV for Cs, −9.39 eV for Mg, −5.66 eV for Zn, −5.81 eV for Ni and −1.11 eV for F. F-poor, where the crystal touches Cs₄Ni₃F₁₀, Cs₄Mg₃F₁₀, Cs₇Mg₆F₁₉ and Zn, has Δμ = −1.96 eV for Cs, −3.62 eV for Mg, 0.00 eV for Zn, −0.04 eV for Ni and −4.05 eV for F.

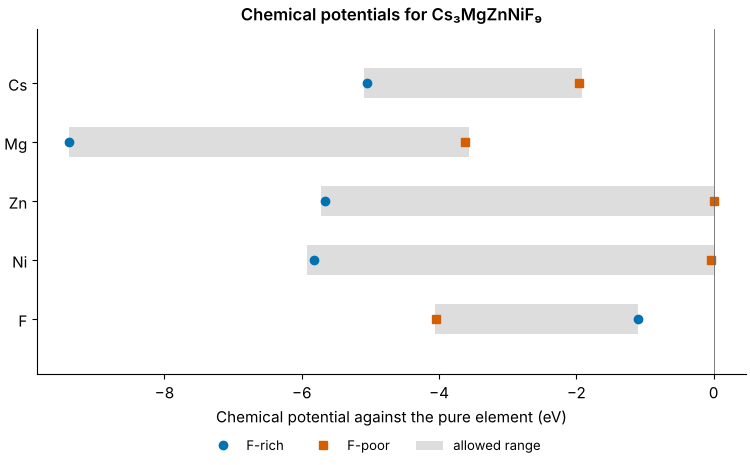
The range over which each element's chemical potential can vary, and its values under the two conditions that are used. The ranges aren't independent, since the potentials must add up to the crystal's own energy.

### Choosing each defect's site

The small cell has 14 distinct sites, and the widest corners of the atoms' Voronoi cells give 8 distinct voids. Its vectors are (0.000, −6.105, 0.000), (−7.584, −3.052, 0.004) and (2.454, 0.000, −10.283) Å.

| Site | Fractional coordinates | In the small cell | Nearest atom (Å) |
|---|---|---|---|
| Cs1 | 0.500 0.000 0.500 | 1 |  |
| Cs2 | 0.319 0.363 0.895 | 2 |  |
| Cs3 | 0.817 0.366 0.394 | 2 |  |
| Cs4 | 0.000 0.000 0.000 | 1 |  |
| Mg1 | 0.067 0.865 0.313 | 2 |  |
| Zn1 | 0.434 0.131 0.191 | 2 |  |
| Ni1 | 0.750 0.499 0.750 | 2 |  |
| F1 | 0.755 0.000 0.253 | 4 |  |
| F2 | 0.500 0.000 0.000 | 1 |  |
| F3 | 0.372 0.681 0.352 | 4 |  |
| F4 | 0.662 0.676 0.635 | 2 |  |
| F5 | 0.123 0.323 0.150 | 4 |  |
| F6 | 0.000 0.000 0.500 | 1 |  |
| F7 | 0.159 0.682 0.140 | 2 |  |
| void 1 | 0.410 0.179 0.701 | 2 | 2.19 |
| void 2 | 0.838 0.824 0.054 | 4 | 2.19 |
| void 3 | 0.910 0.180 0.202 | 2 | 2.18 |
| void 4 | 0.850 0.816 0.556 | 4 | 2.17 |
| void 5 | 0.006 0.549 0.000 | 4 | 2.07 |
| void 6 | 0.724 0.552 0.278 | 2 | 2.07 |
| void 7 | 0.950 0.547 0.497 | 4 | 2.07 |
| void 8 | 0.861 0.277 0.045 | 2 | 2.04 |

Every vacancy, interstitial and antisite was first relaxed, shaken and neutral, in the potential PET-MAD, with the far atoms held, and the lowest site of each kind went on to DFT. Cations and anions were put on one another's sites only where their electronegativities are close. Such a potential knows no charge states, so a charged defect may prefer another site. The table gives the energy that it returned for each, in eV, with a star where the relaxation hadn't ended. The perfect supercell's was −446.782.

| Defect | Sites | Chosen |
|---|---|---|
| Cs vacancy | Cs1 −442.828; Cs2 −442.719; Cs3 −442.694; Cs4 −442.793 | Cs1 |
| Cs interstitial | void 1 −445.918*; void 2 −445.985*; void 3 −446.048*; void 4 −445.954*; void 5 −445.699; void 6 −445.596; void 7 −445.615; void 8 −445.975 | void 3 |
| Cs-on-Mg antisite | Mg1 −441.146 | Mg1 |
| Cs-on-Zn antisite | Zn1 −444.986 | Zn1 |
| Cs-on-Ni antisite | Ni1 −441.594 | Ni1 |
| Mg vacancy | Mg1 −439.248 | Mg1 |
| Mg interstitial | void 1 −449.668; void 2 −449.521; void 3 −449.654; void 4 −449.643; void 5 −448.861; void 6 −448.993; void 7 −448.816; void 8 −449.739 | void 8 |
| Mg-on-Cs antisite | Cs1 −448.429*; Cs2 −447.320; Cs3 −447.231; Cs4 −449.137* | Cs4 |
| Mg-on-Zn antisite | Zn1 −450.620 | Zn1 |
| Mg-on-Ni antisite | Ni1 −448.802 | Ni1 |
| Zn vacancy | Zn1 −443.021 | Zn1 |
| Zn interstitial | void 1 −446.353; void 2 −446.249; void 3 −446.376; void 4 −446.308; void 5 −445.622; void 6 −445.729; void 7 −445.570; void 8 −446.624 | void 8 |
| Zn-on-Cs antisite | Cs1 −444.615; Cs2 −443.038*; Cs3 −443.036*; Cs4 −444.626* | Cs4 |
| Zn-on-Mg antisite | Mg1 −443.073 | Mg1 |
| Zn-on-Ni antisite | Ni1 −445.006 | Ni1 |
| Ni vacancy | Ni1 −440.513 | Ni1 |
| Ni interstitial | void 1 −450.063; void 2 −449.972; void 3 −450.085; void 4 −450.035; void 5 −449.967; void 6 −450.063; void 7 −449.950; void 8 −450.186 | void 8 |
| Ni-on-Cs antisite | Cs1 −447.192; Cs2 −446.831; Cs3 −446.541; Cs4 −447.368* | Cs4 |
| Ni-on-Mg antisite | Mg1 −444.919 | Mg1 |
| Ni-on-Zn antisite | Zn1 −448.698 | Zn1 |
| F vacancy | F1 −440.943*; F2 −440.800*; F3 −441.033; F4 −441.120; F5 −441.173; F6 −440.777*; F7 −441.045 | F5 |
| F interstitial | void 1 −450.868; void 2 −450.855*; void 3 −450.879; void 4 −450.866*; void 5 −449.989; void 6 −450.087; void 7 −450.056; void 8 −450.290 | void 3 |

Together these 75 relaxations took 2 min of wall time on 60 CPU cores.

### How a charged supercell is read

A charged supercell has a neutralising background, and its charge meets its own images. The correction is that of Kumagai and Oba: the energy of a point charge's lattice in the permittivity above is taken away, and so is q times the constant by which the potential at the far atoms differs from that point charge's. The scatter about that constant, to which strain, shifted layers and any carrier held far from the defect also add, goes into the error bar. One thing is added to their method. A host atom whose potential misses the far atoms' median by over 1.5 V, and five times their median miss, has usually changed its charge or its bonds. So it and its nearest neighbours aren't counted among the far atoms.

Each defect's orbitals are measured from the perfect supercell's highest filled level, −0.727 eV, after aligning the two cells' mean potentials. Those well inside its gap, which ends at 5.51 eV on this scale, are listed, with the last filled and first empty ones. That highest level isn't E_v, since the supercell's one k-point misses the true band edges. In the same functional those lie at 0.01 and 5.49 eV on this scale. Atoms are numbered as in each supercell.

An orbital spans 1/Σw² atoms, where w are its shares in the atoms' spheres. The perfect supercell's highest filled and lowest empty orbitals span 5.1 and 3.7. A carrier counts as gone to a band if its orbital spans over 40% as many atoms as that band's, and lies no more than 0.35 eV into the gap from it. If the orbital closely resembles the band's own, twice that depth is allowed. An orbital that spans at most 12 atoms, and is centred within 3.2 Å of the defect, always counts as the defect's own. So does one that is mostly on a single ion, or whose band's edge is itself a level of single ions.

### The defects, one by one

Each energy's error bar adds these in quadrature, in this order: its change with the second sampling of k, the charge times the scatter of the far atoms' potentials, and the energy that the optimiser still expected to gain, or that of the last three steps where a large force was left. The sum goes up to the next 0.01 eV, unless it's within 0.003 eV of the one below, and is never under 0.01 eV. In VASP's lines F is the free energy and E0 the energy without smearing, which is the one used, and the count of steps starts again whenever the program did. Each defect's first charges were guessed from its ions' nominal charges or valence electrons, and go up to three steps towards neutral or just past it. The cheaper defects at least got a further charge where the last was stable and wouldn't repel another carrier, or lost a carrier to a band, and some a second start where two charges had relaxed to different structures. A transition level's error bar is found in the same way, from the difference of its two states' changes with k and from their other parts, over the change of charge.

The nominal charges, +1 for Cs, +2 for Mg, +2 for Zn, +2 for Ni and −1 for F, balance the formula and choose the charges and dopants that are tried. They needn't be the ions' real ones.

#### The Cs vacancy, on site Cs1

##### Charge 0

VASP printed this energy after each step of the relaxation, in eV, and then these last iterations.

```
   1 F= -.97348050E+03 E0= -.97347159E+03  d E =-.178309E-01  mag=     0.5757
   1 F= -.97652739E+03 E0= -.97651767E+03  d E =-.194577E-01  mag=     0.2354
   1 F= -.97713334E+03 E0= -.97712463E+03  d E =-.174054E-01  mag=     0.1946
   1 F= -.97726334E+03 E0= -.97725475E+03  d E =-.171842E-01  mag=     0.2017
   1 F= -.97728796E+03 E0= -.97727920E+03  d E =-.175334E-01  mag=     0.1792
   1 F= -.97729289E+03 E0= -.97728470E+03  d E =-.163857E-01  mag=     0.1380

       N       E                     dE             d eps       ncg     rms          rms(c)
DAV:   1    -0.977298805409E+03   -0.97730E+03   -0.44335E-02  1260   0.279E-01    0.463E+00
DAV:   2    -0.977291389207E+03    0.74162E-02   -0.15423E-02  1095   0.429E-01    0.131E+00
DAV:   3    -0.977293979460E+03   -0.25903E-02   -0.19056E-02   945   0.167E-01    0.187E+00
DAV:   4    -0.977292890330E+03    0.10891E-02   -0.32796E-03   840   0.199E-01
   1 F= -.97729289E+03 E0= -.97728470E+03  d E =-.163857E-01  mag=     0.1380

  free  energy   TOTEN  =      -977.29289033 eV
  energy  without entropy=     -977.27650459  energy(sigma->0) =     -977.28469746
```

It started from PET-MAD's structure, with the bonds round one or two ions bent to hold the extra charge, slightly shaken. In 6 steps F fell by 3.81 eV, E0 ended at −977.2847 eV, and the largest force ended at 0.125 eV/Å. The cell's moment is 0.24 μB, against 0.00 without the defect. The relaxation and the second sampling of k took 138 min of wall time on 60 CPU cores.

Its atoms are F 1 to 54, Mg 55 to 60, Ni 61 to 66, Zn 67 to 72 and Cs 73 to 89. These are the relaxed atoms nearest to the defect, and any others that moved far, with the moments that VASP found in their spheres.

| Atom | From the defect (Å) | Offset x, y, z (Å) | Moved (Å) | Moment (μB) |
|---|---|---|---|---|
| F48 | 3.07 | 0.59 −1.56 −2.58 | 0.04 | 0.00 |
| F11 | 3.07 | −0.02 −3.07 0.01 | 0.03 | 0.00 |
| F3 | 3.07 | −0.60 1.57 2.57 | 0.04 | 0.00 |
| F47 | 3.08 | 0.01 3.08 −0.01 | 0.03 | 0.00 |
| F1 | 3.08 | −0.60 −1.56 2.59 | 0.05 | 0.00 |
| F46 | 3.09 | 0.61 1.57 −2.58 | 0.05 | 0.00 |
| F4 | 3.16 | 2.12 1.77 1.54 | 0.06 | −0.05 |
| F6 | 3.16 | 2.11 −1.77 1.55 | 0.06 | −0.05 |
| F44 | 3.17 | −2.85 0.00 1.38 | 0.06 | −0.05 |
| F45 | 3.17 | −2.12 1.77 −1.56 | 0.07 | 0.06 |
| F5 | 3.18 | 2.85 0.00 −1.39 | 0.05 | 0.05 |
| F50 | 3.18 | −2.13 −1.78 −1.55 | 0.09 | 0.07 |
| Zn71 | 3.55 | −1.72 0.01 3.10 | 0.08 | 0.00 |
| Zn68 | 3.56 | 1.73 0.01 −3.11 | 0.07 | 0.00 |

VASP's levels round the last filled one were these, in eV.

```
 spin component 1
 k-point     1 :       0.1880   -0.2300   -0.2080
  band No.  band energies     occupation
    333      -1.2147      1.00000
    334      -1.1949      1.00000
    335      -1.1486      1.00000
    336      -0.9429      0.98913
    337      -0.9336      0.94952
    338      -0.9170      0.67989
    339       3.9933      0.00000
    340       4.0492      0.00000
    341       4.1506      0.00000
    342       4.1590      0.00000
    343       4.1885      0.00000
    344       4.2014      0.00000
 spin component 2
 k-point     1 :       0.1880   -0.2300   -0.2080
  band No.  band energies     occupation
    332      -1.2016      1.00000
    333      -1.1889      1.00000
    334      -1.1594      1.00000
    335      -1.1315      1.00000
    336      -0.9434      0.99022
    337      -0.9243      0.83614
    338      -0.9124      0.55510
    339       3.6618      0.00000
    340       3.8047      0.00000
    341       3.9442      0.00000
    342       4.0033      0.00000
    343       4.2059      0.00000
```

The mean potential at the atoms differs from the perfect cell's so that +0.256 eV is added to each, and the perfect cell's highest filled level, −0.727 eV, is taken away. The shares are from VASP's projections on the atoms.

| Spin | Band | Level (eV) | Filling | Atoms spanned | Largest shares |
|---|---|---|---|---|---|
| up | 338 | 0.07 | 0.68 | 4.4 | Ni62 34%, Ni66 31%, Ni64 10% |
| up | 339 | 4.98 | 0.00 | 1.3 | Ni64 88%, F6 4%, F36 4% |
| up | 340 | 5.03 | 0.00 | 1.3 | Ni64 89%, F33 3%, F22 3% |
| up | 341 | 5.13 | 0.00 | 1.6 | Ni66 79%, Ni62 10%, F44 3% |
| up | 342 | 5.14 | 0.00 | 1.6 | Ni62 78%, Ni66 11%, F4 3% |
| up | 343 | 5.17 | 0.00 | 1.5 | Ni66 80%, Ni62 9%, F54 3% |
| up | 344 | 5.18 | 0.00 | 1.5 | Ni62 81%, Ni66 8%, F42 3% |
| down | 337 | 0.06 | 0.84 | 2.6 | Ni63 59%, Ni65 15%, F45 5% |
| down | 338 | 0.07 | 0.56 | 3.6 | Ni65 48%, Ni63 15%, Ni61 14% |
| down | 339 | 4.64 | 0.00 | 1.3 | Ni65 87%, F50 4%, F49 3% |
| down | 340 | 4.79 | 0.00 | 1.3 | Ni65 88%, F9 4%, F52 4% |
| down | 341 | 4.93 | 0.00 | 1.3 | Ni63 88%, F45 4%, F34 4% |
| down | 342 | 4.99 | 0.00 | 1.3 | Ni63 89%, F35 3%, F23 3% |
| down | 343 | 5.19 | 0.00 | 1.3 | Ni61 89%, F5 4%, F17 3% |

The orbital that holds the hole, or part of it, spans 2.6 atoms and lies near the valence band's edge, so the hole has gone to the band. From this start the defect doesn't localise that carrier, so this isn't counted as a charge state of its own. The carrier is taken as free, which leaves out any weaker binding.

##### Charge −1

VASP printed this energy after each step of the relaxation, in eV, and then these last iterations.

```
   1 F= -.97781705E+03 E0= -.97781705E+03  d E =-.101727E-33  mag=    -0.0000
   1 F= -.97800173E+03 E0= -.97800173E+03  d E =-.978002E+03  mag=    -0.0000
   2 F= -.97817092E+03 E0= -.97817092E+03  d E =-.978171E+03  mag=    -0.0000
   3 F= -.97818231E+03 E0= -.97818231E+03  d E =-.978182E+03  mag=    -0.0000
   4 F= -.97818677E+03 E0= -.97818677E+03  d E =-.978187E+03  mag=    -0.0000
   5 F= -.97818661E+03 E0= -.97818661E+03  d E =-.978187E+03  mag=    -0.0000
   6 F= -.97818771E+03 E0= -.97818771E+03  d E =-.978188E+03  mag=    -0.0000
   7 F= -.97818817E+03 E0= -.97818817E+03  d E =-.978188E+03  mag=    -0.0000
   8 F= -.97818836E+03 E0= -.97818836E+03  d E =-.978188E+03  mag=    -0.0000
   1 F= -.97818866E+03 E0= -.97818866E+03  d E =-.117790E-16  mag=    -0.0000

       N       E                     dE             d eps       ncg     rms          rms(c)
...
DAV:   7    -0.978190548114E+03    0.38244E-02   -0.30890E-02  2190   0.928E-01    0.227E-01
DAV:   8    -0.978190676571E+03   -0.12846E-03   -0.72538E-03  1500   0.203E-01    0.249E-01
DAV:   9    -0.978188766513E+03    0.19101E-02   -0.82792E-03  2130   0.393E-01    0.641E-02
DAV:  10    -0.978188862299E+03   -0.95786E-04   -0.48415E-03  1980   0.313E-01    0.128E-01
DAV:  11    -0.978188632847E+03    0.22945E-03   -0.13072E-03  1560   0.147E-01    0.773E-02
DAV:  12    -0.978188658987E+03   -0.26140E-04   -0.10517E-03  1305   0.880E-02
   1 F= -.97818866E+03 E0= -.97818866E+03  d E =-.117790E-16  mag=    -0.0000

  free  energy   TOTEN  =      -978.18865899 eV
  energy  without entropy=     -978.18865899  energy(sigma->0) =     -978.18865899
```

At this charge every ion could keep its nominal one. It started from the perfect crystal's positions, slightly shaken. In 10 steps F fell by 0.37 eV, E0 ended at −978.1887 eV, and the largest force ended at 0.031 eV/Å. The cell's moment is 0.00 μB, against 0.00 without the defect. The relaxation and the second sampling of k took 11 min of wall time on 60 CPU cores.

Its atoms are F 1 to 54, Mg 55 to 60, Ni 61 to 66, Zn 67 to 72 and Cs 73 to 89. These are the relaxed atoms nearest to the defect, and any others that moved far, with the moments that VASP found in their spheres.

| Atom | From the defect (Å) | Offset x, y, z (Å) | Moved (Å) | Moment (μB) |
|---|---|---|---|---|
| F3 | 3.07 | −0.60 1.57 2.57 | 0.04 | 0.00 |
| F48 | 3.08 | 0.61 −1.57 −2.57 | 0.04 | 0.00 |
| F1 | 3.08 | −0.60 −1.57 2.58 | 0.04 | 0.00 |
| F46 | 3.08 | 0.61 1.57 −2.58 | 0.04 | 0.00 |
| F47 | 3.09 | 0.01 3.09 0.00 | 0.04 | 0.00 |
| F11 | 3.09 | 0.00 −3.09 0.00 | 0.04 | 0.00 |
| F45 | 3.15 | −2.10 1.76 −1.55 | 0.05 | 0.04 |
| F4 | 3.15 | 2.11 1.77 1.54 | 0.06 | −0.04 |
| F6 | 3.15 | 2.10 −1.76 1.54 | 0.05 | −0.04 |
| F50 | 3.15 | −2.11 −1.77 −1.54 | 0.05 | 0.04 |
| F44 | 3.16 | −2.84 0.00 1.39 | 0.04 | −0.03 |
| F5 | 3.16 | 2.84 0.00 −1.39 | 0.05 | 0.03 |
| Zn71 | 3.54 | −1.72 0.01 3.10 | 0.09 | 0.00 |
| Zn68 | 3.55 | 1.72 −0.01 −3.10 | 0.08 | 0.00 |

VASP's levels round the last filled one were these, in eV.

```
 spin component 1
 k-point     1 :       0.1880   -0.2300   -0.2080
  band No.  band energies     occupation
    333      -0.9312      1.00000
    334      -0.9214      1.00000
    335      -0.9162      1.00000
    336      -0.9112      1.00000
    337      -0.9027      1.00000
    338      -0.8880      1.00000
    339       4.5963      0.00000
    340       4.6062      0.00000
    341       4.6088      0.00000
    342       4.6381      0.00000
    343       4.6429      0.00000
    344       4.6594      0.00000
 spin component 2
 k-point     1 :       0.1880   -0.2300   -0.2080
  band No.  band energies     occupation
    333      -0.9332      1.00000
    334      -0.9255      1.00000
    335      -0.9157      1.00000
    336      -0.9143      1.00000
    337      -0.9045      1.00000
    338      -0.8913      1.00000
    339       4.5932      0.00000
    340       4.6024      0.00000
    341       4.6062      0.00000
    342       4.6349      0.00000
    343       4.6385      0.00000
    344       4.6578      0.00000
```

The mean potential at the atoms differs from the perfect cell's so that +0.186 eV is added to each, and the perfect cell's highest filled level, −0.727 eV, is taken away. The shares are from VASP's projections on the atoms.

| Spin | Band | Level (eV) | Filling | Atoms spanned | Largest shares |
|---|---|---|---|---|---|
| up | 338 | 0.02 | 1.00 | 4.4 | Ni66 39%, Ni64 25%, Ni62 13% |
| up | 339 | 5.51 | 0.00 | 1.9 | Ni62 71%, Ni64 15%, Ni66 4% |
| down | 338 | 0.02 | 1.00 | 4.5 | Ni63 33%, Ni61 31%, Ni65 12% |
| down | 339 | 5.51 | 0.00 | 1.8 | Ni65 74%, Ni63 11%, Ni61 6% |

VASP's potentials at the atoms were these, in eV.

```
       1 -82.0438       2 -82.2154       3 -82.0558       4 -81.6577       5 -81.8404
       6 -81.6654       7 -82.0003       8 -82.0197       9 -81.7746      10 -82.1086
      11 -81.8622      12 -82.2473      13 -81.8563      14 -81.8688      15 -81.7572
      16 -81.8435      17 -81.8728      18 -81.9849      19 -82.2761      20 -82.4041
      21 -82.1420      22 -81.7791      23 -81.9902      24 -81.8719      25 -81.9599
      26 -82.0004      27 -81.8741      28 -82.2776      29 -82.1267      30 -82.1378
      31 -81.9571      32 -81.7830      33 -81.7491      34 -81.9834      35 -81.7526
      36 -81.9803      37 -82.1185      38 -82.1918      39 -82.2511      40 -81.8648
      41 -82.0219      42 -81.7710      43 -81.8549      44 -81.8270      45 -81.6647
      46 -82.0553      47 -81.8580      48 -82.0565      49 -82.0041      50 -81.6601
      51 -81.8728      52 -81.9890      53 -81.7609      54 -81.8355      55 -41.6566
      56 -41.8288      57 -41.6697      58 -41.6681      59 -41.8278      60 -41.6649
      61 -95.6113      62 -95.6119      63 -95.6039      64 -95.6033      65 -95.6155
      66 -95.6061      67 -42.1083      68 -41.9218      69 -42.0779      70 -42.0748
      71 -41.9154      72 -42.1056      73 -53.8978      74 -53.8263      75 -53.8156
      76 -53.7798      77 -53.7845      78 -53.7726      79 -53.9179      80 -53.9172
      81 -53.7862      82 -53.7919      83 -53.7838      84 -53.7730      85 -53.8265
      86 -53.8960      87 -53.7803      88 -53.8133      89 -53.7199
```

The point-charge model gives +0.302 eV for the images. Beyond 5.94 Å the 27 far atoms' potentials differ from the model's by +0.156 V, with a scatter of 0.014 V. So E_corr = 0.302 − (−1)(0.156) = +0.458 eV.

E_defect − E_perfect = −978.1887 − (−1008.4808) = 30.292 eV.

With the second sampling of k the same atoms gave this.

```
   1 F= -.97812190E+03 E0= -.97812190E+03  d E =-.324706E-13  mag=     0.0000
```

There the difference is −978.1219 − (−1008.4069) = 30.285 eV. The error bar is √(0.007² + 0.014² + 0.002²), which is rounded to 0.02 eV.

Against the pure elements, with E_F = 0, E_f = 30.292 + (0.458) + (−24.564) + (−1)(−0.714) = 6.90 ± 0.02 eV. It becomes 6.90 + (−5.05) = 1.86 eV when F-rich and 6.90 + (−1.96) = 4.94 eV when F-poor.

##### Its transition levels

Only charge −1 counts as a state of its own, so no level is found.

#### The Cs interstitial, from void 3

##### Charge +1

VASP printed this energy after each step of the relaxation, in eV, and then these last iterations.

```
   1 F= -.10313200E+04 E0= -.10313200E+04  d E =-.464980E-34  mag=    -0.0000
   1 F= -.10324172E+04 E0= -.10324172E+04  d E =-.103242E+04  mag=    -0.0000
   2 F= -.10328381E+04 E0= -.10328381E+04  d E =-.103284E+04  mag=     0.0000
   3 F= -.10333962E+04 E0= -.10333962E+04  d E =-.103340E+04  mag=    -0.0000
   4 F= -.10335303E+04 E0= -.10335303E+04  d E =-.103353E+04  mag=    -0.0000
   5 F= -.10335695E+04 E0= -.10335695E+04  d E =-.103357E+04  mag=    -0.0000
   6 F= -.10335847E+04 E0= -.10335847E+04  d E =-.103358E+04  mag=    -0.0000
   7 F= -.10335922E+04 E0= -.10335922E+04  d E =-.103359E+04  mag=    -0.0000
   8 F= -.10335978E+04 E0= -.10335978E+04  d E =-.103360E+04  mag=    -0.0000
   9 F= -.10335982E+04 E0= -.10335982E+04  d E =-.103360E+04  mag=    -0.0000
  10 F= -.10336026E+04 E0= -.10336026E+04  d E =-.103360E+04  mag=    -0.0000
  11 F= -.10336001E+04 E0= -.10336001E+04  d E =-.103360E+04  mag=    -0.0000
  12 F= -.10336036E+04 E0= -.10336036E+04  d E =-.103360E+04  mag=    -0.0000
  13 F= -.10336026E+04 E0= -.10336026E+04  d E =-.103360E+04  mag=    -0.0000
  14 F= -.10336053E+04 E0= -.10336053E+04  d E =-.103361E+04  mag=    -0.0000
  15 F= -.10336048E+04 E0= -.10336048E+04  d E =-.103360E+04  mag=    -0.0000
  16 F= -.10336055E+04 E0= -.10336055E+04  d E =-.103361E+04  mag=    -0.0000
   1 F= -.10336050E+04 E0= -.10336050E+04  d E =-.201696E-31  mag=    -0.0000

       N       E                     dE             d eps       ncg     rms          rms(c)
...
DAV:   7    -0.103360656969E+04    0.29185E-02   -0.75954E-03  2130   0.430E-01    0.242E-01
DAV:   8    -0.103360630607E+04    0.26362E-03   -0.54319E-03  1965   0.238E-01    0.175E-01
DAV:   9    -0.103360580805E+04    0.49802E-03   -0.59105E-03  2235   0.334E-01    0.163E-01
DAV:  10    -0.103360511682E+04    0.69123E-03   -0.14122E-03  1665   0.365E-01    0.686E-02
DAV:  11    -0.103360509003E+04    0.26786E-04   -0.20422E-03  1710   0.125E-01    0.606E-02
DAV:  12    -0.103360503851E+04    0.51519E-04   -0.36151E-04   870   0.634E-02
   1 F= -.10336050E+04 E0= -.10336050E+04  d E =-.201696E-31  mag=    -0.0000

  free  energy   TOTEN  =     -1033.60503851 eV
  energy  without entropy=    -1033.60503851  energy(sigma->0) =    -1033.60503851
```

At this charge every ion could keep its nominal one. It started from PET-MAD's structure, slightly shaken. In 18 steps F fell by 2.29 eV, E0 ended at −1033.6050 eV, and the largest force ended at 0.038 eV/Å. The cell's moment is 0.00 μB, against 0.00 without the defect. The relaxation and the second sampling of k took 12 min of wall time on 60 CPU cores.

Its atoms are F 1 to 54, Mg 55 to 60, Ni 61 to 66, Zn 67 to 72 and Cs 73 to 91. These are the relaxed atoms nearest to the defect, and any others that moved far, with the moments that VASP found in their spheres.

| Atom | From the defect (Å) | Offset x, y, z (Å) | Moved (Å) | Moment (μB) |
|---|---|---|---|---|
| Cs91 (the defect's) | 0.00 | 0.00 0.00 0.00 |  | 0.00 |
| F25 | 2.48 | −0.81 −1.95 −1.30 | 0.32 | −0.03 |
| F18 | 2.49 | −0.79 1.96 −1.31 | 0.31 | −0.03 |
| F35 | 2.50 | −1.51 0.02 1.99 | 0.26 | 0.03 |
| Cs84 | 2.99 | 2.89 0.01 0.77 | 1.49 | 0.00 |
| F39 | 3.28 | 2.04 −1.44 −2.13 | 0.10 | 0.00 |
| F19 | 3.28 | 2.04 1.46 −2.12 | 0.10 | 0.00 |
| F38 | 3.29 | 1.44 −2.93 0.38 | 0.11 | 0.00 |
| F20 | 3.30 | 1.43 2.95 0.38 | 0.11 | 0.00 |
| F46 | 3.33 | 0.84 −1.44 2.89 | 0.12 | 0.00 |
| F30 | 3.34 | 0.84 1.46 2.89 | 0.12 | 0.00 |
| Cs75 | 3.49 | −3.40 0.00 −0.77 | 0.28 | 0.00 |
| Zn69 | 3.61 | 0.91 −3.09 −1.62 | 0.07 | 0.00 |
| Zn67 | 3.63 | 0.91 3.12 −1.61 | 0.08 | 0.00 |
| F16 | 4.64 | 3.67 −1.96 2.07 | 0.30 | 0.03 |

These pairs are much closer than any of their kind in the perfect crystal: Cs–Cs at 2.99 Å.

VASP's levels round the last filled one were these, in eV.

```
 spin component 1
 k-point     1 :       0.1880   -0.2300   -0.2080
  band No.  band energies     occupation
    341      -0.4471      1.00000
    342      -0.4402      1.00000
    343      -0.4144      1.00000
    344      -0.4040      1.00000
    345      -0.3838      1.00000
    346      -0.3490      1.00000
    347       5.0064      0.00000
    348       5.0236      0.00000
    349       5.0292      0.00000
    350       5.1738      0.00000
    351       5.2098      0.00000
    352       5.2166      0.00000
 spin component 2
 k-point     1 :       0.1880   -0.2300   -0.2080
  band No.  band energies     occupation
    341      -0.4443      1.00000
    342      -0.4338      1.00000
    343      -0.4120      1.00000
    344      -0.3966      1.00000
    345      -0.3812      1.00000
    346      -0.3667      1.00000
    347       5.0001      0.00000
    348       5.0271      0.00000
    349       5.0436      0.00000
    350       5.1658      0.00000
    351       5.2182      0.00000
    352       5.2321      0.00000
```

The mean potential at the atoms differs from the perfect cell's so that −0.188 eV is added to each, and the perfect cell's highest filled level, −0.727 eV, is taken away. The shares are from VASP's projections on the atoms.

| Spin | Band | Level (eV) | Filling | Atoms spanned | Largest shares |
|---|---|---|---|---|---|
| up | 343 | 0.12 | 1.00 | 2.5 | Ni62 62%, Ni64 11%, F42 5% |
| up | 344 | 0.13 | 1.00 | 3.3 | Ni64 54%, Ni62 6%, Ni63 6% |
| up | 345 | 0.15 | 1.00 | 7.7 | Ni61 30%, F16 10%, F27 10% |
| up | 346 | 0.19 | 1.00 | 6.2 | Ni65 34%, F49 12%, F50 11% |
| up | 347 | 5.54 | 0.00 | 1.3 | Ni66 87% |
| down | 342 | 0.10 | 1.00 | 4 | Ni65 47%, Ni66 10%, Ni61 9% |
| down | 343 | 0.13 | 1.00 | 2.8 | Ni61 59%, Ni66 5%, F27 5% |
| down | 344 | 0.14 | 1.00 | 8.7 | Ni62 23%, Ni65 18%, Ni64 11% |
| down | 345 | 0.16 | 1.00 | 3.5 | Ni65 52%, Ni66 6%, F50 4% |
| down | 346 | 0.17 | 1.00 | 7.6 | Ni64 28%, Ni62 16%, F25 10% |
| down | 347 | 5.54 | 0.00 | 1.3 | Ni63 89% |

VASP's potentials at the atoms were these, in eV.

```
       1 -81.7960       2 -82.0168       3 -81.8112       4 -81.3871       5 -81.4756
       6 -81.3310       7 -81.4250       8 -81.4860       9 -81.3220      10 -81.8207
      11 -81.5618      12 -81.8206      13 -81.4155      14 -81.3728      15 -81.3506
      16 -82.0932      17 -81.3384      18 -82.0914      19 -81.7706      20 -81.8600
      21 -81.8882      22 -81.4433      23 -81.6073      24 -81.2657      25 -82.0860
      26 -81.4417      27 -81.4945      28 -81.8809      29 -81.6619      30 -81.7679
      31 -81.5005      32 -81.2678      33 -81.3141      34 -81.4952      35 -81.9622
      36 -81.4111      37 -81.8694      38 -81.8638      39 -81.8014      40 -81.2603
      41 -81.4104      42 -81.4912      43 -81.4977      44 -81.5806      45 -81.2715
      46 -81.7719      47 -81.6631      48 -81.8985      49 -82.0528      50 -81.4433
      51 -81.9610      52 -81.4121      53 -81.3007      54 -81.4829      55 -41.2586
      56 -41.2415      57 -41.2019      58 -41.3826      59 -41.3746      60 -41.1977
      61 -95.1159      62 -95.1200      63 -95.1500      64 -95.1155      65 -95.0958
      66 -95.1408      67 -41.6905      68 -41.6986      69 -41.6889      70 -41.6379
      71 -41.6329      72 -41.6689      73 -53.1576      74 -53.8148      75 -53.8115
      76 -53.5249      77 -53.5207      78 -53.3170      79 -53.1510      80 -53.5167
      81 -53.5098      82 -53.1513      83 -53.1634      84 -53.6244      85 -53.0986
      86 -53.5241      87 -53.5222      88 -53.1629      89 -53.1448      90 -53.3101
      91 -53.6234
```

The point-charge model gives +0.302 eV for the images. Beyond 5.94 Å the 41 far atoms' potentials differ from the model's by −0.157 V, with a scatter of 0.118 V. So E_corr = 0.302 − (+1)(−0.157) = +0.459 eV.

E_defect − E_perfect = −1033.6050 − (−1008.4808) = −25.124 eV.

With the second sampling of k the same atoms gave this.

```
   1 F= -.10335434E+04 E0= -.10335434E+04  d E =-.101469E-22  mag=     0.0000
```

There the difference is −1033.5434 − (−1008.4069) = −25.137 eV. The error bar is √(0.012² + 0.118² + 0.001²), which is rounded to 0.12 eV.

Against the pure elements, with E_F = 0, E_f = −25.124 + (0.459) − (−24.564) + (+1)(−0.714) = −0.82 ± 0.12 eV. It becomes −0.82 − (−5.05) = 4.23 eV when F-rich and −0.82 − (−1.96) = 1.14 eV when F-poor.

#### The Cs-on-Mg antisite, on site Mg1

##### Charge +1

VASP printed this energy after each step of the relaxation, in eV, and then these last iterations.

```
   1 F= -.10100123E+04 E0= -.10100123E+04  d E =-.194436E-18  mag=     0.0000
   1 F= -.10177326E+04 E0= -.10177314E+04  d E =-.101773E+04  mag=    -2.0060
   1 F= -.10198079E+04 E0= -.10198036E+04  d E =-.859245E-02  mag=    -1.4960
   1 F= -.10209431E+04 E0= -.10209395E+04  d E =-.723252E-02  mag=    -1.6001
   1 F= -.10211347E+04 E0= -.10211315E+04  d E =-.646221E-02  mag=    -1.6798
   1 F= -.10214306E+04 E0= -.10214267E+04  d E =-.792738E-02  mag=    -1.6233
   1 F= -.10214649E+04 E0= -.10214602E+04  d E =-.940114E-02  mag=    -1.5984
   1 F= -.10215010E+04 E0= -.10214970E+04  d E =-.799957E-02  mag=    -1.5920

       N       E                     dE             d eps       ncg     rms          rms(c)
DAV:   1    -0.102150858872E+04   -0.10215E+04   -0.97070E-03   930   0.261E-01    0.444E+00
DAV:   2    -0.102150032912E+04    0.82596E-02   -0.31314E-03   975   0.362E-01    0.170E+00
DAV:   3    -0.102150104794E+04   -0.71881E-03   -0.15658E-03   840   0.163E-01
   1 F= -.10215010E+04 E0= -.10214970E+04  d E =-.799957E-02  mag=    -1.5920

  free  energy   TOTEN  =     -1021.50104794 eV
  energy  without entropy=    -1021.49304837  energy(sigma->0) =    -1021.49704815
```

It has 2 holes more than the nominal charges would give. It started from the perfect crystal's positions, with the bonds round one or two ions bent to hold the extra charge, slightly shaken. In 8 steps F fell by 11.49 eV, E0 ended at −1021.4970 eV, and the largest force ended at 0.168 eV/Å. The cell's moment is −1.63 μB, against 0.00 without the defect. The relaxation and the second sampling of k took 176 min of wall time on 60 CPU cores.

Its atoms are F 1 to 54, Mg 55 to 59, Ni 60 to 65, Zn 66 to 71 and Cs 72 to 90. These are the relaxed atoms nearest to the defect, and any others that moved far, with the moments that VASP found in their spheres.

| Atom | From the defect (Å) | Offset x, y, z (Å) | Moved (Å) | Moment (μB) |
|---|---|---|---|---|
| Cs72 (the defect's) | 0.00 | 0.00 0.00 0.00 | 0.31 | −0.02 |
| F3 | 2.50 | −0.95 −2.11 0.95 | 0.74 | −0.04 |
| F37 | 2.51 | −0.90 2.19 0.83 | 0.70 | −0.04 |
| F47 | 2.53 | −0.06 0.09 −2.53 | 0.61 | 0.00 |
| F4 | 2.71 | 2.37 −1.29 −0.29 | 0.58 | −0.15 |
| F15 | 2.72 | 1.85 0.05 1.99 | 0.62 | −0.15 |
| F42 | 2.73 | 2.31 1.41 −0.29 | 0.53 | −0.10 |
| Ni61 | 3.25 | 3.18 0.05 0.69 | 0.27 | −2.25 |
| Cs82 | 3.53 | −3.41 0.04 −0.91 | 0.13 | 0.00 |
| Cs90 | 3.59 | −1.59 0.03 3.21 | 0.11 | 0.00 |
| Cs73 | 3.61 | −0.33 −3.00 −1.98 | 0.08 | 0.00 |
| Cs85 | 3.65 | −0.27 3.06 −1.96 | 0.04 | 0.00 |
| Cs75 | 3.97 | 1.49 −3.01 2.11 | 0.03 | 0.00 |
| Cs87 | 4.04 | 1.50 3.07 2.15 | 0.05 | 0.00 |
| Mg57 | 4.26 | −0.85 0.05 −4.18 | 0.31 | 0.00 |
| Zn70 | 4.26 | −2.18 −3.38 1.41 | 0.44 | −0.04 |
| Zn68 | 4.26 | −2.16 3.41 1.36 | 0.38 | −0.05 |
| F2 | 4.92 | −1.70 −3.17 3.36 | 0.31 | −0.01 |

VASP's levels round the last filled one were these, in eV.

```
 spin component 1
 k-point     1 :       0.1880   -0.2300   -0.2080
  band No.  band energies     occupation
    339      -0.7956      1.00000
    340      -0.7754      1.00000
    341      -0.7555      1.00000
    342      -0.7417      1.00000
    343      -0.7225      1.00000
    344      -0.6336      0.99772
    345      -0.5810      0.18859
    346       0.4300      0.00000
    347       1.3986      0.00000
    348       2.4702      0.00000
    349       3.8029      0.00000
    350       3.9655      0.00000
 spin component 2
 k-point     1 :       0.1880   -0.2300   -0.2080
  band No.  band energies     occupation
    341      -0.8385      1.00000
    342      -0.6960      1.00000
    343      -0.6684      1.00000
    344      -0.6403      0.99954
    345      -0.6258      0.98888
    346      -0.6067      0.82527
    347       4.3471      0.00000
    348       4.3987      0.00000
    349       4.8174      0.00000
    350       4.8301      0.00000
    351       4.8355      0.00000
    352       4.8552      0.00000
```

The mean potential at the atoms differs from the perfect cell's so that +0.010 eV is added to each, and the perfect cell's highest filled level, −0.727 eV, is taken away. The shares are from VASP's projections on the atoms.

| Spin | Band | Level (eV) | Filling | Atoms spanned | Largest shares |
|---|---|---|---|---|---|
| up | 344 | 0.10 | 1.00 | 4.5 | Ni65 33%, Ni63 32%, Zn68 5% |
| up | 345 | 0.16 | 0.19 | 7.4 | Ni65 28%, Ni63 20%, Zn68 7% |
| up | 346 | 1.17 | 0.00 | 1.4 | Ni61 85%, F4 4%, F15 4% |
| up | 347 | 2.14 | 0.00 | 2 | Ni61 69%, F15 8%, F4 8% |
| up | 348 | 3.21 | 0.00 | 1.7 | Ni61 77%, F42 9%, F18 7% |
| up | 349 | 4.54 | 0.00 | 1.4 | Ni65 86%, F43 4%, F40 4% |
| up | 350 | 4.70 | 0.00 | 1.3 | Ni65 88%, F24 4%, F54 4% |
| down | 345 | 0.11 | 0.99 | 1.7 | Ni64 75%, F49 5%, F52 4% |
| down | 346 | 0.13 | 0.83 | 1.9 | Ni62 73%, F34 5%, F32 4% |
| down | 347 | 5.08 | 0.00 | 1.3 | Ni62 88%, F45 3%, F34 3% |
| down | 348 | 5.14 | 0.00 | 1.3 | Ni62 89%, F23 4%, F35 4% |

Some of these orbitals are only partly filled, so a further distortion or another spin state could lower the energy.

VASP's potentials at the atoms were these, in eV.

```
       1 -81.8274       2 -82.0643       3 -81.6890       4 -82.0951       5 -81.6402
       6 -81.7217       7 -82.3058       8 -82.3251       9 -81.5083      10 -81.8885
      11 -81.7400      12 -81.8473      13 -81.5789      14 -81.4817      15 -82.0768
      16 -81.5729      17 -81.4428      18 -82.0099      19 -82.0532      20 -82.1309
      21 -82.0098      22 -81.7331      23 -81.8736      24 -81.8095      25 -82.2978
      26 -81.8124      27 -81.5528      28 -81.8438      29 -81.7659      30 -81.8206
      31 -81.7592      32 -81.6141      33 -81.7147      34 -81.7265      35 -81.7107
      36 -81.7842      37 -81.6338      38 -81.9259      39 -81.7985      40 -81.8301
      41 -81.6791      42 -81.5038      43 -81.8784      44 -81.9264      45 -81.6026
      46 -81.7184      47 -80.8306      48 -81.7901      49 -81.6064      50 -81.5455
      51 -81.8509      52 -81.6598      53 -81.5084      54 -82.3880      55 -41.2690
      56 -41.3076      57 -40.8617      58 -41.3422      59 -41.2949      60 -95.4106
      61 -98.6257      62 -95.9551      63 -96.2650      64 -95.3966      65 -96.5129
      66 -41.8051      67 -41.5121      68 -41.8355      69 -41.6693      70 -41.8579
      71 -41.5925      72 -52.9588      73 -53.6870      74 -53.3645      75 -53.3277
      76 -53.2102      77 -53.2950      78 -53.4026      79 -53.3930      80 -53.2194
      81 -53.5450      82 -53.9595      83 -53.4145      84 -53.3618      85 -53.5489
      86 -53.3395      87 -53.3068      88 -53.1817      89 -53.4359      90 -53.7474
```

The point-charge model gives +0.302 eV for the images. Beyond 5.94 Å the 44 far atoms' potentials differ from the model's by +0.047 V, with a scatter of 0.185 V. So E_corr = 0.302 − (+1)(0.047) = +0.255 eV.

E_defect − E_perfect = −1021.4970 − (−1008.4808) = −13.016 eV.

With the second sampling of k the same atoms gave this.

```
   1 F= -.10214447E+04 E0= -.10214423E+04  d E =-.485394E-02  mag=    -1.5613
```

There the difference is −1021.4423 − (−1008.4069) = −13.035 eV. The error bar is √(0.019² + 0.185² + 0.366²), which is rounded to 0.41 eV.

Against the pure elements, with E_F = 0, E_f = −13.016 + (0.255) − (−24.564) + (−4.028) + (+1)(−0.714) = 7.06 ± 0.41 eV. It becomes 7.06 − (−5.05) + (−9.39) = 2.72 eV when F-rich and 7.06 − (−1.96) + (−3.62) = 5.39 eV when F-poor.

##### Charge 0

VASP printed this energy after each step of the relaxation, in eV, and then these last iterations.

```
   1 F= -.10209179E+04 E0= -.10209179E+04  d E =-.364456E-15  mag=    -1.0003
   1 F= -.10218667E+04 E0= -.10218667E+04  d E =-.102187E+04  mag=     0.9993
   2 F= -.10219645E+04 E0= -.10219645E+04  d E =-.102196E+04  mag=     1.0005
   3 F= -.10221137E+04 E0= -.10221137E+04  d E =-.102211E+04  mag=     1.0002
   4 F= -.10221513E+04 E0= -.10221513E+04  d E =-.102215E+04  mag=     1.0004
   5 F= -.10221822E+04 E0= -.10221822E+04  d E =-.102218E+04  mag=     1.0001
   6 F= -.10221832E+04 E0= -.10221832E+04  d E =-.102218E+04  mag=     1.0001
   7 F= -.10221885E+04 E0= -.10221885E+04  d E =-.102219E+04  mag=     1.0001
   8 F= -.10221891E+04 E0= -.10221891E+04  d E =-.102219E+04  mag=     0.9999
   9 F= -.10221904E+04 E0= -.10221904E+04  d E =-.102219E+04  mag=     1.0003
  10 F= -.10221904E+04 E0= -.10221904E+04  d E =-.102219E+04  mag=     1.0002
  11 F= -.10221910E+04 E0= -.10221910E+04  d E =-.102219E+04  mag=     1.0002
   1 F= -.10221913E+04 E0= -.10221913E+04  d E =-.104910E-33  mag=     1.0000

       N       E                     dE             d eps       ncg     rms          rms(c)
...
DAV:   3    -0.102221992173E+04    0.28561E-01   -0.16187E-02  1575   0.416E-01    0.791E-01
DAV:   4    -0.102218862225E+04    0.31299E-01   -0.11625E-01  1650   0.109E+00    0.151E-01
DAV:   5    -0.102219263059E+04   -0.40083E-02   -0.43970E-02  1500   0.430E-01    0.261E-01
DAV:   6    -0.102219233279E+04    0.29779E-03   -0.12325E-03  1455   0.929E-02    0.223E-01
DAV:   7    -0.102219136173E+04    0.97106E-03   -0.32252E-03  1980   0.280E-01    0.938E-02
DAV:   8    -0.102219128240E+04    0.79327E-04   -0.17955E-03  1740   0.136E-01
   1 F= -.10221913E+04 E0= -.10221913E+04  d E =-.104910E-33  mag=     1.0000

  free  energy   TOTEN  =     -1022.19128240 eV
  energy  without entropy=    -1022.19128240  energy(sigma->0) =    -1022.19128240
```

It has 1 hole more than the nominal charges would give. It started from PET-MAD's structure, with the bonds round one or two ions bent to hold the extra charge, slightly shaken. In 13 steps F fell by 1.27 eV, E0 ended at −1022.1913 eV, and the largest force ended at 0.041 eV/Å. The cell's moment is 1.00 μB, against 0.00 without the defect. The relaxation and the second sampling of k took 23 min of wall time on 60 CPU cores.

Its atoms are F 1 to 54, Mg 55 to 59, Ni 60 to 65, Zn 66 to 71 and Cs 72 to 90. These are the relaxed atoms nearest to the defect, and any others that moved far, with the moments that VASP found in their spheres.

| Atom | From the defect (Å) | Offset x, y, z (Å) | Moved (Å) | Moment (μB) |
|---|---|---|---|---|
| Cs72 (the defect's) | 0.00 | 0.00 0.00 0.00 | 0.58 | 0.00 |
| F47 | 2.53 | 0.44 0.14 −2.49 | 0.80 | 0.00 |
| F3 | 2.54 | −0.45 −2.12 1.32 | 0.89 | 0.00 |
| F37 | 2.54 | −0.35 2.26 1.11 | 0.87 | 0.00 |
| F4 | 2.80 | 2.42 −1.38 −0.27 | 0.37 | −0.09 |
| F15 | 2.83 | 2.00 0.01 1.99 | 0.47 | 0.03 |
| F42 | 2.83 | 2.51 1.30 −0.17 | 0.46 | 0.04 |
| Ni61 | 3.40 | 3.31 −0.01 0.76 | 0.13 | −0.95 |
| Cs82 | 3.44 | −3.34 0.03 −0.81 | 0.33 | 0.00 |
| Cs73 | 3.53 | 0.04 −3.02 −1.82 | 0.03 | 0.00 |
| Cs85 | 3.59 | 0.00 3.09 −1.82 | 0.02 | 0.00 |
| Cs90 | 3.59 | −1.26 0.02 3.36 | 0.06 | 0.00 |
| Zn68 | 4.05 | −1.83 3.31 1.45 | 0.27 | 0.00 |
| Mg57 | 4.06 | −0.56 0.04 −4.02 | 0.28 | 0.00 |
| Zn70 | 4.06 | −1.87 −3.28 1.49 | 0.31 | 0.00 |
| F30 | 4.96 | 0.51 1.62 −4.66 | 0.33 | 0.00 |
| F2 | 4.99 | −1.50 −3.20 3.53 | 0.39 | 0.00 |

These pairs are much closer than any of their kind in the perfect crystal: Cs–Cs at 3.44 Å.

VASP's levels round the last filled one were these, in eV.

```
 spin component 1
 k-point     1 :       0.1880   -0.2300   -0.2080
  band No.  band energies     occupation
    341      -0.7763      1.00000
    342      -0.7511      1.00000
    343      -0.7339      1.00000
    344      -0.6882      1.00000
    345      -0.5967      1.00000
    346      -0.5555      1.00000
    347       1.9430      0.00000
    348       2.9897      0.00000
    349       4.7450      0.00000
    350       4.7533      0.00000
    351       4.8442      0.00000
    352       4.8562      0.00000
 spin component 2
 k-point     1 :       0.1880   -0.2300   -0.2080
  band No.  band energies     occupation
    340      -0.7180      1.00000
    341      -0.7096      1.00000
    342      -0.7033      1.00000
    343      -0.6884      1.00000
    344      -0.6447      1.00000
    345      -0.5912      1.00000
    346       0.4822      0.00000
    347       4.7764      0.00000
    348       4.7827      0.00000
    349       4.7894      0.00000
    350       4.7938      0.00000
    351       4.8044      0.00000
```

The mean potential at the atoms differs from the perfect cell's so that −0.061 eV is added to each, and the perfect cell's highest filled level, −0.727 eV, is taken away. The shares are from VASP's projections on the atoms.

| Spin | Band | Level (eV) | Filling | Atoms spanned | Largest shares |
|---|---|---|---|---|---|
| up | 346 | 0.11 | 1.00 | 12.2 | Ni65 14%, Zn68 13%, Zn70 12% |
| up | 347 | 2.61 | 0.00 | 1.8 | Ni61 74%, F42 7%, F15 6% |
| up | 348 | 3.66 | 0.00 | 1.5 | Ni61 81%, F4 8%, F7 6% |
| down | 345 | 0.07 | 1.00 | 13.7 | Ni62 14%, Zn70 12%, Zn68 12% |
| down | 346 | 1.15 | 0.00 | 2.5 | Ni61 60%, F42 12%, F15 10% |

E_defect − E_perfect = −1022.1913 − (−1008.4808) = −13.710 eV.

With the second sampling of k the same atoms gave this.

```
   1 F= -.10221276E+04 E0= -.10221276E+04  d E =-.128219E-24  mag=     1.0000
```

There the difference is −1022.1276 − (−1008.4069) = −13.721 eV. The error bar is √(0.010² + 0.001²), which is rounded to 0.01 eV.

Against the pure elements, with E_F = 0, E_f = −13.710 − (−24.564) + (−4.028) = 6.83 ± 0.01 eV. It becomes 6.83 − (−5.05) + (−9.39) = 2.48 eV when F-rich and 6.83 − (−1.96) + (−3.62) = 5.16 eV when F-poor.

##### Charge −1

VASP printed this energy after each step of the relaxation, in eV, and then these last iterations.

```
   1 F= -.10049962E+04 E0= -.10049962E+04  d E =-.607371E-12  mag=     0.0000
   1 F= -.10169700E+04 E0= -.10169700E+04  d E =-.101697E+04  mag=     0.0000
   2 F= -.10204024E+04 E0= -.10204024E+04  d E =-.102040E+04  mag=    -0.0000
   3 F= -.10216830E+04 E0= -.10216830E+04  d E =-.102168E+04  mag=     0.0000
   4 F= -.10219155E+04 E0= -.10219155E+04  d E =-.102192E+04  mag=     0.0000
   5 F= -.10220737E+04 E0= -.10220737E+04  d E =-.102207E+04  mag=     0.0000
   6 F= -.10220997E+04 E0= -.10220997E+04  d E =-.102210E+04  mag=     0.0000
   7 F= -.10221183E+04 E0= -.10221183E+04  d E =-.102212E+04  mag=     0.0000
   8 F= -.10221265E+04 E0= -.10221265E+04  d E =-.102213E+04  mag=     0.0000
   9 F= -.10221341E+04 E0= -.10221341E+04  d E =-.102213E+04  mag=     0.0000
  10 F= -.10221413E+04 E0= -.10221413E+04  d E =-.102214E+04  mag=     0.0000
  11 F= -.10221488E+04 E0= -.10221488E+04  d E =-.102215E+04  mag=     0.0000
  12 F= -.10221526E+04 E0= -.10221526E+04  d E =-.102215E+04  mag=     0.0000
  13 F= -.10221540E+04 E0= -.10221540E+04  d E =-.102215E+04  mag=     0.0000
  14 F= -.10221552E+04 E0= -.10221552E+04  d E =-.102216E+04  mag=     0.0000
  15 F= -.10221555E+04 E0= -.10221555E+04  d E =-.102216E+04  mag=     0.0000
  16 F= -.10221557E+04 E0= -.10221557E+04  d E =-.102216E+04  mag=     0.0000
   1 F= -.10221559E+04 E0= -.10221559E+04  d E =-.412874E-28  mag=     0.0000

       N       E                     dE             d eps       ncg     rms          rms(c)
...
DAV:   6    -0.102215849609E+04    0.30309E-03   -0.18397E-03  1530   0.105E-01    0.290E-01
DAV:   7    -0.102215660181E+04    0.18943E-02   -0.84002E-03  2235   0.577E-01    0.111E-01
DAV:   8    -0.102215669601E+04   -0.94204E-04   -0.41514E-03  1950   0.198E-01    0.161E-01
DAV:   9    -0.102215599476E+04    0.70125E-03   -0.33627E-03  2070   0.270E-01    0.530E-02
DAV:  10    -0.102215596334E+04    0.31419E-04   -0.22858E-03  1920   0.219E-01    0.949E-02
DAV:  11    -0.102215585959E+04    0.10375E-03   -0.67462E-04  1170   0.784E-02
   1 F= -.10221559E+04 E0= -.10221559E+04  d E =-.412874E-28  mag=     0.0000

  free  energy   TOTEN  =     -1022.15585959 eV
  energy  without entropy=    -1022.15585959  energy(sigma->0) =    -1022.15585959
```

At this charge every ion could keep its nominal one. It started from the perfect crystal's positions, slightly shaken. In 18 steps F fell by 17.16 eV, E0 ended at −1022.1559 eV, and the largest force ended at 0.037 eV/Å. The cell's moment is 0.00 μB, against 0.00 without the defect. The relaxation and the second sampling of k took 14 min of wall time on 60 CPU cores.

Its atoms are F 1 to 54, Mg 55 to 59, Ni 60 to 65, Zn 66 to 71 and Cs 72 to 90. These are the relaxed atoms nearest to the defect, and any others that moved far, with the moments that VASP found in their spheres.

| Atom | From the defect (Å) | Offset x, y, z (Å) | Moved (Å) | Moment (μB) |
|---|---|---|---|---|
| Cs72 (the defect's) | 0.00 | 0.00 0.00 0.00 | 0.53 | 0.00 |
| F47 | 2.54 | 0.36 0.08 −2.51 | 0.78 | 0.00 |
| F37 | 2.54 | −0.47 2.26 1.07 | 0.85 | 0.00 |
| F3 | 2.55 | −0.55 −2.15 1.24 | 0.87 | 0.00 |
| F4 | 2.75 | 2.34 −1.42 −0.31 | 0.35 | −0.03 |
| F42 | 2.76 | 2.34 1.44 −0.29 | 0.34 | −0.03 |
| F15 | 2.77 | 1.78 0.00 2.12 | 0.38 | −0.03 |
| Ni61 | 3.28 | 3.19 0.01 0.74 | 0.06 | −1.80 |
| Cs82 | 3.45 | −3.35 0.02 −0.82 | 0.30 | 0.00 |
| Cs73 | 3.53 | −0.01 −3.02 −1.83 | 0.03 | 0.00 |
| Cs90 | 3.55 | −1.25 0.01 3.32 | 0.03 | 0.00 |
| Cs85 | 3.56 | 0.00 3.06 −1.83 | 0.04 | 0.00 |
| Mg57 | 4.10 | −0.62 0.03 −4.05 | 0.28 | 0.00 |
| Zn68 | 4.11 | −1.91 3.34 1.44 | 0.32 | 0.00 |
| Zn70 | 4.13 | −1.95 −3.33 1.47 | 0.35 | 0.00 |
| F30 | 4.95 | 0.47 1.61 −4.66 | 0.31 | 0.00 |
| F39 | 4.99 | −0.79 4.89 0.65 | 0.31 | 0.00 |
| F2 | 5.00 | −1.55 −3.21 3.51 | 0.40 | 0.00 |

VASP's levels round the last filled one were these, in eV.

```
 spin component 1
 k-point     1 :       0.1880   -0.2300   -0.2080
  band No.  band energies     occupation
    341      -0.7796      1.00000
    342      -0.6446      1.00000
    343      -0.5821      1.00000
    344       0.0116      1.00000
    345       0.0305      1.00000
    346       0.0335      1.00000
    347       4.6921      0.00000
    348       4.7016      0.00000
    349       4.8041      0.00000
    350       4.8168      0.00000
    351       5.4852      0.00000
    352       5.4975      0.00000
 spin component 2
 k-point     1 :       0.1880   -0.2300   -0.2080
  band No.  band energies     occupation
    341      -0.6620      1.00000
    342      -0.6106      1.00000
    343      -0.5802      1.00000
    344      -0.5662      1.00000
    345      -0.1558      1.00000
    346      -0.1230      1.00000
    347       4.6751      0.00000
    348       4.6873      0.00000
    349       4.6931      0.00000
    350       4.6964      0.00000
    351       4.7215      0.00000
    352       4.7657      0.00000
```

The mean potential at the atoms differs from the perfect cell's so that −0.116 eV is added to each, and the perfect cell's highest filled level, −0.727 eV, is taken away. The shares are from VASP's projections on the atoms.

| Spin | Band | Level (eV) | Filling | Atoms spanned | Largest shares |
|---|---|---|---|---|---|
| up | 344 | 0.62 | 1.00 | 1.9 | Ni61 72%, F15 10%, F4 9% |
| up | 345 | 0.64 | 1.00 | 1.7 | Ni61 75%, F42 8%, F15 6% |
| up | 346 | 0.65 | 1.00 | 1.7 | Ni61 75%, F42 9%, F4 5% |
| up | 347 | 5.30 | 0.00 | 2.3 | Ni65 58%, Ni63 33% |
| up | 348 | 5.31 | 0.00 | 2.3 | Ni63 58%, Ni65 33% |
| down | 345 | 0.46 | 1.00 | 3.6 | Ni61 45%, F15 18%, F4 16% |
| down | 346 | 0.49 | 1.00 | 3.6 | Ni61 45%, F42 23%, F18 12% |
| down | 347 | 5.29 | 0.00 | 1.4 | Ni64 85%, Ni62 5%, F41 3% |
| down | 348 | 5.30 | 0.00 | 1.8 | Ni62 72%, Ni60 14%, Ni64 4% |
| down | 349 | 5.30 | 0.00 | 1.6 | Ni64 79%, Ni60 9% |
| down | 350 | 5.31 | 0.00 | 2 | Ni60 69%, Ni62 12%, Ni64 9% |
| down | 351 | 5.33 | 0.00 | 1.3 | Ni60 86%, Ni64 3%, F16 3% |
| down | 352 | 5.38 | 0.00 | 1.3 | Ni62 88%, F31 3%, F32 3% |

VASP's potentials at the atoms were these, in eV.

```
       1 -81.7648       2 -81.9277       3 -81.3648       4 -80.5869       5 -81.8255
       6 -81.6491       7 -81.3302       8 -81.3803       9 -81.7566      10 -81.9963
      11 -81.8694      12 -81.9534      13 -81.7631      14 -81.6902      15 -80.5859
      16 -81.7148      17 -81.6445      18 -81.3236      19 -81.8739      20 -81.9949
      21 -81.8736      22 -81.8143      23 -81.9979      24 -81.8333      25 -82.1832
      26 -81.6114      27 -81.6898      28 -82.0313      29 -81.8615      30 -81.9110
      31 -81.7377      32 -81.5926      33 -81.6169      34 -81.7328      35 -81.8229
      36 -81.5889      37 -81.3106      38 -81.8398      39 -81.6980      40 -81.6321
      41 -81.8632      42 -80.5373      43 -81.5788      44 -81.6785      45 -81.5903
      46 -81.7586      47 -80.8171      48 -81.9704      49 -81.8036      50 -81.7285
      51 -81.6371      52 -81.8830      53 -81.7012      54 -82.2327      55 -41.4347
      56 -41.3382      57 -40.9556      58 -41.3197      59 -41.4939      60 -95.5197
      61 -94.7105      62 -95.5060      63 -95.4817      64 -95.5495      65 -95.4814
      66 -41.4273      67 -41.6121      68 -41.4457      69 -41.7176      70 -41.4919
      71 -41.7838      72 -52.8329      73 -53.7658      74 -53.6098      75 -53.0830
      76 -53.2516      77 -53.2110      78 -53.5316      79 -53.5160      80 -53.3226
      81 -53.6756      82 -54.0024      83 -53.6573      84 -53.4811      85 -53.6253
      86 -53.5797      87 -53.1359      88 -53.3028      89 -53.6871      90 -53.7302
```

The point-charge model gives +0.302 eV for the images. Beyond 5.94 Å the 39 far atoms' potentials differ from the model's by −0.123 V, with a scatter of 0.107 V. So E_corr = 0.302 − (−1)(−0.123) = +0.179 eV.

E_defect − E_perfect = −1022.1559 − (−1008.4808) = −13.675 eV.

With the second sampling of k the same atoms gave this.

```
   1 F= -.10220904E+04 E0= -.10220904E+04  d E =-.294142E-23  mag=    -0.0000
```

There the difference is −1022.0904 − (−1008.4069) = −13.684 eV. The error bar is √(0.008² + 0.107² + 0.001²), which is rounded to 0.11 eV.

Against the pure elements, with E_F = 0, E_f = −13.675 + (0.179) − (−24.564) + (−4.028) + (−1)(−0.714) = 7.75 ± 0.11 eV. It becomes 7.75 − (−5.05) + (−9.39) = 3.41 eV when F-rich and 7.75 − (−1.96) + (−3.62) = 6.09 eV when F-poor.

##### Its transition levels

Its lowest states cross where E_F = (7.75 − (6.83))/1 = 0.93 eV, from 0 to −1.

#### The Cs-on-Zn antisite, on site Zn1

##### Charge +1

VASP printed this energy after each step of the relaxation, in eV, and then these last iterations.

```
   1 F= -.10112142E+04 E0= -.10112142E+04  d E =-.725384E-21  mag=    -0.0004
   1 F= -.10175183E+04 E0= -.10175151E+04  d E =-.101752E+04  mag=    -3.6244
   2 F= -.10190870E+04 E0= -.10190864E+04  d E =-.101909E+04  mag=    -3.3856
   1 F= -.10200173E+04 E0= -.10200098E+04  d E =-.150272E-01  mag=    -1.1080
   1 F= -.10204300E+04 E0= -.10204223E+04  d E =-.154535E-01  mag=    -1.0019
   1 F= -.10205466E+04 E0= -.10205396E+04  d E =-.140274E-01  mag=    -1.0850
   1 F= -.10206483E+04 E0= -.10206417E+04  d E =-.131636E-01  mag=    -1.1030
   1 F= -.10206478E+04 E0= -.10206405E+04  d E =-.147831E-01  mag=    -1.1008
   1 F= -.10206053E+04 E0= -.10205978E+04  d E =-.102061E+04  mag=    -1.0036
   2 F= -.10199548E+04 E0= -.10199483E+04  d E =-.101995E+04  mag=    -0.9419
   3 F= -.10205705E+04 E0= -.10205636E+04  d E =-.102057E+04  mag=    -1.0567
   4 F= -.10206674E+04 E0= -.10206603E+04  d E =-.102067E+04  mag=    -1.0588
   5 F= -.10206066E+04 E0= -.10205995E+04  d E =-.102061E+04  mag=    -1.0682
   6 F= -.10188967E+04 E0= -.10188901E+04  d E =-.101890E+04  mag=    -1.1004
   7 F= -.10202926E+04 E0= -.10202858E+04  d E =-.102029E+04  mag=    -1.0595
   8 F= -.10204803E+04 E0= -.10204737E+04  d E =-.102048E+04  mag=    -1.0649
   9 F= -.10205795E+04 E0= -.10205719E+04  d E =-.102058E+04  mag=    -0.9964
  10 F= -.10204123E+04 E0= -.10204061E+04  d E =-.102041E+04  mag=    -0.8735
  11 F= -.10204199E+04 E0= -.10204126E+04  d E =-.102042E+04  mag=    -0.9972
  12 F= -.10205407E+04 E0= -.10205336E+04  d E =-.102054E+04  mag=    -0.9651
   1 F= -.10205529E+04 E0= -.10205463E+04  d E =-.133079E-01  mag=    -0.9607
   1 F= -.10206788E+04 E0= -.10206719E+04  d E =-.138047E-01  mag=    -1.0599

       N       E                     dE             d eps       ncg     rms          rms(c)
DAV:   1    -0.102068169207E+04   -0.10207E+04   -0.16284E-02   945   0.241E-01    0.285E+00
DAV:   2    -0.102067859945E+04    0.30926E-02   -0.29043E-03   885   0.246E-01    0.118E+00
DAV:   3    -0.102067878691E+04   -0.18746E-03   -0.35400E-03   840   0.119E-01
   1 F= -.10206788E+04 E0= -.10206719E+04  d E =-.138047E-01  mag=    -1.0599

  free  energy   TOTEN  =     -1020.67878691 eV
  energy  without entropy=    -1020.66498224  energy(sigma->0) =    -1020.67188457
```

It started from the perfect crystal's positions, with the bonds round one or two ions bent to hold the extra charge, slightly shaken. In 22 steps F fell by 9.46 eV, E0 ended at −1020.6719 eV, and the largest force ended at 0.361 eV/Å. The cell's moment is −1.16 μB, against 0.00 without the defect. The last 15 of those steps, a run of their own, and the second sampling of k took 162 min of wall time on 60 CPU cores.

Its atoms are F 1 to 54, Mg 55 to 60, Ni 61 to 66, Zn 67 to 71 and Cs 72 to 90. These are the relaxed atoms nearest to the defect, and any others that moved far, with the moments that VASP found in their spheres.

| Atom | From the defect (Å) | Offset x, y, z (Å) | Moved (Å) | Moment (μB) |
|---|---|---|---|---|
| Cs72 (the defect's) | 0.00 | 0.00 0.00 0.00 | 0.34 | 0.00 |
| F21 | 2.50 | 0.87 2.06 −1.14 | 0.67 | 0.00 |
| F19 | 2.51 | 0.83 −2.14 −1.01 | 0.61 | 0.00 |
| F20 | 2.54 | −0.04 −0.11 2.54 | 0.73 | 0.03 |
| F7 | 2.76 | −2.41 1.32 0.22 | 0.54 | −0.14 |
| F8 | 2.76 | −1.83 −0.02 −2.06 | 0.50 | −0.12 |
| F18 | 2.77 | −2.39 −1.38 0.21 | 0.53 | −0.14 |
| Ni62 | 3.28 | −3.19 −0.03 −0.76 | 0.23 | −2.25 |
| Cs79 | 3.59 | 1.52 −0.03 −3.25 | 0.09 | 0.00 |
| Cs81 | 3.61 | 3.52 −0.04 0.81 | 0.30 | 0.00 |
| Cs78 | 3.63 | 0.30 3.07 1.90 | 0.11 | 0.00 |
| Cs84 | 3.67 | 0.26 −3.14 1.88 | 0.07 | 0.00 |
| Cs88 | 4.05 | −1.54 3.03 −2.19 | 0.05 | 0.00 |
| Cs76 | 4.12 | −1.56 −3.09 −2.24 | 0.06 | 0.00 |
| Mg57 | 4.21 | 2.15 3.29 −1.52 | 0.35 | 0.00 |
| Zn71 | 4.25 | 0.78 −0.06 4.18 | 0.36 | 0.03 |
| F11 | 4.97 | 1.66 3.19 −3.43 | 0.32 | 0.00 |
| Ni65 | 5.67 | 3.49 −0.05 4.47 | 0.10 | 1.95 |

VASP's levels round the last filled one were these, in eV.

```
 spin component 1
 k-point     1 :       0.1880   -0.2300   -0.2080
  band No.  band energies     occupation
    334      -0.9090      1.00000
    335      -0.7756      1.00000
    336      -0.7646      1.00000
    337      -0.7552      1.00000
    338      -0.7407      1.00000
    339      -0.6233      0.92366
    340      -0.6030      0.49587
    341       0.5031      0.00000
    342       1.6518      0.00000
    343       2.1691      0.00000
    344       3.9717      0.00000
    345       3.9859      0.00000
 spin component 2
 k-point     1 :       0.1880   -0.2300   -0.2080
  band No.  band energies     occupation
    336      -0.8429      1.00000
    337      -0.7147      1.00000
    338      -0.6923      1.00000
    339      -0.6699      1.00000
    340      -0.6323      0.98050
    341      -0.6067      0.59997
    342       3.6543      0.00000
    343       3.8544      0.00000
    344       4.7915      0.00000
    345       4.8067      0.00000
    346       4.8287      0.00000
    347       4.8404      0.00000
```

The mean potential at the atoms differs from the perfect cell's so that −0.009 eV is added to each, and the perfect cell's highest filled level, −0.727 eV, is taken away. The shares are from VASP's projections on the atoms.

| Spin | Band | Level (eV) | Filling | Atoms spanned | Largest shares |
|---|---|---|---|---|---|
| up | 339 | 0.10 | 0.92 | 3.1 | Ni64 45%, Ni66 33%, F33 3% |
| up | 340 | 0.12 | 0.50 | 3.3 | Ni66 44%, Ni64 32%, F51 3% |
| up | 341 | 1.22 | 0.00 | 1.4 | Ni62 86%, F18 4%, F7 4% |
| up | 342 | 2.37 | 0.00 | 1.9 | Ni62 71%, F18 8%, F7 7% |
| up | 343 | 2.89 | 0.00 | 1.7 | Ni62 76%, F8 9%, F15 8% |
| up | 344 | 4.69 | 0.00 | 1.4 | Ni66 83%, F51 4%, F44 3% |
| up | 345 | 4.70 | 0.00 | 1.4 | Ni64 83%, F26 3%, F22 3% |
| down | 341 | 0.11 | 0.60 | 2.6 | Ni65 60%, Zn71 9%, F20 6% |
| down | 342 | 4.37 | 0.00 | 1.4 | Ni65 85%, F52 4%, F9 4% |
| down | 343 | 4.57 | 0.00 | 1.3 | Ni65 88%, F53 4%, F41 4% |

The orbital that holds the hole, or part of it, spans 2.6 atoms and lies near the valence band's edge, so the hole has gone to the band. From this start the defect doesn't localise that carrier, so this isn't counted as a charge state of its own. The carrier is taken as free, which leaves out any weaker binding.

##### Charge 0

VASP printed this energy after each step of the relaxation, in eV, and then these last iterations.

```
   1 F= -.10199719E+04 E0= -.10199719E+04  d E =-.882050E-22  mag=    -1.0000
   1 F= -.10210992E+04 E0= -.10210992E+04  d E =-.102110E+04  mag=     1.0043
   2 F= -.10212501E+04 E0= -.10212501E+04  d E =-.102125E+04  mag=     0.9989
   3 F= -.10213290E+04 E0= -.10213290E+04  d E =-.102133E+04  mag=     0.9981
   4 F= -.10213525E+04 E0= -.10213525E+04  d E =-.102135E+04  mag=     1.0004
   5 F= -.10213734E+04 E0= -.10213734E+04  d E =-.102137E+04  mag=     0.9998
   6 F= -.10213762E+04 E0= -.10213762E+04  d E =-.102138E+04  mag=     0.9998
   7 F= -.10213784E+04 E0= -.10213784E+04  d E =-.102138E+04  mag=     0.9999
   8 F= -.10213790E+04 E0= -.10213790E+04  d E =-.102138E+04  mag=     1.0000
   9 F= -.10213804E+04 E0= -.10213804E+04  d E =-.102138E+04  mag=     1.0001
   1 F= -.10213807E+04 E0= -.10213807E+04  d E =-.583356E-40  mag=     1.0000

       N       E                     dE             d eps       ncg     rms          rms(c)
...
DAV:   6    -0.102138483092E+04    0.86919E-03   -0.26959E-03  1590   0.136E-01    0.320E-01
DAV:   7    -0.102138228236E+04    0.25486E-02   -0.74423E-03  2145   0.416E-01    0.126E-01
DAV:   8    -0.102138189679E+04    0.38557E-03   -0.25254E-03  1785   0.147E-01    0.114E-01
DAV:   9    -0.102138100959E+04    0.88720E-03   -0.27651E-03  1740   0.300E-01    0.737E-02
DAV:  10    -0.102138073836E+04    0.27123E-03   -0.17980E-03  1875   0.226E-01    0.737E-02
DAV:  11    -0.102138069170E+04    0.46660E-04   -0.10175E-03  1395   0.113E-01
   1 F= -.10213807E+04 E0= -.10213807E+04  d E =-.583356E-40  mag=     1.0000

  free  energy   TOTEN  =     -1021.38069170 eV
  energy  without entropy=    -1021.38069170  energy(sigma->0) =    -1021.38069170
```

It has 1 hole more than the nominal charges would give. It started from PET-MAD's structure, with the bonds round one or two ions bent to hold the extra charge, slightly shaken. In 11 steps F fell by 1.41 eV, E0 ended at −1021.3807 eV, and the largest force ended at 0.052 eV/Å. The cell's moment is 1.00 μB, against 0.00 without the defect. The relaxation and the second sampling of k took 20 min of wall time on 60 CPU cores.

Its atoms are F 1 to 54, Mg 55 to 60, Ni 61 to 66, Zn 67 to 71 and Cs 72 to 90. These are the relaxed atoms nearest to the defect, and any others that moved far, with the moments that VASP found in their spheres.

| Atom | From the defect (Å) | Offset x, y, z (Å) | Moved (Å) | Moment (μB) |
|---|---|---|---|---|
| Cs72 (the defect's) | 0.00 | 0.00 0.00 0.00 | 0.55 | 0.00 |
| F21 | 2.53 | 0.54 2.08 −1.33 | 0.77 | 0.00 |
| F20 | 2.53 | −0.46 −0.21 2.48 | 0.89 | 0.00 |
| F19 | 2.54 | 0.48 −2.21 −1.15 | 0.70 | 0.00 |
| F7 | 2.79 | −2.43 1.36 0.22 | 0.38 | −0.09 |
| F8 | 2.82 | −1.97 −0.03 −2.02 | 0.43 | 0.04 |
| F18 | 2.83 | −2.49 −1.33 0.13 | 0.44 | 0.03 |
| Ni62 | 3.39 | −3.29 −0.02 −0.82 | 0.14 | −0.94 |
| Cs81 | 3.45 | 3.36 −0.05 0.75 | 0.33 | 0.00 |
| Cs78 | 3.52 | 0.03 3.04 1.79 | 0.04 | 0.00 |
| Cs84 | 3.60 | 0.06 −3.13 1.79 | 0.04 | 0.00 |
| Cs79 | 3.61 | 1.29 −0.04 −3.37 | 0.04 | 0.00 |
| Zn71 | 4.05 | 0.58 −0.07 4.01 | 0.28 | 0.00 |
| Mg57 | 4.09 | 1.94 3.22 −1.60 | 0.29 | 0.00 |
| F30 | 4.98 | −0.48 −1.75 4.64 | 0.33 | 0.00 |
| F11 | 4.99 | 1.49 3.18 −3.55 | 0.34 | 0.00 |

VASP's levels round the last filled one were these, in eV.

```
 spin component 1
 k-point     1 :       0.1880   -0.2300   -0.2080
  band No.  band energies     occupation
    336      -0.7207      1.00000
    337      -0.7050      1.00000
    338      -0.6833      1.00000
    339      -0.6699      1.00000
    340      -0.6641      1.00000
    341      -0.6535      1.00000
    342       1.8763      0.00000
    343       2.9504      0.00000
    344       4.8032      0.00000
    345       4.8201      0.00000
    346       4.8660      0.00000
    347       4.8763      0.00000
 spin component 2
 k-point     1 :       0.1880   -0.2300   -0.2080
  band No.  band energies     occupation
    335      -0.7338      1.00000
    336      -0.7250      1.00000
    337      -0.7081      1.00000
    338      -0.6975      1.00000
    339      -0.6951      1.00000
    340      -0.5670      1.00000
    341       0.4211      0.00000
    342       4.7706      0.00000
    343       4.7888      0.00000
    344       4.7949      0.00000
    345       4.7978      0.00000
    346       4.8162      0.00000
```

The mean potential at the atoms differs from the perfect cell's so that −0.082 eV is added to each, and the perfect cell's highest filled level, −0.727 eV, is taken away. The shares are from VASP's projections on the atoms.

| Spin | Band | Level (eV) | Filling | Atoms spanned | Largest shares |
|---|---|---|---|---|---|
| up | 341 | −0.01 | 1.00 | 4 | Ni66 44%, Ni64 23%, F51 3% |
| up | 342 | 2.52 | 0.00 | 1.8 | Ni62 74%, F8 7%, F18 7% |
| up | 343 | 3.59 | 0.00 | 1.5 | Ni62 81%, F7 8%, F4 6% |
| down | 340 | 0.08 | 1.00 | 4.3 | Ni65 42%, Zn71 20%, F20 11% |
| down | 341 | 1.07 | 0.00 | 2.5 | Ni62 61%, F8 11%, F18 11% |

E_defect − E_perfect = −1021.3807 − (−1008.4808) = −12.900 eV.

With the second sampling of k the same atoms gave this.

```
   1 F= -.10213171E+04 E0= -.10213171E+04  d E =-.462077E-15  mag=     0.9999
```

There the difference is −1021.3171 − (−1008.4069) = −12.910 eV. The error bar is √(0.010² + 0.001²), which is rounded to 0.01 eV.

Against the pure elements, with E_F = 0, E_f = −12.900 − (−24.564) + (−8.562) = 3.10 ± 0.01 eV. It becomes 3.10 − (−5.05) + (−5.66) = 2.49 eV when F-rich and 3.10 − (−1.96) + (0.00) = 5.06 eV when F-poor.

##### Charge −1

VASP printed this energy after each step of the relaxation, in eV, and then these last iterations.

```
   1 F= -.10071959E+04 E0= -.10071959E+04  d E =-.576949E-33  mag=     0.0000
   1 F= -.10174980E+04 E0= -.10174980E+04  d E =-.101750E+04  mag=    -0.0000
   2 F= -.10200640E+04 E0= -.10200640E+04  d E =-.102006E+04  mag=     0.0000
   3 F= -.10210288E+04 E0= -.10210288E+04  d E =-.102103E+04  mag=     0.0000
   4 F= -.10211565E+04 E0= -.10211565E+04  d E =-.102116E+04  mag=     0.0000
   5 F= -.10212793E+04 E0= -.10212793E+04  d E =-.102128E+04  mag=     0.0000
   6 F= -.10212932E+04 E0= -.10212932E+04  d E =-.102129E+04  mag=     0.0000
   7 F= -.10213128E+04 E0= -.10213128E+04  d E =-.102131E+04  mag=     0.0000
   8 F= -.10213211E+04 E0= -.10213211E+04  d E =-.102132E+04  mag=     0.0000
   9 F= -.10213308E+04 E0= -.10213308E+04  d E =-.102133E+04  mag=     0.0000
  10 F= -.10213256E+04 E0= -.10213256E+04  d E =-.102133E+04  mag=    -0.0000
  11 F= -.10213426E+04 E0= -.10213426E+04  d E =-.102134E+04  mag=     0.0000
  12 F= -.10213427E+04 E0= -.10213427E+04  d E =-.102134E+04  mag=     0.0000
  13 F= -.10213442E+04 E0= -.10213442E+04  d E =-.102134E+04  mag=    -0.0000
  14 F= -.10213441E+04 E0= -.10213441E+04  d E =-.102134E+04  mag=     0.0000
  15 F= -.10213454E+04 E0= -.10213454E+04  d E =-.102135E+04  mag=     0.0000
   1 F= -.10213446E+04 E0= -.10213446E+04  d E =-.762556E-20  mag=     0.0000

       N       E                     dE             d eps       ncg     rms          rms(c)
...
DAV:   6    -0.102134828470E+04    0.45147E-03   -0.31736E-03  1650   0.134E-01    0.362E-01
DAV:   7    -0.102134567855E+04    0.26062E-02   -0.10185E-02  2010   0.456E-01    0.147E-01
DAV:   8    -0.102134561882E+04    0.59722E-04   -0.36895E-03  1830   0.151E-01    0.157E-01
DAV:   9    -0.102134494529E+04    0.67353E-03   -0.35449E-03  1920   0.258E-01    0.912E-02
DAV:  10    -0.102134476300E+04    0.18229E-03   -0.20433E-03  1920   0.228E-01    0.109E-01
DAV:  11    -0.102134461603E+04    0.14697E-03   -0.84932E-04  1155   0.796E-02
   1 F= -.10213446E+04 E0= -.10213446E+04  d E =-.762556E-20  mag=     0.0000

  free  energy   TOTEN  =     -1021.34461603 eV
  energy  without entropy=    -1021.34461603  energy(sigma->0) =    -1021.34461603
```

At this charge every ion could keep its nominal one. It started from the perfect crystal's positions, slightly shaken. In 17 steps F fell by 14.15 eV, E0 ended at −1021.3446 eV, and the largest force ended at 0.043 eV/Å. The cell's moment is 0.00 μB, against 0.00 without the defect. The relaxation and the second sampling of k took 22 min of wall time on 60 CPU cores.

Its atoms are F 1 to 54, Mg 55 to 60, Ni 61 to 66, Zn 67 to 71 and Cs 72 to 90. These are the relaxed atoms nearest to the defect, and any others that moved far, with the moments that VASP found in their spheres.

| Atom | From the defect (Å) | Offset x, y, z (Å) | Moved (Å) | Moment (μB) |
|---|---|---|---|---|
| Cs72 (the defect's) | 0.00 | 0.00 0.00 0.00 | 0.48 | 0.00 |
| F19 | 2.53 | 0.59 −2.22 −1.07 | 0.70 | 0.00 |
| F21 | 2.54 | 0.63 2.14 −1.22 | 0.74 | 0.00 |
| F20 | 2.54 | −0.37 −0.11 2.51 | 0.86 | 0.00 |
| F7 | 2.74 | −2.33 1.42 0.27 | 0.35 | −0.03 |
| F18 | 2.76 | −2.33 −1.45 0.27 | 0.34 | −0.03 |
| F8 | 2.76 | −1.73 −0.01 −2.15 | 0.31 | −0.03 |
| Ni62 | 3.25 | −3.16 −0.02 −0.79 | 0.06 | −1.80 |
| Cs81 | 3.47 | 3.38 −0.03 0.77 | 0.30 | 0.00 |
| Cs78 | 3.53 | 0.07 3.04 1.79 | 0.02 | 0.00 |
| Cs79 | 3.55 | 1.28 −0.01 −3.31 | 0.05 | 0.00 |
| Cs84 | 3.57 | 0.06 −3.09 1.80 | 0.03 | 0.00 |
| Zn71 | 4.11 | 0.64 −0.05 4.06 | 0.30 | 0.00 |
| Cs88 | 4.13 | −1.76 2.99 −2.24 | 0.06 | 0.00 |
| Mg57 | 4.15 | 2.01 3.28 −1.56 | 0.31 | 0.00 |
| F39 | 4.98 | 0.89 −4.83 −0.80 | 0.31 | 0.00 |
| F11 | 4.99 | 1.55 3.20 −3.50 | 0.33 | 0.00 |

VASP's levels round the last filled one were these, in eV.

```
 spin component 1
 k-point     1 :       0.1880   -0.2300   -0.2080
  band No.  band energies     occupation
    336      -0.7487      1.00000
    337      -0.7276      1.00000
    338      -0.7078      1.00000
    339       0.0321      1.00000
    340       0.0387      1.00000
    341       0.0422      1.00000
    342       4.7216      0.00000
    343       4.7338      0.00000
    344       4.7979      0.00000
    345       4.8069      0.00000
    346       5.5020      0.00000
    347       5.5078      0.00000
 spin component 2
 k-point     1 :       0.1880   -0.2300   -0.2080
  band No.  band energies     occupation
    336      -0.6684      1.00000
    337      -0.6104      1.00000
    338      -0.5868      1.00000
    339      -0.5511      1.00000
    340      -0.1323      1.00000
    341      -0.1130      1.00000
    342       4.6946      0.00000
    343       4.6993      0.00000
    344       4.7141      0.00000
    345       4.7174      0.00000
    346       4.7362      0.00000
    347       4.7961      0.00000
```

The mean potential at the atoms differs from the perfect cell's so that −0.137 eV is added to each, and the perfect cell's highest filled level, −0.727 eV, is taken away. The shares are from VASP's projections on the atoms.

| Spin | Band | Level (eV) | Filling | Atoms spanned | Largest shares |
|---|---|---|---|---|---|
| up | 339 | 0.62 | 1.00 | 1.8 | Ni62 73%, F8 10%, F7 9% |
| up | 340 | 0.63 | 1.00 | 1.7 | Ni62 75%, F18 10%, F7 9% |
| up | 341 | 0.63 | 1.00 | 1.7 | Ni62 76%, F8 9%, F18 9% |
| up | 342 | 5.31 | 0.00 | 2.4 | Ni66 50%, Ni64 41% |
| up | 343 | 5.32 | 0.00 | 2.4 | Ni64 49%, Ni66 41% |
| up | 344 | 5.39 | 0.00 | 1.6 | Ni66 77%, Ni64 12%, F51 3% |
| up | 345 | 5.40 | 0.00 | 1.6 | Ni64 77%, Ni66 12% |
| down | 340 | 0.46 | 1.00 | 3.5 | Ni62 45%, F7 17%, F8 16% |
| down | 341 | 0.48 | 1.00 | 3.6 | Ni62 45%, F18 23%, F42 13% |
| down | 342 | 5.28 | 0.00 | 2.4 | Ni65 49%, Ni63 41% |
| down | 343 | 5.29 | 0.00 | 2.7 | Ni63 48%, Ni65 38%, Ni61 4% |
| down | 344 | 5.30 | 0.00 | 2.5 | Ni63 54%, Ni61 33%, Ni65 3% |
| down | 345 | 5.31 | 0.00 | 2.4 | Ni61 56%, Ni63 34% |
| down | 346 | 5.33 | 0.00 | 1.3 | Ni61 86%, F27 3%, Ni63 3% |
| down | 347 | 5.39 | 0.00 | 1.3 | Ni65 89%, F50 3%, F49 3% |

VASP's potentials at the atoms were these, in eV.

```
       1 -81.8763       2 -82.1376       3 -81.9277       4 -81.1915       5 -81.8100
       6 -81.8381       7 -80.5962       8 -80.6020       9 -81.6379      10 -82.0312
      11 -81.6786      12 -82.0229      13 -81.8112      14 -81.6400      15 -81.2263
      16 -81.7931      17 -81.5861      18 -80.5584      19 -80.7758      20 -81.2809
      21 -80.8266      22 -81.5884      23 -81.8378      24 -81.5862      25 -81.7448
      26 -81.7686      27 -81.6103      28 -81.6301      29 -81.5698      30 -81.6681
      31 -81.8203      32 -81.7067      33 -81.5637      34 -81.8836      35 -81.6414
      36 -81.9356      37 -81.9076      38 -82.1413      39 -81.8536      40 -81.8034
      41 -82.1857      42 -81.1692      43 -81.9202      44 -81.7457      45 -81.7791
      46 -82.0410      47 -81.7445      48 -82.0160      49 -81.5912      50 -81.6492
      51 -81.5269      52 -81.5828      53 -81.7974      54 -81.7528      55 -41.0643
      56 -41.2732      57 -40.9707      58 -41.3867      59 -40.9190      60 -41.4076
      61 -95.5018      62 -94.6980      63 -95.5280      64 -95.4710      65 -95.4851
      66 -95.4718      67 -41.7800      68 -41.7243      69 -41.8217      70 -41.7305
      71 -41.4603      72 -52.7529      73 -53.4511      74 -53.7154      75 -53.3453
      76 -53.0862      77 -53.2777      78 -53.7615      79 -53.7007      80 -53.2090
      81 -54.0706      82 -53.6425      83 -53.5665      84 -53.6279      85 -53.4424
      86 -53.7389      87 -53.2935      88 -53.0592      89 -53.5132      90 -53.5776
```

The point-charge model gives +0.302 eV for the images. Beyond 5.94 Å the 40 far atoms' potentials differ from the model's by −0.096 V, with a scatter of 0.099 V. So E_corr = 0.302 − (−1)(−0.096) = +0.206 eV.

E_defect − E_perfect = −1021.3446 − (−1008.4808) = −12.864 eV.

With the second sampling of k the same atoms gave this.

```
   1 F= -.10212789E+04 E0= -.10212789E+04  d E =-.102710E-11  mag=    -0.0000
```

There the difference is −1021.2789 − (−1008.4069) = −12.872 eV. The error bar is √(0.008² + 0.099² + 0.002²), which is rounded to 0.10 eV.

Against the pure elements, with E_F = 0, E_f = −12.864 + (0.206) − (−24.564) + (−8.562) + (−1)(−0.714) = 4.06 ± 0.10 eV. It becomes 4.06 − (−5.05) + (−5.66) = 3.44 eV when F-rich and 4.06 − (−1.96) + (0.00) = 6.02 eV when F-poor.

##### Its transition levels

Its lowest states cross where E_F = (4.06 − (3.10))/1 = 0.96 eV, from 0 to −1.

#### The Cs-on-Ni antisite, on site Ni1

##### Charge 0

VASP printed this energy after each step of the relaxation, in eV, and then these last iterations.

```
   1 F= -.10171933E+04 E0= -.10171851E+04  d E =-.163662E-01  mag=    -2.1883
   1 F= -.10161640E+04 E0= -.10161584E+04  d E =-.101616E+04  mag=    -2.0747
   2 F= -.10144559E+04 E0= -.10144559E+04  d E =-.101446E+04  mag=    -1.0000
   3 F= -.10177401E+04 E0= -.10177401E+04  d E =-.101774E+04  mag=    -1.0000
   4 F= -.10178880E+04 E0= -.10178880E+04  d E =-.101789E+04  mag=    -1.0000
   5 F= -.10179334E+04 E0= -.10179334E+04  d E =-.101793E+04  mag=    -1.0000
   6 F= -.10179494E+04 E0= -.10179494E+04  d E =-.101795E+04  mag=    -1.0000
   7 F= -.10179539E+04 E0= -.10179539E+04  d E =-.101795E+04  mag=    -1.0000
   8 F= -.10179559E+04 E0= -.10179559E+04  d E =-.101796E+04  mag=    -1.0000
   9 F= -.10172863E+04 E0= -.10172863E+04  d E =-.101729E+04  mag=    -1.0000
  10 F= -.10179513E+04 E0= -.10179513E+04  d E =-.101795E+04  mag=    -1.0000
  11 F= -.10179473E+04 E0= -.10179473E+04  d E =-.101795E+04  mag=    -1.0000
  12 F= -.10179508E+04 E0= -.10179508E+04  d E =-.101795E+04  mag=    -1.0000
  13 F= -.10171460E+04 E0= -.10171460E+04  d E =-.101715E+04  mag=    -1.0000
  14 F= -.10178758E+04 E0= -.10178758E+04  d E =-.101788E+04  mag=    -1.0000
   1 F= -.10179536E+04 E0= -.10179536E+04  d E =-.137256E-09  mag=    -1.0000

       N       E                     dE             d eps       ncg     rms          rms(c)
DAV:   1    -0.101795344716E+04   -0.10180E+04   -0.27745E-03   885   0.331E-01    0.104E-01
DAV:   2    -0.101795352874E+04   -0.81577E-04   -0.98762E-04   810   0.842E-02    0.958E-02
DAV:   3    -0.101795355013E+04   -0.21393E-04   -0.16810E-04   810   0.303E-02
   1 F= -.10179536E+04 E0= -.10179536E+04  d E =-.137256E-09  mag=    -1.0000

  free  energy   TOTEN  =     -1017.95355013 eV
  energy  without entropy=    -1017.95355013  energy(sigma->0) =    -1017.95355013
```

It has 1 hole more than the nominal charges would give. It started from PET-MAD's structure, with the bonds round one or two ions bent to hold the extra charge, slightly shaken. In 16 steps F fell by 0.76 eV, E0 ended at −1017.9535 eV, and the largest force ended at 0.093 eV/Å. The cell's moment is −1.00 μB, against 0.00 without the defect. The relaxation and the second sampling of k took 43 min of wall time on 60 CPU cores.

Its atoms are F 1 to 54, Mg 55 to 60, Ni 61 to 65, Zn 66 to 71 and Cs 72 to 90. These are the relaxed atoms nearest to the defect, and any others that moved far, with the moments that VASP found in their spheres.

| Atom | From the defect (Å) | Offset x, y, z (Å) | Moved (Å) | Moment (μB) |
|---|---|---|---|---|
| Cs72 (the defect's) | 0.00 | 0.00 0.00 0.00 | 0.15 | 0.22 |
| F17 | 2.47 | 2.26 −0.03 −1.01 | 0.65 | 0.12 |
| F13 | 2.49 | −1.67 −1.43 −1.16 | 0.63 | 0.12 |
| F16 | 2.49 | −1.65 1.48 −1.13 | 0.61 | 0.12 |
| F27 | 2.51 | 1.57 −1.41 1.36 | 0.53 | 0.10 |
| F14 | 2.52 | 1.59 1.40 1.37 | 0.54 | 0.10 |
| F5 | 2.55 | −2.16 0.01 1.36 | 0.52 | 0.08 |
| Zn67 | 3.04 | −2.99 0.03 −0.53 | 0.32 | 0.00 |
| Mg56 | 3.05 | 2.92 −0.01 0.88 | 0.35 | 0.00 |
| Cs87 | 3.61 | −0.29 −0.01 −3.60 | 0.12 | 0.00 |
| Cs74 | 3.63 | 1.44 3.06 −1.33 | 0.07 | 0.00 |
| Cs80 | 3.64 | 1.45 −3.05 −1.36 | 0.08 | 0.00 |
| Cs83 | 3.70 | −1.46 −3.00 1.59 | 0.07 | 0.00 |
| Cs77 | 3.74 | −1.47 3.03 1.61 | 0.08 | 0.00 |

These pairs are much closer than any of their kind in the perfect crystal: Cs–Zn at 3.04 Å and Mg–Cs at 3.05 Å.

VASP's levels round the last filled one were these, in eV.

```
 spin component 1
 k-point     1 :       0.1880   -0.2300   -0.2080
  band No.  band energies     occupation
    336      -0.6962      1.00000
    337      -0.6901      1.00000
    338      -0.6757      1.00000
    339      -0.6652      1.00000
    340      -0.6454      1.00000
    341      -0.6267      1.00000
    342       4.8099      0.00000
    343       4.8164      0.00000
    344       4.8329      0.00000
    345       4.8399      0.00000
    346       4.8716      0.00000
    347       4.8761      0.00000
 spin component 2
 k-point     1 :       0.1880   -0.2300   -0.2080
  band No.  band energies     occupation
    337      -0.6984      1.00000
    338      -0.6801      1.00000
    339      -0.6091      1.00000
    340      -0.5992      1.00000
    341      -0.5885      1.00000
    342      -0.5650      1.00000
    343      -0.3942      0.00000
    344       4.9351      0.00000
    345       4.9432      0.00000
    346       4.9785      0.00000
    347       4.9904      0.00000
    348       5.4686      0.00000
```

The mean potential at the atoms differs from the perfect cell's so that −0.074 eV is added to each, and the perfect cell's highest filled level, −0.727 eV, is taken away. The shares are from VASP's projections on the atoms.

| Spin | Band | Level (eV) | Filling | Atoms spanned | Largest shares |
|---|---|---|---|---|---|
| up | 341 | 0.03 | 1.00 | 5.6 | Ni64 35%, F53 14%, F41 13% |
| up | 342 | 5.46 | 0.00 | 1.8 | Ni61 72%, Ni63 17% |
| down | 342 | 0.09 | 1.00 | 3.1 | Ni64 50%, Ni62 27%, F41 4% |
| down | 343 | 0.26 | 0.00 | 7.8 | Cs72 25%, F17 12%, F16 11% |

E_defect − E_perfect = −1017.9535 − (−1008.4808) = −9.473 eV.

With the second sampling of k the same atoms gave this.

```
   1 F= -.10178755E+04 E0= -.10178755E+04  d E =-.262356E-07  mag=    -1.0000
```

There the difference is −1017.8755 − (−1008.4069) = −9.469 eV. The error bar is √(0.004² + 0.008²), which is rounded to 0.01 eV.

Against the pure elements, with E_F = 0, E_f = −9.473 − (−24.564) + (−10.116) = 4.98 ± 0.01 eV. It becomes 4.98 − (−5.05) + (−5.81) = 4.21 eV when F-rich and 4.98 − (−1.96) + (−0.04) = 6.89 eV when F-poor.

##### Charge −1

VASP printed this energy after each step of the relaxation, in eV, and then these last iterations.

```
   1 F= -.10015731E+04 E0= -.10015691E+04  d E =-.788929E-02  mag=    -2.3801
   1 F= -.10127227E+04 E0= -.10127227E+04  d E =-.101272E+04  mag=    -2.0000
   2 F= -.10164260E+04 E0= -.10164260E+04  d E =-.101643E+04  mag=    -2.0000
   3 F= -.10179676E+04 E0= -.10179676E+04  d E =-.101797E+04  mag=    -2.0000
   4 F= -.10182144E+04 E0= -.10182144E+04  d E =-.101821E+04  mag=    -2.0000
   5 F= -.10182713E+04 E0= -.10182713E+04  d E =-.101827E+04  mag=    -2.0000
   6 F= -.10182959E+04 E0= -.10182959E+04  d E =-.101830E+04  mag=    -2.0000
   7 F= -.10183084E+04 E0= -.10183084E+04  d E =-.101831E+04  mag=    -2.0000
   8 F= -.10183139E+04 E0= -.10183139E+04  d E =-.101831E+04  mag=    -2.0000
   9 F= -.10183119E+04 E0= -.10183119E+04  d E =-.101831E+04  mag=    -2.0000
  10 F= -.10183153E+04 E0= -.10183153E+04  d E =-.101832E+04  mag=    -2.0000
  11 F= -.10180108E+04 E0= -.10180108E+04  d E =-.101801E+04  mag=    -2.0000
  12 F= -.10183103E+04 E0= -.10183103E+04  d E =-.101831E+04  mag=    -2.0000
  13 F= -.10183119E+04 E0= -.10183119E+04  d E =-.101831E+04  mag=    -2.0000
  14 F= -.10182895E+04 E0= -.10182895E+04  d E =-.101829E+04  mag=    -2.0000
  15 F= -.10183150E+04 E0= -.10183150E+04  d E =-.101831E+04  mag=    -2.0000
   1 F= -.10183142E+04 E0= -.10183142E+04  d E =-.151585E-40  mag=    -2.0000

       N       E                     dE             d eps       ncg     rms          rms(c)
DAV:   1    -0.101831418087E+04   -0.10183E+04   -0.10170E-04   810   0.469E-02    0.182E-02
DAV:   2    -0.101831418580E+04   -0.49307E-05   -0.37778E-05   810   0.168E-02    0.150E-02
DAV:   3    -0.101831418703E+04   -0.12324E-05   -0.81918E-06   810   0.724E-03
   1 F= -.10183142E+04 E0= -.10183142E+04  d E =-.151585E-40  mag=    -2.0000

  free  energy   TOTEN  =     -1018.31418703 eV
  energy  without entropy=    -1018.31418703  energy(sigma->0) =    -1018.31418703
```

At this charge every ion could keep its nominal one. It started from the perfect crystal's positions, slightly shaken. In 17 steps F fell by 16.74 eV, E0 ended at −1018.3142 eV, and the largest force ended at 0.156 eV/Å. The cell's moment is −2.00 μB, against 0.00 without the defect. The relaxation and the second sampling of k took 44 min of wall time on 60 CPU cores.

Its atoms are F 1 to 54, Mg 55 to 60, Ni 61 to 65, Zn 66 to 71 and Cs 72 to 90. These are the relaxed atoms nearest to the defect, and any others that moved far, with the moments that VASP found in their spheres.

| Atom | From the defect (Å) | Offset x, y, z (Å) | Moved (Å) | Moment (μB) |
|---|---|---|---|---|
| Cs72 (the defect's) | 0.00 | 0.00 0.00 0.00 | 0.10 | 0.00 |
| F17 | 2.58 | 2.33 −0.02 −1.09 | 0.71 | 0.00 |
| F16 | 2.59 | −1.71 1.53 −1.21 | 0.70 | 0.00 |
| F13 | 2.59 | −1.71 −1.52 −1.22 | 0.70 | 0.00 |
| F14 | 2.60 | 1.66 1.45 1.38 | 0.63 | 0.00 |
| F27 | 2.60 | 1.65 −1.47 1.37 | 0.62 | 0.00 |
| F5 | 2.63 | −2.24 0.00 1.38 | 0.62 | 0.00 |
| Zn67 | 2.95 | −2.90 0.01 −0.56 | 0.24 | 0.00 |
| Mg56 | 3.01 | 2.89 −0.02 0.82 | 0.30 | 0.00 |
| Cs74 | 3.58 | 1.47 2.98 −1.33 | 0.12 | 0.00 |
| Cs87 | 3.59 | −0.31 −0.04 −3.58 | 0.12 | 0.00 |
| Cs80 | 3.61 | 1.46 −3.00 −1.37 | 0.10 | 0.00 |
| Cs83 | 3.64 | −1.46 −2.97 1.51 | 0.13 | 0.00 |
| Cs77 | 3.65 | −1.46 2.97 1.55 | 0.11 | 0.00 |
| F12 | 4.35 | 4.08 1.50 0.21 | 0.32 | 0.00 |
| F28 | 4.36 | 4.08 −1.53 0.22 | 0.33 | 0.00 |
| F29 | 4.41 | 3.46 −0.01 2.74 | 0.31 | 0.00 |

These pairs are much closer than any of their kind in the perfect crystal: Cs–Zn at 2.95 Å and Mg–Cs at 3.01 Å.

VASP's levels round the last filled one were these, in eV.

```
 spin component 1
 k-point     1 :       0.1880   -0.2300   -0.2080
  band No.  band energies     occupation
    336      -0.7040      1.00000
    337      -0.6988      1.00000
    338      -0.6889      1.00000
    339      -0.6744      1.00000
    340      -0.6334      1.00000
    341      -0.2750      1.00000
    342       4.7561      0.00000
    343       4.8073      0.00000
    344       4.8260      0.00000
    345       4.8487      0.00000
    346       4.8749      0.00000
    347       4.8979      0.00000
 spin component 2
 k-point     1 :       0.1880   -0.2300   -0.2080
  band No.  band energies     occupation
    338      -0.6904      1.00000
    339      -0.6703      1.00000
    340      -0.6521      1.00000
    341      -0.6438      1.00000
    342      -0.6173      1.00000
    343      -0.2595      1.00000
    344       4.8717      0.00000
    345       4.8839      0.00000
    346       4.9239      0.00000
    347       4.9349      0.00000
    348       5.4157      0.00000
    349       5.9285      0.00000
```

The mean potential at the atoms differs from the perfect cell's so that −0.100 eV is added to each, and the perfect cell's highest filled level, −0.727 eV, is taken away. The shares are from VASP's projections on the atoms.

| Spin | Band | Level (eV) | Filling | Atoms spanned | Largest shares |
|---|---|---|---|---|---|
| up | 341 | 0.35 | 1.00 | 7.5 | Cs72 22%, F17 14%, F16 13% |
| up | 342 | 5.38 | 0.00 | 1.2 | Ni61 89% |
| down | 343 | 0.37 | 1.00 | 8.1 | Cs72 21%, F17 13%, F16 12% |
| down | 344 | 5.50 | 0.00 | 1.4 | Ni64 85%, Ni62 5%, F50 3% |

VASP's potentials at the atoms were these, in eV.

```
       1 -82.1117       2 -82.2596       3 -82.0894       4 -81.6414       5 -80.6317
       6 -81.6004       7 -81.7645       8 -81.8104       9 -81.6021      10 -82.0409
      11 -81.9193      12 -81.6297      13 -80.6265      14 -80.4466      15 -81.6203
      16 -80.6153      17 -80.4470      18 -81.8859      19 -82.0390      20 -82.1601
      21 -82.0739      22 -81.7425      23 -81.7643      24 -81.6851      25 -81.7198
      26 -81.8329      27 -80.4186      28 -81.6506      29 -81.4476      30 -82.0401
      31 -81.7296      32 -81.6021      33 -81.7420      34 -81.7605      35 -81.6291
      36 -81.7403      37 -82.0220      38 -81.6988      39 -82.0205      40 -81.6817
      41 -81.7247      42 -81.7785      43 -81.8854      44 -81.9162      45 -81.6670
      46 -81.5504      47 -81.8958      48 -81.5316      49 -81.7675      50 -81.6687
      51 -81.6170      52 -81.7653      53 -81.6588      54 -81.7175      55 -41.6464
      56 -40.8285      57 -41.6286      58 -41.4360      59 -41.4769      60 -41.4211
      61 -95.4573      62 -95.3439      63 -95.3781      64 -95.3546      65 -95.4009
      66 -41.9549      67 -41.2715      68 -41.8033      69 -41.7719      70 -41.9562
      71 -41.7940      72 -52.8937      73 -53.2241      74 -53.8581      75 -53.6852
      76 -53.8074      77 -53.7954      78 -53.2254      79 -53.1512      80 -53.8950
      81 -53.7371      82 -53.6728      83 -53.7543      84 -53.1409      85 -53.1369
      86 -53.6922      87 -53.9145      88 -53.6279      89 -53.6187      90 -53.1691
```

The point-charge model gives +0.302 eV for the images. Beyond 5.94 Å the 41 far atoms' potentials differ from the model's by −0.056 V, with a scatter of 0.067 V. So E_corr = 0.302 − (−1)(−0.056) = +0.246 eV.

E_defect − E_perfect = −1018.3142 − (−1008.4808) = −9.833 eV.

With the second sampling of k the same atoms gave this.

```
   1 F= -.10182487E+04 E0= -.10182487E+04  d E =-.595031E-22  mag=    -2.0000
```

There the difference is −1018.2487 − (−1008.4069) = −9.842 eV. The error bar is √(0.008² + 0.067² + 0.004²), which is rounded to 0.07 eV.

Against the pure elements, with E_F = 0, E_f = −9.833 + (0.246) − (−24.564) + (−10.116) + (−1)(−0.714) = 5.57 ± 0.07 eV. It becomes 5.57 − (−5.05) + (−5.81) = 4.81 eV when F-rich and 5.57 − (−1.96) + (−0.04) = 7.49 eV when F-poor.

##### Its transition levels

Its lowest states cross where E_F = (5.57 − (4.98))/1 = 0.60 eV, from 0 to −1.

#### The Mg vacancy, on site Mg1

##### Charge 0

VASP printed this energy after each step of the relaxation, in eV, and then these last iterations.

```
   1 F= -.99203153E+03 E0= -.99202467E+03  d E =-.137310E-01  mag=    -0.6992
   1 F= -.99354564E+03 E0= -.99354046E+03  d E =-.993546E+03  mag=    -0.5660
   2 F= -.99307998E+03 E0= -.99307317E+03  d E =-.993080E+03  mag=    -0.7827
   3 F= -.99368486E+03 E0= -.99367863E+03  d E =-.993685E+03  mag=    -0.8442
   4 F= -.99325987E+03 E0= -.99325320E+03  d E =-.993260E+03  mag=    -0.9519
   5 F= -.99177637E+03 E0= -.99176941E+03  d E =-.991776E+03  mag=    -1.2070
   6 F= -.99333404E+03 E0= -.99332743E+03  d E =-.993334E+03  mag=    -1.0195
   7 F= -.99346062E+03 E0= -.99345388E+03  d E =-.993461E+03  mag=    -1.0971
   8 F= -.99225923E+03 E0= -.99225225E+03  d E =-.992259E+03  mag=    -1.3092
   9 F= -.99351504E+03 E0= -.99350823E+03  d E =-.993515E+03  mag=    -1.2094
  10 F= -.99359456E+03 E0= -.99358735E+03  d E =-.993595E+03  mag=    -1.2181
  11 F= -.99223361E+03 E0= -.99222526E+03  d E =-.992234E+03  mag=    -1.0316
  12 F= -.98978809E+03 E0= -.98978100E+03  d E =-.989788E+03  mag=    -1.3229
   1 F= -.99265979E+03 E0= -.99265227E+03  d E =-.150395E-01  mag=    -1.3251
   1 F= -.99369801E+03 E0= -.99369145E+03  d E =-.131139E-01  mag=    -0.8684

       N       E                     dE             d eps       ncg     rms          rms(c)
DAV:   1    -0.993704074626E+03   -0.99370E+03   -0.28106E-02  1050   0.227E-01    0.366E+00
DAV:   2    -0.993698379347E+03    0.56953E-02   -0.22259E-03   930   0.341E-01    0.206E+00
DAV:   3    -0.993698006854E+03    0.37249E-03   -0.23217E-03   855   0.212E-01
   1 F= -.99369801E+03 E0= -.99369145E+03  d E =-.131139E-01  mag=    -0.8684

  free  energy   TOTEN  =      -993.69800685 eV
  energy  without entropy=     -993.68489292  energy(sigma->0) =     -993.69144989
```

It has 2 holes more than the nominal charges would give. It started from PET-MAD's structure, with the bonds round one or two ions bent to hold the extra charge, slightly shaken. In 15 steps F fell by 1.67 eV, E0 ended at −993.6915 eV, and the largest force ended at 0.480 eV/Å. The relaxation hadn't ended, with about 0.07 eV still to gain, so the energy is an upper bound. The cell's moment is −1.11 μB, against 0.00 without the defect. The relaxation and the second sampling of k took 122 min of wall time on 60 CPU cores.

Its atoms are F 1 to 54, Mg 55 to 59, Ni 60 to 65, Zn 66 to 71 and Cs 72 to 89. These are the relaxed atoms nearest to the defect, and any others that moved far, with the moments that VASP found in their spheres.

| Atom | From the defect (Å) | Offset x, y, z (Å) | Moved (Å) | Moment (μB) |
|---|---|---|---|---|
| F42 | 2.25 | 1.81 1.30 −0.28 | 0.33 | −0.18 |
| F47 | 2.27 | −0.49 −0.01 −2.21 | 0.30 | 0.00 |
| F4 | 2.27 | 1.82 −1.34 −0.27 | 0.34 | −0.17 |
| F3 | 2.29 | −1.19 −1.77 0.82 | 0.34 | −0.02 |
| F37 | 2.29 | −1.20 1.77 0.80 | 0.33 | −0.01 |
| F15 | 2.39 | 1.24 −0.02 2.04 | 0.37 | −0.11 |
| Ni61 | 2.65 | 2.56 −0.01 0.69 | 0.07 | −2.25 |
| Cs81 | 3.23 | −3.16 0.00 −0.70 | 0.45 | 0.00 |
| Cs72 | 3.40 | −0.44 −2.87 −1.77 | 0.26 | 0.00 |
| Cs84 | 3.42 | −0.47 2.88 −1.79 | 0.23 | 0.00 |
| Cs89 | 3.47 | −1.58 −0.01 3.09 | 0.24 | 0.00 |
| Cs76 | 3.82 | 2.40 −0.02 −2.97 | 0.09 | 0.00 |
| Cs86 | 3.85 | 1.13 3.00 2.14 | 0.10 | 0.00 |
| Cs74 | 3.86 | 1.15 −3.03 2.11 | 0.08 | 0.00 |
| Ni62 | 5.84 | −3.74 0.01 −4.49 | 0.01 | 1.97 |

VASP's levels round the last filled one were these, in eV.

```
 spin component 1
 k-point     1 :       0.1880   -0.2300   -0.2080
  band No.  band energies     occupation
    335      -1.0913      1.00000
    336      -0.9537      1.00000
    337      -0.9313      1.00000
    338      -0.9085      1.00000
    339      -0.8856      1.00000
    340      -0.7606      0.93040
    341      -0.7402      0.51273
    342       0.6125      0.00000
    343       1.5370      0.00000
    344       2.5736      0.00000
    345       4.0760      0.00000
    346       4.1040      0.00000
 spin component 2
 k-point     1 :       0.1880   -0.2300   -0.2080
  band No.  band energies     occupation
    337      -0.9882      1.00000
    338      -0.8628      1.00000
    339      -0.8565      1.00000
    340      -0.8257      1.00000
    341      -0.8094      1.00000
    342      -0.7417      0.55687
    343       2.6065      0.00000
    344       3.0526      0.00000
    345       4.6588      0.00000
    346       4.6797      0.00000
    347       4.6951      0.00000
    348       4.7219      0.00000
```

The mean potential at the atoms differs from the perfect cell's so that +0.197 eV is added to each, and the perfect cell's highest filled level, −0.727 eV, is taken away. The shares are from VASP's projections on the atoms.

| Spin | Band | Level (eV) | Filling | Atoms spanned | Largest shares |
|---|---|---|---|---|---|
| up | 340 | 0.16 | 0.93 | 3.6 | Ni63 49%, Ni65 18%, F36 5% |
| up | 341 | 0.18 | 0.51 | 3.4 | Ni65 50%, Ni63 17%, F43 5% |
| up | 342 | 1.54 | 0.00 | 1.4 | Ni61 84%, F42 6%, F4 5% |
| up | 343 | 2.46 | 0.00 | 2.1 | Ni61 68%, F4 9%, F42 9% |
| up | 344 | 3.50 | 0.00 | 1.5 | Ni61 80%, F15 10%, F8 5% |
| up | 345 | 5.00 | 0.00 | 1.3 | Ni63 86%, F26 4%, F33 4% |
| up | 346 | 5.03 | 0.00 | 1.3 | Ni65 86%, F44 4%, F51 4% |
| down | 341 | 0.12 | 1.00 | 2 | Ni60 71%, F13 5%, F14 4% |
| down | 342 | 0.18 | 0.56 | 1.6 | Ni62 79%, F34 5%, F45 5% |
| down | 343 | 3.53 | 0.00 | 1.5 | Ni62 81%, F32 5%, F31 5% |
| down | 344 | 3.98 | 0.00 | 1.4 | Ni62 84%, F23 5%, F35 5% |

Some of these orbitals are only partly filled, so a further distortion or another spin state could lower the energy.

E_defect − E_perfect = −993.6915 − (−1008.4808) = 14.789 eV.

With the second sampling of k the same atoms gave this.

```
   1 F= -.99363342E+03 E0= -.99362622E+03  d E =-.143972E-01  mag=    -0.8732
```

There the difference is −993.6262 − (−1008.4069) = 14.781 eV. The error bar is √(0.009² + 0.071²), which is rounded to 0.07 eV.

Against the pure elements, with E_F = 0, E_f = 14.789 + (−4.028) = 10.76 ± 0.07 eV. It becomes 10.76 + (−9.39) = 1.38 eV when F-rich and 10.76 + (−3.62) = 7.14 eV when F-poor.

##### Charge −1

VASP printed this energy after each step of the relaxation, in eV, and then these last iterations.

```
   1 F= -.99236157E+03 E0= -.99236157E+03  d E =-.934047E-20  mag=    -1.0000
   1 F= -.99399876E+03 E0= -.99399876E+03  d E =-.993999E+03  mag=    -1.0045
   2 F= -.99457300E+03 E0= -.99457300E+03  d E =-.994573E+03  mag=    -1.0007
   3 F= -.99460523E+03 E0= -.99460523E+03  d E =-.994605E+03  mag=    -1.0013
   4 F= -.99462194E+03 E0= -.99462194E+03  d E =-.994622E+03  mag=    -1.0010
   5 F= -.99462557E+03 E0= -.99462557E+03  d E =-.994626E+03  mag=    -0.9978
   6 F= -.99462667E+03 E0= -.99462667E+03  d E =-.994627E+03  mag=    -1.0000
   7 F= -.99462719E+03 E0= -.99462719E+03  d E =-.994627E+03  mag=    -1.0001
   1 F= -.99462890E+03 E0= -.99462890E+03  d E =-.673760E-40  mag=    -1.0000

       N       E                     dE             d eps       ncg     rms          rms(c)
...
DAV:   6    -0.994631323820E+03    0.38362E-03   -0.15766E-03  1500   0.111E-01    0.245E-01
DAV:   7    -0.994629819648E+03    0.15042E-02   -0.36617E-03  2025   0.333E-01    0.108E-01
DAV:   8    -0.994629484495E+03    0.33515E-03   -0.18899E-03  1905   0.184E-01    0.102E-01
DAV:   9    -0.994628870415E+03    0.61408E-03   -0.79130E-04  1260   0.234E-01    0.620E-02
DAV:  10    -0.994628799146E+03    0.71268E-04   -0.22232E-03  1860   0.271E-01    0.710E-02
DAV:  11    -0.994628901377E+03   -0.10223E-03   -0.11482E-03  1365   0.940E-02
   1 F= -.99462890E+03 E0= -.99462890E+03  d E =-.673760E-40  mag=    -1.0000

  free  energy   TOTEN  =      -994.62890138 eV
  energy  without entropy=     -994.62890138  energy(sigma->0) =     -994.62890138
```

It has 1 hole more than the nominal charges would give. It started from the perfect crystal's positions, with the bonds round one or two ions bent to hold the extra charge, slightly shaken. In 9 steps F fell by 2.27 eV, E0 ended at −994.6289 eV, and the largest force ended at 0.032 eV/Å. The cell's moment is −1.00 μB, against 0.00 without the defect. The relaxation and the second sampling of k took 9 min of wall time on 60 CPU cores.

Its atoms are F 1 to 54, Mg 55 to 59, Ni 60 to 65, Zn 66 to 71 and Cs 72 to 89. These are the relaxed atoms nearest to the defect, and any others that moved far, with the moments that VASP found in their spheres.

| Atom | From the defect (Å) | Offset x, y, z (Å) | Moved (Å) | Moment (μB) |
|---|---|---|---|---|
| F4 | 2.27 | 1.79 −1.36 −0.35 | 0.31 | −0.14 |
| F42 | 2.27 | 1.79 1.36 −0.34 | 0.32 | −0.17 |
| F37 | 2.28 | −1.16 1.79 0.81 | 0.35 | 0.00 |
| F47 | 2.29 | −0.45 0.01 −2.24 | 0.34 | 0.00 |
| F3 | 2.32 | −1.19 −1.81 0.83 | 0.37 | 0.00 |
| F15 | 2.32 | 1.27 −0.02 1.94 | 0.35 | −0.14 |
| Ni61 | 2.63 | 2.56 0.01 0.62 | 0.05 | −2.25 |
| Cs81 | 3.24 | −3.16 −0.01 −0.73 | 0.45 | 0.00 |
| Cs72 | 3.41 | −0.49 −2.86 −1.79 | 0.24 | 0.00 |
| Cs84 | 3.43 | −0.49 2.88 −1.80 | 0.23 | 0.00 |
| Cs89 | 3.49 | −1.66 0.00 3.07 | 0.20 | 0.00 |
| Cs76 | 3.84 | 2.39 0.00 −3.01 | 0.08 | 0.00 |
| Cs74 | 3.86 | 1.14 −3.03 2.10 | 0.08 | 0.00 |
| Cs86 | 3.87 | 1.15 3.03 2.12 | 0.06 | 0.00 |

VASP's levels round the last filled one were these, in eV.

```
 spin component 1
 k-point     1 :       0.1880   -0.2300   -0.2080
  band No.  band energies     occupation
    336      -0.9616      1.00000
    337      -0.8709      1.00000
    338      -0.8576      1.00000
    339      -0.8461      1.00000
    340      -0.7489      1.00000
    341      -0.7292      1.00000
    342       0.3456      0.00000
    343       1.6006      0.00000
    344       2.0088      0.00000
    345       4.6625      0.00000
    346       4.6725      0.00000
    347       4.7206      0.00000
 spin component 2
 k-point     1 :       0.1880   -0.2300   -0.2080
  band No.  band energies     occupation
    337      -0.9197      1.00000
    338      -0.8755      1.00000
    339      -0.8681      1.00000
    340      -0.8555      1.00000
    341      -0.8518      1.00000
    342      -0.8038      1.00000
    343       4.5901      0.00000
    344       4.5944      0.00000
    345       4.6061      0.00000
    346       4.6155      0.00000
    347       4.6715      0.00000
    348       4.7256      0.00000
```

The mean potential at the atoms differs from the perfect cell's so that +0.126 eV is added to each, and the perfect cell's highest filled level, −0.727 eV, is taken away. The shares are from VASP's projections on the atoms.

| Spin | Band | Level (eV) | Filling | Atoms spanned | Largest shares |
|---|---|---|---|---|---|
| up | 340 | 0.10 | 1.00 | 6.1 | Ni63 29%, Ni65 26%, Zn68 7% |
| up | 341 | 0.12 | 1.00 | 6.2 | Ni65 30%, Ni63 23%, Zn70 6% |
| up | 342 | 1.20 | 0.00 | 1.4 | Ni61 84%, F42 6%, F15 3% |
| up | 343 | 2.45 | 0.00 | 1.8 | Ni61 73%, F42 10%, F18 7% |
| up | 344 | 2.86 | 0.00 | 1.7 | Ni61 75%, F15 7%, F4 7% |
| down | 342 | 0.05 | 1.00 | 2.1 | Ni62 69%, F45 4%, F34 4% |
| down | 343 | 5.44 | 0.00 | 1.4 | Ni64 84%, Ni60 6%, F50 3% |

VASP's potentials at the atoms were these, in eV.

```
       1 -82.0113       2 -82.1667       3 -81.0079       4 -81.7481       5 -81.9559
       6 -81.7751       7 -82.3158       8 -82.3592       9 -81.7894      10 -82.1095
      11 -81.9588      12 -82.1123      13 -81.9032      14 -81.7920      15 -81.7201
      16 -81.8613      17 -81.7853      18 -82.3705      19 -82.3111      20 -82.4119
      21 -82.2887      22 -81.7220      23 -81.8690      24 -81.7263      25 -82.0246
      26 -81.7540      27 -81.7991      28 -82.1736      29 -82.0131      30 -82.1563
      31 -81.8448      32 -81.6903      33 -81.7443      34 -81.8626      35 -81.7925
      36 -81.7222      37 -80.9952      38 -82.1203      39 -81.9814      40 -81.7809
      41 -81.9823      42 -82.0858      43 -81.6895      44 -81.7669      45 -81.6799
      46 -82.0211      47 -80.4999      48 -82.0381      49 -81.9463      50 -81.7623
      51 -81.7742      52 -81.9898      53 -81.7182      54 -82.0525      55 -41.6668
      56 -41.6285      57 -41.1726      58 -41.6243      59 -41.6284      60 -95.6206
      61 -98.6817      62 -95.5353      63 -95.5381      64 -95.6362      65 -95.5304
      66 -42.1879      67 -41.8265      68 -41.5986      69 -41.9163      70 -41.6195
      71 -42.0119      72 -53.5290      73 -53.7623      74 -53.5794      75 -53.6426
      76 -53.6427      77 -53.8031      78 -53.7702      79 -53.7003      80 -53.7742
      81 -53.6666      82 -53.7084      83 -53.7658      84 -53.5371      85 -53.7063
      86 -53.6426      87 -53.6619      88 -53.7251      89 -53.5516
```

The point-charge model gives +0.302 eV for the images. Beyond 5.94 Å the 44 far atoms' potentials differ from the model's by +0.059 V, with a scatter of 0.077 V. So E_corr = 0.302 − (−1)(0.059) = +0.361 eV.

E_defect − E_perfect = −994.6289 − (−1008.4808) = 13.852 eV.

With the second sampling of k the same atoms gave this.

```
   1 F= -.99457817E+03 E0= -.99457817E+03  d E =-.559747E-22  mag=    -1.0008
```

There the difference is −994.5782 − (−1008.4069) = 13.829 eV. The error bar is √(0.023² + 0.077² + 0.001²), which is rounded to 0.08 eV.

Against the pure elements, with E_F = 0, E_f = 13.852 + (0.361) + (−4.028) + (−1)(−0.714) = 10.90 ± 0.08 eV. It becomes 10.90 + (−9.39) = 1.51 eV when F-rich and 10.90 + (−3.62) = 7.27 eV when F-poor.

##### Charge −2

VASP printed this energy after each step of the relaxation, in eV, and then these last iterations.

```
   1 F= -.99174520E+03 E0= -.99174520E+03  d E =-.595439E-29  mag=     0.0000
   1 F= -.99386467E+03 E0= -.99386467E+03  d E =-.993865E+03  mag=     0.0000
   2 F= -.99451861E+03 E0= -.99451861E+03  d E =-.994519E+03  mag=    -0.0000
   3 F= -.99456655E+03 E0= -.99456655E+03  d E =-.994567E+03  mag=    -0.0000
   4 F= -.99458418E+03 E0= -.99458418E+03  d E =-.994584E+03  mag=    -0.0000
   5 F= -.99459043E+03 E0= -.99459043E+03  d E =-.994590E+03  mag=    -0.0000
   6 F= -.99459279E+03 E0= -.99459279E+03  d E =-.994593E+03  mag=    -0.0000
   7 F= -.99459301E+03 E0= -.99459301E+03  d E =-.994593E+03  mag=    -0.0000
   1 F= -.99459489E+03 E0= -.99459489E+03  d E =-.603905E-21  mag=    -0.0000
   1 F= -.99410693E+03 E0= -.99410693E+03  d E =-.166350E-22  mag=     0.0000
   1 F= -.99459188E+03 E0= -.99459188E+03  d E =-.430163E-13  mag=    -0.0000

       N       E                     dE             d eps       ncg     rms          rms(c)
...
DAV:  16    -0.994597134743E+03    0.99767E-03   -0.47623E-02  2100   0.964E-01    0.594E-01
DAV:  17    -0.994594512639E+03    0.26221E-02   -0.13951E-02  2070   0.559E-01    0.447E-01
DAV:  18    -0.994592882370E+03    0.16303E-02   -0.72377E-03  2115   0.453E-01    0.300E-01
DAV:  19    -0.994591520397E+03    0.13620E-02   -0.71964E-03  2040   0.368E-01    0.123E-01
DAV:  20    -0.994592026811E+03   -0.50641E-03   -0.61694E-03  1935   0.254E-01    0.144E-01
DAV:  21    -0.994591882841E+03    0.14397E-03   -0.44314E-04  1035   0.129E-01
   1 F= -.99459188E+03 E0= -.99459188E+03  d E =-.430163E-13  mag=    -0.0000

  free  energy   TOTEN  =      -994.59188284 eV
  energy  without entropy=     -994.59188284  energy(sigma->0) =     -994.59188284
```

At this charge every ion could keep its nominal one. It started from the perfect crystal's positions, slightly shaken. In 11 steps F fell by 2.85 eV, E0 ended at −994.5919 eV, and the largest force ended at 0.034 eV/Å. The cell's moment is 0.00 μB, against 0.00 without the defect. The relaxation and the second sampling of k took 18 min of wall time on 60 CPU cores.

Its atoms are F 1 to 54, Mg 55 to 59, Ni 60 to 65, Zn 66 to 71 and Cs 72 to 89. These are the relaxed atoms nearest to the defect, and any others that moved far, with the moments that VASP found in their spheres.

| Atom | From the defect (Å) | Offset x, y, z (Å) | Moved (Å) | Moment (μB) |
|---|---|---|---|---|
| F37 | 2.30 | −1.21 1.78 0.80 | 0.34 | 0.00 |
| F47 | 2.30 | −0.51 0.01 −2.25 | 0.33 | 0.00 |
| F4 | 2.32 | 1.76 −1.45 −0.41 | 0.31 | −0.04 |
| F42 | 2.32 | 1.76 1.46 −0.40 | 0.32 | −0.04 |
| F3 | 2.33 | −1.23 −1.80 0.82 | 0.37 | 0.00 |
| F15 | 2.37 | 1.19 −0.01 2.05 | 0.35 | −0.04 |
| Ni61 | 2.60 | 2.52 0.00 0.64 | 0.09 | −1.81 |
| Cs81 | 3.26 | −3.17 0.00 −0.74 | 0.43 | 0.00 |
| Cs72 | 3.39 | −0.45 −2.85 −1.78 | 0.27 | 0.00 |
| Cs84 | 3.39 | −0.45 2.86 −1.78 | 0.27 | 0.00 |
| Cs89 | 3.47 | −1.62 0.00 3.07 | 0.23 | 0.00 |
| Cs76 | 3.74 | 2.37 0.00 −2.89 | 0.16 | 0.00 |
| Cs74 | 3.78 | 1.17 −2.95 2.06 | 0.14 | 0.00 |
| Cs86 | 3.78 | 1.18 2.94 2.07 | 0.13 | 0.00 |

VASP's levels round the last filled one were these, in eV.

```
 spin component 1
 k-point     1 :       0.1880   -0.2300   -0.2080
  band No.  band energies     occupation
    337      -0.9261      1.00000
    338      -0.8270      1.00000
    339      -0.8063      1.00000
    340       0.0739      1.00000
    341       0.0751      1.00000
    342       0.0954      1.00000
    343       4.5675      0.00000
    344       4.5916      0.00000
    345       4.6397      0.00000
    346       4.6694      0.00000
    347       5.3306      0.00000
    348       5.4172      0.00000
 spin component 2
 k-point     1 :       0.1880   -0.2300   -0.2080
  band No.  band energies     occupation
    337      -0.9096      1.00000
    338      -0.5537      1.00000
    339      -0.5500      1.00000
    340      -0.5270      1.00000
    341      -0.1813      1.00000
    342      -0.1633      1.00000
    343       4.5044      0.00000
    344       4.5052      0.00000
    345       4.5278      0.00000
    346       4.5393      0.00000
    347       4.5482      0.00000
    348       4.6195      0.00000
```

The mean potential at the atoms differs from the perfect cell's so that +0.068 eV is added to each, and the perfect cell's highest filled level, −0.727 eV, is taken away. The shares are from VASP's projections on the atoms.

| Spin | Band | Level (eV) | Filling | Atoms spanned | Largest shares |
|---|---|---|---|---|---|
| up | 340 | 0.87 | 1.00 | 1.8 | Ni61 73%, F4 10%, F15 9% |
| up | 341 | 0.87 | 1.00 | 1.8 | Ni61 72%, F15 9%, F42 9% |
| up | 342 | 0.89 | 1.00 | 1.8 | Ni61 73%, F42 10%, F4 8% |
| up | 343 | 5.36 | 0.00 | 1.3 | Ni63 87%, Ni65 4%, F22 3% |
| up | 344 | 5.39 | 0.00 | 1.3 | Ni65 87%, Ni63 4%, F24 3% |
| down | 338 | 0.24 | 1.00 | 3.1 | Ni61 52%, F42 16%, F15 13% |
| down | 339 | 0.24 | 1.00 | 3.1 | Ni61 52%, F4 17%, F15 17% |
| down | 340 | 0.27 | 1.00 | 3.1 | Ni61 51%, F42 19%, F4 11% |
| down | 341 | 0.61 | 1.00 | 3.6 | Ni61 44%, F15 25%, F4 12% |
| down | 342 | 0.63 | 1.00 | 3.6 | Ni61 44%, F42 23%, F4 15% |
| down | 343 | 5.30 | 0.00 | 1.3 | Ni64 88% |
| down | 344 | 5.30 | 0.00 | 1.3 | Ni64 87%, Ni60 3% |
| down | 345 | 5.32 | 0.00 | 1.3 | Ni60 86%, Ni62 3%, F17 3% |
| down | 346 | 5.33 | 0.00 | 1.4 | Ni60 85%, Ni64 3% |
| down | 347 | 5.34 | 0.00 | 1.4 | Ni62 85%, Ni60 5%, F23 3% |

VASP's potentials at the atoms were these, in eV.

```
       1 -82.1014       2 -82.2738       3 -81.0982       4 -80.4650       5 -82.0330
       6 -81.8804       7 -81.5060       8 -81.5143       9 -81.8888      10 -82.2435
      11 -82.0803      12 -82.2675      13 -81.9841      14 -81.8805      15 -80.4641
      16 -81.9207      17 -81.8620      18 -81.4950      19 -82.1511      20 -82.2819
      21 -82.1623      22 -81.8471      23 -81.9912      24 -81.8445      25 -82.1346
      26 -81.8336      27 -81.8599      28 -82.2641      29 -82.1217      30 -82.2149
      31 -81.9592      32 -81.7736      33 -81.8368      34 -81.9823      35 -81.9024
      36 -81.7891      37 -81.0503      38 -82.2266      39 -82.0804      40 -81.8609
      41 -82.0772      42 -80.4461      43 -81.7640      44 -81.8398      45 -81.7783
      46 -82.1213      47 -80.5512      48 -82.1696      49 -82.0192      50 -81.8644
      51 -81.8619      52 -82.0735      53 -81.8279      54 -82.1473      55 -41.7663
      56 -41.7227      57 -41.2850      58 -41.6953      59 -41.7677      60 -95.6984
      61 -94.7249      62 -95.6549      63 -95.6322      64 -95.7284      65 -95.6102
      66 -41.7563      67 -41.9482      68 -41.7128      69 -42.0638      70 -41.7432
      71 -42.0839      72 -53.5487      73 -53.8935      74 -53.5193      75 -53.5633
      76 -53.5340      77 -53.8499      78 -53.8426      79 -53.6136      80 -53.8854
      81 -53.8078      82 -53.8563      83 -53.7944      84 -53.5160      85 -53.8668
      86 -53.5305      87 -53.5668      88 -53.8795      89 -53.5653
```

The point-charge model gives +1.207 eV for the images. Beyond 5.94 Å the 44 far atoms' potentials differ from the model's by +0.040 V, with a scatter of 0.068 V. So E_corr = 1.207 − (−2)(0.040) = +1.287 eV.

E_defect − E_perfect = −994.5919 − (−1008.4808) = 13.889 eV.

With the second sampling of k the same atoms gave this.

```
   1 F= -.99451959E+03 E0= -.99451959E+03  d E =-.582793E-12  mag=     0.0000
```

There the difference is −994.5196 − (−1008.4069) = 13.887 eV. The error bar is √(0.002² + 0.136² + 0.004²), which is rounded to 0.14 eV.

Against the pure elements, with E_F = 0, E_f = 13.889 + (1.287) + (−4.028) + (−2)(−0.714) = 12.58 ± 0.14 eV. It becomes 12.58 + (−9.39) = 3.19 eV when F-rich and 12.58 + (−3.62) = 8.95 eV when F-poor.

##### Its transition levels

Its lowest states cross where E_F = (10.90 − (10.76))/1 = 0.14 eV, from 0 to −1 and E_F = (12.58 − (10.90))/1 = 1.68 eV, from −1 to −2. This leaves out charge +1, for which no run reached a usable energy, and which could add a level or replace one.

#### The Mg interstitial, from void 8

##### Charge +2

VASP printed this energy after each step of the relaxation, in eV, and then these last iterations.

```
   1 F= -.10157071E+04 E0= -.10157071E+04  d E =-.489795E-33  mag=    -0.0000
   1 F= -.10172459E+04 E0= -.10172459E+04  d E =-.101725E+04  mag=    -0.0000
   2 F= -.10173622E+04 E0= -.10173622E+04  d E =-.101736E+04  mag=    -0.0000
   3 F= -.10178133E+04 E0= -.10178133E+04  d E =-.101781E+04  mag=    -0.0000
   4 F= -.10178781E+04 E0= -.10178781E+04  d E =-.101788E+04  mag=    -0.0000
   5 F= -.10179157E+04 E0= -.10179157E+04  d E =-.101792E+04  mag=     0.0000
   6 F= -.10179337E+04 E0= -.10179337E+04  d E =-.101793E+04  mag=     0.0000
   7 F= -.10179417E+04 E0= -.10179417E+04  d E =-.101794E+04  mag=     0.0000
   8 F= -.10179454E+04 E0= -.10179454E+04  d E =-.101795E+04  mag=    -0.0000
   9 F= -.10179460E+04 E0= -.10179460E+04  d E =-.101795E+04  mag=    -0.0000
  10 F= -.10179463E+04 E0= -.10179463E+04  d E =-.101795E+04  mag=    -0.0000
  11 F= -.10179466E+04 E0= -.10179466E+04  d E =-.101795E+04  mag=    -0.0000
  12 F= -.10179468E+04 E0= -.10179468E+04  d E =-.101795E+04  mag=    -0.0000
   1 F= -.10179474E+04 E0= -.10179474E+04  d E =-.993058E-30  mag=    -0.0000

       N       E                     dE             d eps       ncg     rms          rms(c)
DAV:   1    -0.101799599894E+04   -0.10180E+04   -0.21179E+00  1515   0.345E+00    0.106E+00
DAV:   2    -0.101798332331E+04    0.12676E-01   -0.14217E-01  1500   0.931E-01    0.859E-01
DAV:   3    -0.101796000814E+04    0.23315E-01   -0.18868E-02  1560   0.372E-01    0.549E-01
DAV:   4    -0.101794580893E+04    0.14199E-01   -0.64303E-02  1620   0.674E-01    0.102E-01
DAV:   5    -0.101794748791E+04   -0.16790E-02   -0.18430E-02  1500   0.278E-01    0.169E-01
DAV:   6    -0.101794739208E+04    0.95831E-04   -0.52610E-04  1065   0.626E-02
   1 F= -.10179474E+04 E0= -.10179474E+04  d E =-.993058E-30  mag=    -0.0000

  free  energy   TOTEN  =     -1017.94739208 eV
  energy  without entropy=    -1017.94739208  energy(sigma->0) =    -1017.94739208
```

At this charge every ion could keep its nominal one. It started from PET-MAD's structure, slightly shaken. In 14 steps F fell by 2.24 eV, E0 ended at −1017.9474 eV, and the largest force ended at 0.039 eV/Å. The cell's moment is 0.00 μB, against 0.00 without the defect. The relaxation and the second sampling of k took 12 min of wall time on 60 CPU cores.

Its atoms are F 1 to 54, Mg 55 to 61, Ni 62 to 67, Zn 68 to 73 and Cs 74 to 91. These are the relaxed atoms nearest to the defect, and any others that moved far, with the moments that VASP found in their spheres.

| Atom | From the defect (Å) | Offset x, y, z (Å) | Moved (Å) | Moment (μB) |
|---|---|---|---|---|
| Mg61 (the defect's) | 0.00 | 0.00 0.00 0.00 |  | 0.00 |
| F25 | 1.82 | −0.07 −1.54 −0.96 | 0.23 | −0.02 |
| F18 | 1.82 | −0.07 1.55 −0.96 | 0.25 | −0.02 |
| F35 | 1.83 | −0.61 0.01 1.72 | 0.18 | 0.02 |
| Cs85 | 2.83 | 2.76 0.03 0.62 | 0.66 | 0.00 |
| Cs76 | 2.99 | −2.90 0.01 −0.71 | 0.46 | 0.00 |
| F38 | 3.62 | 2.09 −2.91 0.46 | 0.13 | 0.00 |
| F46 | 3.62 | 1.50 −1.44 2.96 | 0.11 | 0.00 |
| F30 | 3.64 | 1.50 1.47 2.97 | 0.10 | 0.00 |
| F20 | 3.66 | 2.11 2.95 0.46 | 0.11 | 0.00 |
| F39 | 3.69 | 2.70 −1.44 −2.05 | 0.10 | 0.00 |
| Cs87 | 3.69 | −0.94 −3.17 1.63 | 0.17 | 0.00 |
| Cs81 | 3.69 | −0.94 3.18 1.62 | 0.15 | 0.00 |
| F19 | 3.70 | 2.71 1.47 −2.05 | 0.10 | 0.00 |

These pairs are much closer than any of their kind in the perfect crystal: Cs–Mg at 2.83 Å and Cs–Mg at 2.99 Å.

VASP's levels round the last filled one were these, in eV.

```
 spin component 1
 k-point     1 :       0.1880   -0.2300   -0.2080
  band No.  band energies     occupation
    337      -0.6108      1.00000
    338      -0.5791      1.00000
    339      -0.5668      1.00000
    340      -0.5284      1.00000
    341      -0.4668      1.00000
    342      -0.4645      1.00000
    343       4.5074      0.00000
    344       4.6250      0.00000
    345       4.8143      0.00000
    346       4.8306      0.00000
    347       5.0741      0.00000
    348       5.0947      0.00000
 spin component 2
 k-point     1 :       0.1880   -0.2300   -0.2080
  band No.  band energies     occupation
    337      -0.5705      1.00000
    338      -0.5486      1.00000
    339      -0.5126      1.00000
    340      -0.5015      1.00000
    341      -0.4702      1.00000
    342      -0.4617      1.00000
    343       4.5055      0.00000
    344       4.8272      0.00000
    345       5.0272      0.00000
    346       5.0412      0.00000
    347       5.0680      0.00000
    348       5.0912      0.00000
```

The mean potential at the atoms differs from the perfect cell's so that −0.078 eV is added to each, and the perfect cell's highest filled level, −0.727 eV, is taken away. The shares are from VASP's projections on the atoms.

| Spin | Band | Level (eV) | Filling | Atoms spanned | Largest shares |
|---|---|---|---|---|---|
| up | 340 | 0.12 | 1.00 | 4.2 | Ni66 42%, F50 17%, F49 14% |
| up | 341 | 0.18 | 1.00 | 1.6 | Ni67 79%, F40 5%, F43 5% |
| up | 342 | 0.18 | 1.00 | 1.6 | Ni67 79%, F54 5%, F24 4% |
| up | 343 | 5.16 | 0.00 | 2.7 | Ni63 48%, Ni65 37%, Mg61 3% |
| up | 344 | 5.27 | 0.00 | 2.4 | Ni65 51%, Ni63 41% |
| down | 339 | 0.14 | 1.00 | 1.9 | Ni62 72%, Ni66 8%, F17 4% |
| down | 340 | 0.15 | 1.00 | 1.7 | Ni62 77%, F27 5%, F16 4% |
| down | 341 | 0.18 | 1.00 | 1.8 | Ni66 74%, F9 5%, Ni62 5% |
| down | 342 | 0.19 | 1.00 | 1.8 | Ni66 75%, F50 5%, Ni62 4% |
| down | 343 | 5.15 | 0.00 | 1.3 | Ni64 89%, F23 4% |

VASP's potentials at the atoms were these, in eV.

```
       1 -81.8331       2 -81.9427       3 -81.8715       4 -81.5347       5 -81.5677
       6 -81.5213       7 -81.8303       8 -81.8498       9 -81.3048      10 -81.7316
      11 -81.5680      12 -81.7380      13 -81.5552      14 -81.3365      15 -81.5019
      16 -81.6983      17 -81.3405      18 -83.2610      19 -81.9526      20 -82.0586
      21 -81.9940      22 -81.4678      23 -81.6226      24 -81.3346      25 -83.2836
      26 -81.8562      27 -81.4105      28 -81.7468      29 -81.5807      30 -81.9301
      31 -81.6215      32 -81.6674      33 -81.4829      34 -81.6160      35 -83.4090
      36 -81.8382      37 -82.0086      38 -82.0813      39 -81.9567      40 -81.3410
      41 -81.5005      42 -81.4795      43 -81.5011      44 -81.5129      45 -81.6624
      46 -81.9373      47 -81.7962      48 -81.7498      49 -81.6654      50 -81.3515
      51 -81.6001      52 -81.5338      53 -81.3287      54 -81.5059      55 -41.3526
      56 -41.2155      57 -41.3194      58 -41.5907      59 -41.3346      60 -41.2075
      61 -43.7369      62 -95.1749      63 -95.5056      64 -95.5135      65 -95.4927
      66 -95.1371      67 -95.1373      68 -41.8611      69 -41.6441      70 -41.8882
      71 -41.6420      72 -41.6413      73 -41.6073      74 -53.2595      75 -53.2670
      76 -53.9843      77 -53.3998      78 -53.3498      79 -53.3190      80 -53.2251
      81 -53.4744      82 -53.4432      83 -53.4080      84 -53.3657      85 -54.1122
      86 -53.3236      87 -53.5146      88 -53.4398      89 -53.2927      90 -53.2420
      91 -53.3270
```

The point-charge model gives +1.207 eV for the images. Beyond 5.94 Å the 37 far atoms' potentials differ from the model's by −0.044 V, with a scatter of 0.036 V. So E_corr = 1.207 − (+2)(−0.044) = +1.295 eV.

E_defect − E_perfect = −1017.9474 − (−1008.4808) = −9.467 eV.

With the second sampling of k the same atoms gave this.

```
   1 F= -.10178786E+04 E0= -.10178786E+04  d E =-.762796E-25  mag=     0.0001
```

There the difference is −1017.8786 − (−1008.4069) = −9.472 eV. The error bar is √(0.005² + 0.073² + 0.001²), which is rounded to 0.07 eV.

Against the pure elements, with E_F = 0, E_f = −9.467 + (1.295) − (−4.028) + (+2)(−0.714) = −5.57 ± 0.07 eV. It becomes −5.57 − (−9.39) = 3.81 eV when F-rich and −5.57 − (−3.62) = −1.95 eV when F-poor.

##### Charge 0

VASP printed this energy after each step of the relaxation, in eV, and then these last iterations.

```
   1 F= -.10077654E+04 E0= -.10077622E+04  d E =-.642134E-02  mag=     0.2848
   1 F= -.10087554E+04 E0= -.10087552E+04  d E =-.100876E+04  mag=     0.1033
   1 F= -.10090881E+04 E0= -.10090868E+04  d E =-.243808E-02  mag=     0.0000
   1 F= -.10092068E+04 E0= -.10092058E+04  d E =-.185150E-02  mag=     0.0006
   1 F= -.10092398E+04 E0= -.10092392E+04  d E =-.121400E-02  mag=     0.0000
   1 F= -.10092586E+04 E0= -.10092581E+04  d E =-.968524E-03  mag=     0.0002
   1 F= -.10092716E+04 E0= -.10092712E+04  d E =-.770566E-03  mag=     0.0000
   1 F= -.10092749E+04 E0= -.10092745E+04  d E =-.763651E-03  mag=     0.0000

       N       E                     dE             d eps       ncg     rms          rms(c)
...
DAV:  11    -0.100927612892E+04    0.19816E-02   -0.44514E-02  1905   0.394E-01    0.219E+00
DAV:  12    -0.100927294997E+04    0.31790E-02   -0.16294E-02  1965   0.343E-01    0.532E-01
DAV:  13    -0.100927497411E+04   -0.20241E-02   -0.26148E-03  1680   0.195E-01    0.942E-01
DAV:  14    -0.100927447566E+04    0.49845E-03   -0.10484E-03  1155   0.848E-02    0.564E-01
DAV:  15    -0.100927485866E+04   -0.38300E-03   -0.25361E-04   855   0.104E-01    0.550E-01
DAV:  16    -0.100927488442E+04   -0.25758E-04   -0.46500E-04   885   0.633E-02
   1 F= -.10092749E+04 E0= -.10092745E+04  d E =-.763651E-03  mag=     0.0000

  free  energy   TOTEN  =     -1009.27488442 eV
  energy  without entropy=    -1009.27412077  energy(sigma->0) =    -1009.27450259
```

It has 2 electrons more than the nominal charges would give. It started from PET-MAD's structure, with the bonds round one or two ions bent to hold the extra charge, slightly shaken. In 8 steps F fell by 1.51 eV, E0 ended at −1009.2745 eV, and the largest force ended at 0.052 eV/Å. The cell's moment is 0.00 μB, against 0.00 without the defect. The relaxation and the second sampling of k took 35 min of wall time on 60 CPU cores.

Its atoms are F 1 to 54, Mg 55 to 61, Ni 62 to 67, Zn 68 to 73 and Cs 74 to 91. These are the relaxed atoms nearest to the defect, and any others that moved far, with the moments that VASP found in their spheres.

| Atom | From the defect (Å) | Offset x, y, z (Å) | Moved (Å) | Moment (μB) |
|---|---|---|---|---|
| Mg61 (the defect's) | 0.00 | 0.00 0.00 0.00 |  | 0.00 |
| F35 | 1.78 | 0.19 0.00 1.77 | 0.76 | −0.01 |
| F25 | 1.81 | 0.24 −1.53 −0.93 | 0.27 | −0.01 |
| F18 | 1.81 | 0.19 1.54 −0.94 | 0.25 | −0.01 |
| Cs76 | 2.95 | −2.86 −0.01 −0.72 | 0.49 | −0.01 |
| Cs85 | 2.97 | 2.90 0.00 0.65 | 0.72 | 0.00 |
| Ni64 | 3.59 | −2.15 0.00 2.87 | 0.18 | 1.10 |
| Cs87 | 3.59 | −0.84 −3.11 1.60 | 0.09 | 0.00 |
| Cs81 | 3.60 | −0.85 3.10 1.62 | 0.09 | 0.00 |
| Cs77 | 3.69 | 0.38 −0.03 −3.67 | 0.09 | 0.00 |
| F20 | 3.74 | 2.23 2.96 0.50 | 0.11 | 0.00 |
| F38 | 3.75 | 2.24 −2.97 0.49 | 0.09 | 0.00 |
| Mg58 | 3.75 | 0.52 0.00 3.72 | 0.12 | 0.00 |
| F19 | 3.80 | 2.84 1.46 −2.05 | 0.10 | 0.00 |
| Ni65 | 3.84 | −0.98 −3.05 −2.11 | 0.01 | −1.43 |

These pairs are much closer than any of their kind in the perfect crystal: Cs–Mg at 2.95 Å and Cs–Mg at 2.97 Å.

VASP's levels round the last filled one were these, in eV.

```
 spin component 1
 k-point     1 :       0.1880   -0.2300   -0.2080
  band No.  band energies     occupation
    338       1.4091      1.00000
    339       1.4957      1.00000
    340       1.6993      1.00000
    341       1.7386      1.00000
    342       1.9798      1.00000
    343       4.3214      0.98985
    344       4.3870      0.01015
    345       4.9255      0.00000
    346       4.9765      0.00000
    347       4.9929      0.00000
    348       5.7615      0.00000
    349       5.8989      0.00000
 spin component 2
 k-point     1 :       0.1880   -0.2300   -0.2080
  band No.  band energies     occupation
    338       0.4721      1.00000
    339       0.7031      1.00000
    340       1.7594      1.00000
    341       2.4888      1.00000
    342       2.4911      1.00000
    343       3.6049      1.00000
    344       4.9158      0.00000
    345       4.9535      0.00000
    346       4.9659      0.00000
    347       4.9892      0.00000
    348       5.0263      0.00000
    349       5.7477      0.00000
```

The mean potential at the atoms differs from the perfect cell's so that −0.181 eV is added to each, and the perfect cell's highest filled level, −0.727 eV, is taken away. The shares are from VASP's projections on the atoms.

| Spin | Band | Level (eV) | Filling | Atoms spanned | Largest shares |
|---|---|---|---|---|---|
| up | 338 | 1.96 | 1.00 | 1.7 | Ni64 76%, F34 6%, F31 6% |
| up | 339 | 2.04 | 1.00 | 1.1 | Ni64 94% |
| up | 340 | 2.25 | 1.00 | 1.1 | Ni64 95% |
| up | 341 | 2.29 | 1.00 | 1.1 | Ni64 96% |
| up | 342 | 2.53 | 1.00 | 1.2 | Ni64 92%, F23 4% |
| up | 343 | 4.87 | 0.99 | 2.5 | Ni65 46%, Ni63 43% |
| up | 344 | 4.93 | 0.01 | 2.3 | Ni63 48%, Ni65 45% |
| down | 338 | 1.02 | 1.00 | 1.5 | Ni65 82%, F36 5%, F6 4% |
| down | 339 | 1.25 | 1.00 | 1.6 | Ni65 79%, F22 11%, F25 3% |
| down | 340 | 2.31 | 1.00 | 1.1 | Ni64 94% |
| down | 341 | 3.04 | 1.00 | 1.1 | Ni64 95% |
| down | 342 | 3.04 | 1.00 | 1.1 | Ni64 96% |
| down | 343 | 4.15 | 1.00 | 1.2 | Ni64 91%, F23 3%, F35 3% |
| down | 344 | 5.46 | 0.00 | 1.2 | Ni62 89%, F14 3%, F13 3% |

E_defect − E_perfect = −1009.2745 − (−1008.4808) = −0.794 eV.

With the second sampling of k the same atoms gave this.

```
   1 F= -.10092036E+04 E0= -.10092032E+04  d E =-.744917E-03  mag=    -0.0000
```

There the difference is −1009.2032 − (−1008.4069) = −0.796 eV. The error bar is √(0.003² + 0.002²), which is rounded to 0.01 eV.

Against the pure elements, with E_F = 0, E_f = −0.794 − (−4.028) = 3.23 ± 0.01 eV. It becomes 3.23 − (−9.39) = 12.62 eV when F-rich and 3.23 − (−3.62) = 6.86 eV when F-poor.

##### Its transition levels

Its lowest states cross where E_F = (3.23 − (−5.57))/2 = 4.40 eV, from +2 to 0. This leaves out charge +1, for which no run reached a usable energy, and which could add a level or replace one.

#### The Mg-on-Cs antisite, on site Cs4

##### Charge +1

VASP printed this energy after each step of the relaxation, in eV, and then these last iterations.

```
   1 F= -.98539913E+03 E0= -.98539913E+03  d E =-.357871E-33  mag=     0.0000
   1 F= -.98651943E+03 E0= -.98651943E+03  d E =-.986519E+03  mag=     0.0000
   2 F= -.98683045E+03 E0= -.98683045E+03  d E =-.986830E+03  mag=     0.0000
   3 F= -.98697156E+03 E0= -.98697156E+03  d E =-.986972E+03  mag=    -0.0000
   4 F= -.98708783E+03 E0= -.98708783E+03  d E =-.987088E+03  mag=    -0.0000
   5 F= -.98726064E+03 E0= -.98726064E+03  d E =-.987261E+03  mag=     0.0000
   6 F= -.98747698E+03 E0= -.98747698E+03  d E =-.987477E+03  mag=     0.0000
   7 F= -.98761372E+03 E0= -.98761372E+03  d E =-.987614E+03  mag=    -0.0000
   8 F= -.98774768E+03 E0= -.98774768E+03  d E =-.987748E+03  mag=    -0.0000
   9 F= -.98803362E+03 E0= -.98803362E+03  d E =-.988034E+03  mag=    -0.0000
  10 F= -.98803967E+03 E0= -.98803967E+03  d E =-.988040E+03  mag=    -0.0000
  11 F= -.98832977E+03 E0= -.98832977E+03  d E =-.988330E+03  mag=    -0.0000
  12 F= -.98833077E+03 E0= -.98833077E+03  d E =-.988331E+03  mag=     0.0000
  13 F= -.98848803E+03 E0= -.98848803E+03  d E =-.988488E+03  mag=     0.0000
  14 F= -.98854286E+03 E0= -.98854286E+03  d E =-.988543E+03  mag=     0.0000
  15 F= -.98860127E+03 E0= -.98860127E+03  d E =-.988601E+03  mag=     0.0000
  16 F= -.98862427E+03 E0= -.98862427E+03  d E =-.988624E+03  mag=     0.0000
  17 F= -.98863346E+03 E0= -.98863346E+03  d E =-.988633E+03  mag=     0.0000
  18 F= -.98863831E+03 E0= -.98863831E+03  d E =-.988638E+03  mag=     0.0000
  19 F= -.98864671E+03 E0= -.98864671E+03  d E =-.988647E+03  mag=     0.0000
  20 F= -.98864888E+03 E0= -.98864888E+03  d E =-.988649E+03  mag=     0.0000
  21 F= -.98865082E+03 E0= -.98865082E+03  d E =-.988651E+03  mag=     0.0000
  22 F= -.98865321E+03 E0= -.98865321E+03  d E =-.988653E+03  mag=     0.0000
  23 F= -.98866013E+03 E0= -.98866013E+03  d E =-.988660E+03  mag=     0.0000
  24 F= -.98867230E+03 E0= -.98867230E+03  d E =-.988672E+03  mag=     0.0000
  25 F= -.98869705E+03 E0= -.98869705E+03  d E =-.988697E+03  mag=     0.0000
  26 F= -.98872229E+03 E0= -.98872229E+03  d E =-.988722E+03  mag=    -0.0000
  27 F= -.98874978E+03 E0= -.98874978E+03  d E =-.988750E+03  mag=    -0.0000
  28 F= -.98873605E+03 E0= -.98873605E+03  d E =-.988736E+03  mag=    -0.0000
  29 F= -.98877157E+03 E0= -.98877157E+03  d E =-.988772E+03  mag=    -0.0000
  30 F= -.98877374E+03 E0= -.98877374E+03  d E =-.988774E+03  mag=    -0.0000
  31 F= -.98877859E+03 E0= -.98877859E+03  d E =-.988779E+03  mag=    -0.0000
  32 F= -.98877812E+03 E0= -.98877812E+03  d E =-.988778E+03  mag=    -0.0000
  33 F= -.98878030E+03 E0= -.98878030E+03  d E =-.988780E+03  mag=    -0.0000
  34 F= -.98877950E+03 E0= -.98877950E+03  d E =-.988779E+03  mag=    -0.0000
  35 F= -.98878137E+03 E0= -.98878137E+03  d E =-.988781E+03  mag=    -0.0000
   1 F= -.98878122E+03 E0= -.98878122E+03  d E =-.321433E-13  mag=    -0.0000

       N       E                     dE             d eps       ncg     rms          rms(c)
...
DAV:   7    -0.988784956687E+03    0.59883E-02   -0.33267E-02  2070   0.696E-01    0.205E-01
DAV:   8    -0.988785267756E+03   -0.31107E-03   -0.10921E-02  1530   0.251E-01    0.303E-01
DAV:   9    -0.988782065674E+03    0.32021E-02   -0.11101E-02  2355   0.499E-01    0.830E-02
DAV:  10    -0.988781417996E+03    0.64768E-03   -0.63916E-03  2010   0.389E-01    0.122E-01
DAV:  11    -0.988781277274E+03    0.14072E-03   -0.30889E-03  1740   0.139E-01    0.861E-02
DAV:  12    -0.988781224298E+03    0.52977E-04   -0.52348E-04   990   0.637E-02
   1 F= -.98878122E+03 E0= -.98878122E+03  d E =-.321433E-13  mag=    -0.0000

  free  energy   TOTEN  =      -988.78122430 eV
  energy  without entropy=     -988.78122430  energy(sigma->0) =     -988.78122430
```

At this charge every ion could keep its nominal one. It started from the perfect crystal's positions, slightly shaken. In 37 steps F fell by 3.38 eV, E0 ended at −988.7812 eV, and the largest force ended at 0.062 eV/Å. The cell's moment is 0.00 μB, against 0.00 without the defect. The relaxation and the second sampling of k took 27 min of wall time on 60 CPU cores.

Its atoms are F 1 to 54, Mg 55 to 61, Ni 62 to 67, Zn 68 to 73 and Cs 74 to 90. These are the relaxed atoms nearest to the defect, and any others that moved far, with the moments that VASP found in their spheres.

| Atom | From the defect (Å) | Offset x, y, z (Å) | Moved (Å) | Moment (μB) |
|---|---|---|---|---|
| Mg57 (the defect's) | 0.00 | 0.00 0.00 0.00 | 1.53 | 0.00 |
| F52 | 1.92 | 1.27 −1.44 0.14 | 0.31 | 0.02 |
| F31 | 1.93 | 1.27 1.45 0.13 | 0.31 | 0.02 |
| F28 | 2.00 | −1.19 −1.26 0.99 | 0.41 | 0.00 |
| F12 | 2.00 | −1.19 1.26 0.99 | 0.42 | 0.00 |
| Mg56 | 3.17 | −2.56 0.00 1.86 | 0.04 | 0.00 |
| Zn73 | 3.20 | −0.28 −3.14 0.58 | 0.12 | 0.00 |
| Cs89 | 3.21 | 1.18 0.00 2.98 | 0.29 | 0.00 |
| Zn71 | 3.21 | −0.28 3.15 0.59 | 0.12 | 0.00 |
| F2 | 3.29 | −0.75 2.93 −1.29 | 0.13 | 0.00 |
| F20 | 3.30 | −0.75 −2.93 −1.31 | 0.12 | 0.00 |
| F33 | 3.38 | 2.01 0.00 −2.71 | 0.05 | −0.03 |
| F17 | 3.52 | −3.52 0.00 0.11 | 0.01 | 0.03 |
| F41 | 3.79 | 0.74 −2.92 2.31 | 0.20 | 0.03 |

These pairs are much closer than any of their kind in the perfect crystal: Mg–Mg at 3.17 Å, Mg–Zn at 3.20 Å and Mg–Zn at 3.21 Å.

VASP's levels round the last filled one were these, in eV.

```
 spin component 1
 k-point     1 :       0.1880   -0.2300   -0.2080
  band No.  band energies     occupation
    333      -0.7131      1.00000
    334      -0.6943      1.00000
    335      -0.6913      1.00000
    336      -0.6759      1.00000
    337      -0.6226      1.00000
    338      -0.6038      1.00000
    339       4.5481      0.00000
    340       4.8156      0.00000
    341       4.8377      0.00000
    342       4.8550      0.00000
    343       4.8739      0.00000
    344       4.9061      0.00000
 spin component 2
 k-point     1 :       0.1880   -0.2300   -0.2080
  band No.  band energies     occupation
    333      -0.7998      1.00000
    334      -0.7893      1.00000
    335      -0.7636      1.00000
    336      -0.7354      1.00000
    337      -0.7271      1.00000
    338      -0.6533      1.00000
    339       4.1004      0.00000
    340       4.1961      0.00000
    341       4.4592      0.00000
    342       4.4732      0.00000
    343       4.6415      0.00000
    344       4.6917      0.00000
```

The mean potential at the atoms differs from the perfect cell's so that +0.092 eV is added to each, and the perfect cell's highest filled level, −0.727 eV, is taken away. The shares are from VASP's projections on the atoms.

| Spin | Band | Level (eV) | Filling | Atoms spanned | Largest shares |
|---|---|---|---|---|---|
| up | 333 | 0.11 | 1.00 | 3.2 | Ni65 45%, Ni67 33%, F33 3% |
| up | 334 | 0.13 | 1.00 | 3.5 | Ni65 39%, Ni67 36%, F43 3% |
| up | 335 | 0.13 | 1.00 | 2.5 | Ni65 61%, Ni67 15%, F36 4% |
| up | 336 | 0.14 | 1.00 | 2.2 | Ni67 66%, Ni65 8%, F54 7% |
| up | 337 | 0.20 | 1.00 | 1.8 | Ni63 74%, F18 5%, F42 4% |
| up | 338 | 0.22 | 1.00 | 1.8 | Ni63 75%, F7 6%, F4 4% |
| up | 339 | 5.37 | 0.00 | 13.2 | Ni65 20%, Mg57 13%, Zn73 8% |
| down | 338 | 0.17 | 1.00 | 4.1 | Ni63 42%, F7 19%, F4 16% |
| down | 339 | 4.92 | 0.00 | 2.6 | Ni66 46%, Ni64 42% |
| down | 340 | 5.02 | 0.00 | 2.4 | Ni64 48%, Ni66 43% |
| down | 341 | 5.28 | 0.00 | 1.6 | Ni64 78%, Ni66 12% |
| down | 342 | 5.29 | 0.00 | 1.6 | Ni66 78%, Ni64 12% |

VASP's potentials at the atoms were these, in eV.

```
       1 -81.7605       2 -82.3556       3 -81.7852       4 -81.5459       5 -81.7535
       6 -81.5335       7 -81.4844       8 -81.6159       9 -81.7019      10 -82.3827
      11 -81.7190      12 -83.2053      13 -81.7272      14 -81.7996      15 -81.4996
      16 -81.7250      17 -81.5129      18 -81.6004      19 -81.8610      20 -82.2841
      21 -81.8392      22 -81.5347      23 -82.2810      24 -81.6730      25 -81.7037
      26 -81.6852      27 -81.7881      28 -83.2360      29 -81.9697      30 -82.3838
      31 -82.7669      32 -81.7051      33 -81.4653      34 -82.2430      35 -81.7549
      36 -81.7135      37 -81.9446      38 -82.0678      39 -81.9344      40 -81.6164
      41 -82.2539      42 -81.4972      43 -81.6084      44 -81.7735      45 -81.8296
      46 -81.9928      47 -81.8235      48 -81.9852      49 -82.2419      50 -81.8206
      51 -81.5372      52 -82.7772      53 -81.7192      54 -81.4730      55 -41.4484
      56 -41.8869      57 -43.8702      58 -41.3563      59 -41.6623      60 -41.5696
      61 -41.6383      62 -95.4966      63 -95.2990      64 -95.8725      65 -95.3821
      66 -95.8637      67 -95.3848      68 -41.6588      69 -41.8080      70 -41.7680
      71 -42.3403      72 -41.6187      73 -42.3469      74 -53.4249      75 -53.6415
      76 -53.5306      77 -53.5163      78 -53.6495      79 -53.6770      80 -53.6453
      81 -53.5371      82 -53.6159      83 -53.6608      84 -53.5974      85 -53.6993
      86 -53.5696      87 -53.4318      88 -53.5016      89 -53.9077      90 -53.5879
```

The point-charge model gives +0.302 eV for the images. Beyond 5.94 Å the 35 far atoms' potentials differ from the model's by +0.074 V, with a scatter of 0.076 V. So E_corr = 0.302 − (+1)(0.074) = +0.227 eV.

E_defect − E_perfect = −988.7812 − (−1008.4808) = 19.700 eV.

With the second sampling of k the same atoms gave this.

```
   1 F= -.98871704E+03 E0= -.98871704E+03  d E =-.394563E-22  mag=     0.0003
```

There the difference is −988.7170 − (−1008.4069) = 19.690 eV. The error bar is √(0.010² + 0.076² + 0.001²), which is rounded to 0.08 eV.

Against the pure elements, with E_F = 0, E_f = 19.700 + (0.227) + (−24.564) − (−4.028) + (+1)(−0.714) = −1.32 ± 0.08 eV. It becomes −1.32 + (−5.05) − (−9.39) = 3.02 eV when F-rich and −1.32 + (−1.96) − (−3.62) = 0.34 eV when F-poor.

#### The Mg-on-Zn antisite, on site Zn1

##### Charge +1

VASP printed this energy after each step of the relaxation, in eV, and then these last iterations.

```
   1 F= -.10066860E+04 E0= -.10066797E+04  d E =-.126304E-01  mag=    -0.5372
   1 F= -.10064269E+04 E0= -.10064223E+04  d E =-.100643E+04  mag=    -0.9536
   2 F= -.10067071E+04 E0= -.10067021E+04  d E =-.100671E+04  mag=    -0.5012
   3 F= -.10059769E+04 E0= -.10059704E+04  d E =-.100598E+04  mag=    -0.4297
   4 F= -.10024877E+04 E0= -.10024815E+04  d E =-.100249E+04  mag=    -0.5607
   5 F= -.10060889E+04 E0= -.10060824E+04  d E =-.100609E+04  mag=    -0.5156
   6 F= -.10050303E+04 E0= -.10050247E+04  d E =-.100503E+04  mag=    -0.1482
   7 F= -.10062712E+04 E0= -.10062653E+04  d E =-.100627E+04  mag=    -0.3067
   8 F= -.10059094E+04 E0= -.10059035E+04  d E =-.100591E+04  mag=    -0.5028
   9 F= -.10063543E+04 E0= -.10063483E+04  d E =-.100635E+04  mag=    -0.4596
  10 F= -.10061387E+04 E0= -.10061322E+04  d E =-.100614E+04  mag=    -0.2369
  11 F= -.10049242E+04 E0= -.10049179E+04  d E =-.100492E+04  mag=    -0.6194
  12 F= -.10050906E+04 E0= -.10050846E+04  d E =-.100509E+04  mag=    -0.1703
   1 F= -.10063203E+04 E0= -.10063130E+04  d E =-.146070E-01  mag=    -0.4466
   1 F= -.10067838E+04 E0= -.10067763E+04  d E =-.149802E-01  mag=    -0.5744
   1 F= -.10067832E+04 E0= -.10067752E+04  d E =-.161327E-01  mag=    -0.5255
   1 F= -.10067392E+04 E0= -.10067334E+04  d E =-.100674E+04  mag=    -0.3608
   2 F= -.10068169E+04 E0= -.10068105E+04  d E =-.100682E+04  mag=    -0.4289
   3 F= -.10066219E+04 E0= -.10066156E+04  d E =-.100662E+04  mag=    -0.3708
   4 F= -.10047831E+04 E0= -.10047776E+04  d E =-.100478E+04  mag=    -0.1987
   5 F= -.10013828E+04 E0= -.10013757E+04  d E =-.100138E+04  mag=    -0.3098
   6 F= -.10048599E+04 E0= -.10048554E+04  d E =-.100486E+04  mag=    -0.5035
   7 F= -.10037864E+04 E0= -.10037798E+04  d E =-.100379E+04  mag=    -0.0217
   8 F= -.10047265E+04 E0= -.10047211E+04  d E =-.100473E+04  mag=    -0.7784
   9 F= -.10054195E+04 E0= -.10054138E+04  d E =-.100542E+04  mag=    -0.1403
  10 F= -.10058030E+04 E0= -.10057967E+04  d E =-.100580E+04  mag=    -0.1806
  11 F= -.10055622E+04 E0= -.10055563E+04  d E =-.100556E+04  mag=    -0.1230
  12 F= -.10039370E+04 E0= -.10039314E+04  d E =-.100394E+04  mag=     0.2706
   1 F= -.10056367E+04 E0= -.10056315E+04  d E =-.103737E-01  mag=    -0.0624
   1 F= -.10068408E+04 E0= -.10068342E+04  d E =-.132597E-01  mag=    -0.4357

       N       E                     dE             d eps       ncg     rms          rms(c)
DAV:   1    -0.100684285023E+04   -0.10068E+04   -0.29364E-02  1155   0.325E-01    0.184E+00
DAV:   2    -0.100684142008E+04    0.14301E-02   -0.20097E-03   885   0.182E-01    0.120E+00
DAV:   3    -0.100684079511E+04    0.62498E-03   -0.66603E-04   810   0.104E-01
   1 F= -.10068408E+04 E0= -.10068342E+04  d E =-.132597E-01  mag=    -0.4357

  free  energy   TOTEN  =     -1006.84079511 eV
  energy  without entropy=    -1006.82753541  energy(sigma->0) =    -1006.83416526
```

It started from the perfect crystal's positions, with the bonds round one or two ions bent to hold the extra charge, slightly shaken. In 30 steps F fell by 0.15 eV, E0 ended at −1006.8342 eV, and the largest force ended at 0.332 eV/Å. The cell's moment is −0.56 μB, against 0.00 without the defect. The last 15 of those steps, a run of their own, and the second sampling of k took 135 min of wall time on 60 CPU cores.

Its atoms are F 1 to 54, Mg 55 to 61, Ni 62 to 67, Zn 68 to 72 and Cs 73 to 90. These are the relaxed atoms nearest to the defect, and any others that moved far, with the moments that VASP found in their spheres.

| Atom | From the defect (Å) | Offset x, y, z (Å) | Moved (Å) | Moment (μB) |
|---|---|---|---|---|
| Mg57 (the defect's) | 0.00 | 0.00 0.00 0.00 | 0.02 | 0.00 |
| F21 | 1.99 | 1.12 1.52 −0.62 | 0.05 | 0.00 |
| F20 | 1.99 | 0.50 0.00 1.92 | 0.07 | 0.00 |
| F19 | 2.00 | 1.13 −1.54 −0.61 | 0.05 | 0.00 |
| F8 | 2.04 | −1.09 0.01 −1.72 | 0.09 | −0.06 |
| F7 | 2.09 | −1.62 1.25 0.40 | 0.10 | −0.09 |
| F18 | 2.09 | −1.63 −1.26 0.38 | 0.13 | −0.08 |
| Ni63 | 2.74 | −2.67 0.00 −0.60 | 0.03 | −2.13 |
| Cs79 | 3.64 | 1.79 −0.02 −3.18 | 0.02 | 0.00 |
| Cs81 | 3.67 | 3.55 −0.02 0.90 | 0.02 | 0.00 |
| Cs78 | 3.68 | 0.55 3.05 1.99 | 0.02 | 0.00 |
| Cs84 | 3.69 | 0.54 −3.06 1.98 | 0.01 | 0.00 |
| Cs76 | 3.91 | −1.25 −3.07 −2.07 | 0.02 | 0.00 |
| Cs88 | 3.91 | −1.26 3.06 −2.08 | 0.03 | 0.00 |

VASP's levels round the last filled one were these, in eV.

```
 spin component 1
 k-point     1 :       0.1880   -0.2300   -0.2080
  band No.  band energies     occupation
    331      -0.9074      1.00000
    332      -0.8999      1.00000
    333      -0.8702      1.00000
    334      -0.8375      1.00000
    335      -0.6952      0.96961
    336      -0.6856      0.88483
    337      -0.6637      0.36338
    338       2.6679      0.00000
    339       2.9097      0.00000
    340       4.5474      0.00000
    341       4.6083      0.00000
    342       4.6184      0.00000
 spin component 2
 k-point     1 :       0.1880   -0.2300   -0.2080
  band No.  band energies     occupation
    332      -0.8756      1.00000
    333      -0.8686      1.00000
    334      -0.8570      1.00000
    335      -0.7409      1.00000
    336      -0.7093      0.99799
    337      -0.6798      0.78420
    338       4.4658      0.00000
    339       4.5084      0.00000
    340       4.5269      0.00000
    341       4.5293      0.00000
    342       4.5672      0.00000
    343       4.5760      0.00000
```

The mean potential at the atoms differs from the perfect cell's so that +0.046 eV is added to each, and the perfect cell's highest filled level, −0.727 eV, is taken away. The shares are from VASP's projections on the atoms.

| Spin | Band | Level (eV) | Filling | Atoms spanned | Largest shares |
|---|---|---|---|---|---|
| up | 336 | 0.09 | 0.88 | 3.4 | Ni65 41%, Ni67 36%, F25 3% |
| up | 337 | 0.11 | 0.36 | 1.5 | Ni63 82%, F7 4%, F18 3% |
| up | 338 | 3.44 | 0.00 | 1.5 | Ni63 81%, F4 5%, F7 5% |
| up | 339 | 3.68 | 0.00 | 1.4 | Ni63 83%, F15 6%, F8 6% |
| up | 340 | 5.32 | 0.00 | 1.2 | Ni65 89%, F22 3%, F25 3% |
| up | 341 | 5.38 | 0.00 | 2.1 | Ni67 63%, Ni65 26% |
| up | 342 | 5.39 | 0.00 | 2.1 | Ni65 63%, Ni67 26% |
| down | 337 | 0.09 | 0.78 | 3.9 | Ni64 40%, Ni66 29%, Ni62 7% |
| down | 338 | 5.24 | 0.00 | 1.3 | Ni62 89%, F17 3%, F5 3% |
| down | 339 | 5.28 | 0.00 | 1.3 | Ni64 87%, F35 3%, F23 3% |
| down | 340 | 5.30 | 0.00 | 1.4 | Ni66 85%, F41 3%, F53 3% |
| down | 341 | 5.30 | 0.00 | 1.4 | Ni62 84%, Ni66 4%, F27 3% |
| down | 342 | 5.34 | 0.00 | 2.3 | Ni66 60%, Ni64 26%, Ni62 4% |
| down | 343 | 5.35 | 0.00 | 2.2 | Ni64 61%, Ni66 28% |

The orbital that holds the hole, or part of it, spans 3.9 atoms and lies near the valence band's edge, so the hole has gone to the band. From this start the defect doesn't localise that carrier, so this isn't counted as a charge state of its own. The carrier is taken as free, which leaves out any weaker binding.

##### Charge 0

VASP printed this energy after each step of the relaxation, in eV, and then these last iterations.

```
   1 F= -.10075854E+04 E0= -.10075854E+04  d E =-.884990E-36  mag=     0.0000
   1 F= -.10076170E+04 E0= -.10076170E+04  d E =-.100762E+04  mag=     0.0000
   2 F= -.10076326E+04 E0= -.10076326E+04  d E =-.100763E+04  mag=     0.0000
   3 F= -.10076344E+04 E0= -.10076344E+04  d E =-.100763E+04  mag=    -0.0000
   4 F= -.10076354E+04 E0= -.10076354E+04  d E =-.100764E+04  mag=    -0.0000
   1 F= -.10076366E+04 E0= -.10076366E+04  d E =-.340644E-11  mag=    -0.0000

       N       E                     dE             d eps       ncg     rms          rms(c)
DAV:   1    -0.100768435264E+04   -0.10077E+04   -0.25857E+00  1530   0.420E+00    0.112E+00
DAV:   2    -0.100767775850E+04    0.65941E-02   -0.20549E-01  1545   0.112E+00    0.936E-01
DAV:   3    -0.100765870734E+04    0.19051E-01   -0.94830E-03  1605   0.321E-01    0.698E-01
DAV:   4    -0.100763399261E+04    0.24715E-01   -0.71355E-02  1695   0.929E-01    0.104E-01
DAV:   5    -0.100763679631E+04   -0.28037E-02   -0.31660E-02  1515   0.371E-01    0.204E-01
DAV:   6    -0.100763664973E+04    0.14657E-03   -0.84037E-04  1365   0.750E-02
   1 F= -.10076366E+04 E0= -.10076366E+04  d E =-.340644E-11  mag=    -0.0000

  free  energy   TOTEN  =     -1007.63664973 eV
  energy  without entropy=    -1007.63664973  energy(sigma->0) =    -1007.63664973
```

At this charge every ion could keep its nominal one. It started from PET-MAD's structure, slightly shaken. In 6 steps F fell by 0.05 eV, E0 ended at −1007.6367 eV, and the largest force ended at 0.036 eV/Å. The cell's moment is 0.00 μB, against 0.00 without the defect. The relaxation and the second sampling of k took 16 min of wall time on 60 CPU cores.

Its atoms are F 1 to 54, Mg 55 to 61, Ni 62 to 67, Zn 68 to 72 and Cs 73 to 90. These are the relaxed atoms nearest to the defect, and any others that moved far, with the moments that VASP found in their spheres.

| Atom | From the defect (Å) | Offset x, y, z (Å) | Moved (Å) | Moment (μB) |
|---|---|---|---|---|
| Mg57 (the defect's) | 0.00 | 0.00 0.00 0.00 | 0.01 | 0.00 |
| F20 | 2.00 | 0.55 0.00 1.92 | 0.05 | 0.00 |
| F21 | 2.00 | 1.16 1.52 −0.61 | 0.04 | 0.00 |
| F19 | 2.01 | 1.15 −1.52 −0.61 | 0.04 | 0.00 |
| F8 | 2.02 | −0.99 0.00 −1.76 | 0.05 | −0.03 |
| F7 | 2.03 | −1.51 1.29 0.43 | 0.05 | −0.03 |
| F18 | 2.04 | −1.51 −1.30 0.43 | 0.05 | −0.03 |
| Ni63 | 2.70 | −2.63 0.00 −0.60 | 0.01 | −1.80 |
| Cs79 | 3.64 | 1.78 0.00 −3.18 | 0.01 | 0.00 |
| Cs81 | 3.68 | 3.57 0.00 0.89 | 0.02 | 0.00 |
| Cs78 | 3.68 | 0.55 3.06 1.97 | 0.01 | 0.00 |
| Cs84 | 3.68 | 0.55 −3.06 1.97 | 0.01 | 0.00 |
| Cs76 | 3.90 | −1.26 −3.05 −2.07 | 0.01 | 0.00 |
| Cs88 | 3.91 | −1.27 3.05 −2.08 | 0.01 | 0.00 |

VASP's levels round the last filled one were these, in eV.

```
 spin component 1
 k-point     1 :       0.1880   -0.2300   -0.2080
  band No.  band energies     occupation
    332      -0.7776      1.00000
    333      -0.7682      1.00000
    334      -0.7509      1.00000
    335      -0.7413      1.00000
    336      -0.7099      1.00000
    337      -0.7081      1.00000
    338       4.7847      0.00000
    339       4.7872      0.00000
    340       4.7942      0.00000
    341       4.8030      0.00000
    342       4.8275      0.00000
    343       4.8349      0.00000
 spin component 2
 k-point     1 :       0.1880   -0.2300   -0.2080
  band No.  band energies     occupation
    332      -0.7791      1.00000
    333      -0.7676      1.00000
    334      -0.7513      1.00000
    335      -0.7437      1.00000
    336      -0.7251      1.00000
    337      -0.7115      1.00000
    338       4.7663      0.00000
    339       4.7715      0.00000
    340       4.7905      0.00000
    341       4.7974      0.00000
    342       4.8173      0.00000
    343       4.8247      0.00000
```

The mean potential at the atoms differs from the perfect cell's so that −0.021 eV is added to each, and the perfect cell's highest filled level, −0.727 eV, is taken away. The shares are from VASP's projections on the atoms.

| Spin | Band | Level (eV) | Filling | Atoms spanned | Largest shares |
|---|---|---|---|---|---|
| up | 337 | 0.00 | 1.00 | 2.2 | Ni67 66%, Ni65 8%, F43 4% |
| up | 338 | 5.49 | 0.00 | 1.4 | Ni63 83%, Ni65 6%, F15 3% |
| down | 337 | −0.01 | 1.00 | 2.6 | Ni66 60%, Ni64 12%, Ni62 5% |
| down | 338 | 5.47 | 0.00 | 1.3 | Ni62 88%, F13 3%, F14 3% |

E_defect − E_perfect = −1007.6367 − (−1008.4808) = 0.844 eV.

With the second sampling of k the same atoms gave this.

```
   1 F= -.10075623E+04 E0= -.10075623E+04  d E =-.656092E-37  mag=     0.0001
```

There the difference is −1007.5623 − (−1008.4069) = 0.845 eV. The error bar is √(0.000² + 0.002²), which is rounded to 0.01 eV.

Against the pure elements, with E_F = 0, E_f = 0.844 − (−4.028) + (−8.562) = −3.69 ± 0.01 eV. It becomes −3.69 − (−9.39) + (−5.66) = 0.04 eV when F-rich and −3.69 − (−3.62) + (0.00) = −0.07 eV when F-poor.

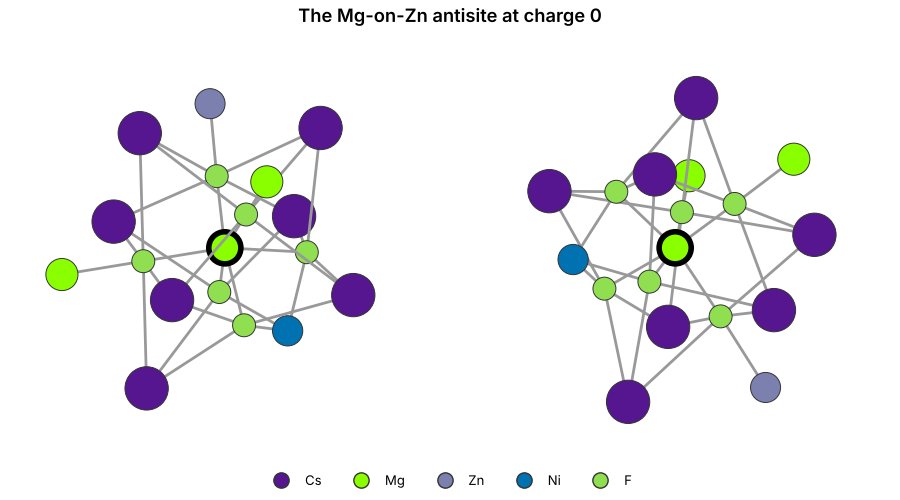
The relaxed atoms within 4.1 Å of the Mg-on-Zn antisite at charge 0, in two views. The defect's own atom has a thick black ring. No atom here has moved over 0.1 Å.

##### Charge −1

VASP printed this energy after each step of the relaxation, in eV, and then these last iterations.

```
   1 F= -.10020179E+04 E0= -.10020077E+04  d E =-.204003E-01  mag=     0.0145
   1 F= -.10028084E+04 E0= -.10027981E+04  d E =-.100281E+04  mag=    -0.0189
   2 F= -.10018565E+04 E0= -.10018462E+04  d E =-.100186E+04  mag=     0.0418
   3 F= -.10023285E+04 E0= -.10023183E+04  d E =-.100233E+04  mag=     0.0387
   4 F= -.10026083E+04 E0= -.10025992E+04  d E =-.100261E+04  mag=     0.1975
   5 F= -.10025874E+04 E0= -.10025774E+04  d E =-.100259E+04  mag=    -0.1258
   6 F= -.10008081E+04 E0= -.10007995E+04  d E =-.100081E+04  mag=     0.1931
   7 F= -.99757524E+03 E0= -.99756535E+03  d E =-.997575E+03  mag=     0.0387
   8 F= -.99905539E+03 E0= -.99904848E+03  d E =-.999055E+03  mag=     0.9997
   9 F= -.99952109E+03 E0= -.99951356E+03  d E =-.999521E+03  mag=    -0.2135
  10 F= -.99690215E+03 E0= -.99689432E+03  d E =-.996902E+03  mag=     0.1218
  11 F= -.10000358E+04 E0= -.10000278E+04  d E =-.100004E+04  mag=    -0.0286
  12 F= -.10001363E+04 E0= -.10001297E+04  d E =-.100014E+04  mag=     0.2453
   1 F= -.10007229E+04 E0= -.10007154E+04  d E =-.151508E-01  mag=     0.5551
   1 F= -.10028025E+04 E0= -.10027922E+04  d E =-.206337E-01  mag=     0.0023

       N       E                     dE             d eps       ncg     rms          rms(c)
DAV:   1    -0.100282783363E+04   -0.10028E+04   -0.90944E-02  1095   0.448E-01    0.617E+00
DAV:   2    -0.100281102917E+04    0.16804E-01   -0.22109E-02  1170   0.455E-01    0.491E+00
DAV:   3    -0.100280318947E+04    0.78397E-02   -0.46810E-02  1125   0.336E-01    0.299E+00
DAV:   4    -0.100280207017E+04    0.11193E-02   -0.22981E-02   990   0.225E-01    0.108E+00
DAV:   5    -0.100280248769E+04   -0.41752E-03   -0.29688E-03   915   0.125E-01
   1 F= -.10028025E+04 E0= -.10027922E+04  d E =-.206337E-01  mag=     0.0023

  free  energy   TOTEN  =     -1002.80248769 eV
  energy  without entropy=    -1002.78185397  energy(sigma->0) =    -1002.79217083
```

It started from the perfect crystal's positions, with the bonds round one or two ions bent to hold the extra charge, slightly shaken. In 15 steps F fell by 0.78 eV, E0 ended at −1002.7922 eV, and the largest force ended at 0.682 eV/Å. The cell's moment is 0.01 μB, against 0.00 without the defect. The relaxation and the second sampling of k took 168 min of wall time on 60 CPU cores.

Its atoms are F 1 to 54, Mg 55 to 61, Ni 62 to 67, Zn 68 to 72 and Cs 73 to 90. These are the relaxed atoms nearest to the defect, and any others that moved far, with the moments that VASP found in their spheres.

| Atom | From the defect (Å) | Offset x, y, z (Å) | Moved (Å) | Moment (μB) |
|---|---|---|---|---|
| Mg57 (the defect's) | 0.00 | 0.00 0.00 0.00 | 0.02 | 0.00 |
| F8 | 2.02 | −0.98 0.00 −1.77 | 0.07 | −0.03 |
| F21 | 2.04 | 1.15 1.55 −0.64 | 0.02 | 0.00 |
| F20 | 2.04 | 0.55 0.00 1.96 | 0.03 | 0.00 |
| F19 | 2.05 | 1.17 −1.56 −0.64 | 0.03 | 0.00 |
| F7 | 2.07 | −1.53 1.32 0.45 | 0.05 | −0.03 |
| F18 | 2.08 | −1.53 −1.33 0.44 | 0.04 | −0.03 |
| Ni63 | 2.73 | −2.66 −0.01 −0.59 | 0.00 | −1.68 |
| Cs79 | 3.70 | 1.79 −0.01 −3.23 | 0.08 | 0.00 |
| Cs78 | 3.71 | 0.53 3.08 2.00 | 0.05 | 0.00 |
| Cs84 | 3.72 | 0.54 −3.10 1.98 | 0.04 | 0.00 |
| Cs81 | 3.75 | 3.64 −0.02 0.92 | 0.11 | 0.00 |
| Cs76 | 3.95 | −1.33 −3.08 −2.09 | 0.06 | 0.00 |
| Cs80 | 3.96 | −2.52 0.00 3.06 | 0.04 | 0.00 |
| Ni67 | 5.82 | 4.92 −3.06 −0.59 | 0.01 | −1.66 |

VASP's levels round the last filled one were these, in eV.

```
 spin component 1
 k-point     1 :       0.1880   -0.2300   -0.2080
  band No.  band energies     occupation
    333      -0.2042      1.00000
    334      -0.1604      1.00000
    335      -0.1345      1.00000
    336      -0.0461      1.00000
    337      -0.0232      1.00000
    338       4.6939      0.23130
    339       4.6962      0.18559
    340       4.7027      0.08756
    341       5.2200      0.00000
    342       5.3129      0.00000
    343       5.3322      0.00000
    344       5.4037      0.00000
 spin component 2
 k-point     1 :       0.1880   -0.2300   -0.2080
  band No.  band energies     occupation
    332      -0.2847      1.00000
    333      -0.2292      1.00000
    334      -0.1665      1.00000
    335      -0.1547      1.00000
    336      -0.0178      1.00000
    337       0.0091      1.00000
    338       4.6934      0.24232
    339       4.6994      0.13000
    340       4.6999      0.12323
    341       5.1367      0.00000
    342       5.3314      0.00000
    343       5.3405      0.00000
```

The mean potential at the atoms differs from the perfect cell's so that −0.091 eV is added to each, and the perfect cell's highest filled level, −0.727 eV, is taken away. The shares are from VASP's projections on the atoms.

| Spin | Band | Level (eV) | Filling | Atoms spanned | Largest shares |
|---|---|---|---|---|---|
| up | 333 | 0.43 | 1.00 | 1.4 | Ni67 85%, F54 4%, F24 3% |
| up | 334 | 0.48 | 1.00 | 1.5 | Ni65 82%, Ni63 5%, F36 3% |
| up | 335 | 0.50 | 1.00 | 1.4 | Ni63 83%, Ni65 5%, F18 3% |
| up | 336 | 0.59 | 1.00 | 1.5 | Ni67 80%, Ni65 8%, F43 3% |
| up | 337 | 0.61 | 1.00 | 1.6 | Ni65 80%, Ni67 8%, F33 3% |
| up | 338 | 5.33 | 0.23 | 3.6 | Ni63 35%, Ni65 28%, Ni67 28% |
| up | 339 | 5.33 | 0.19 | 2.9 | Ni67 46%, Ni65 35%, Ni63 10% |
| up | 340 | 5.34 | 0.09 | 3.2 | Ni63 45%, Ni65 28%, Ni67 17% |
| down | 332 | 0.35 | 1.00 | 5.3 | Ni64 31%, Ni65 26%, Ni62 13% |
| down | 333 | 0.41 | 1.00 | 1.4 | Ni66 86%, F52 4%, F9 3% |
| down | 334 | 0.47 | 1.00 | 2.3 | Ni62 61%, Ni64 27% |
| down | 335 | 0.48 | 1.00 | 2.3 | Ni64 60%, Ni62 26% |
| down | 336 | 0.62 | 1.00 | 1.4 | Ni62 84%, Ni64 5%, F17 3% |
| down | 337 | 0.64 | 1.00 | 1.4 | Ni64 84%, Ni62 5%, F34 3% |
| down | 338 | 5.33 | 0.24 | 1.6 | Ni64 78%, Ni62 10%, Ni66 3% |
| down | 339 | 5.33 | 0.13 | 1.7 | Ni66 76%, Ni62 9%, Ni64 5% |
| down | 340 | 5.34 | 0.12 | 1.9 | Ni62 72%, Ni66 12%, Ni64 7% |

The orbital that holds the electron, or part of it, spans 2.9 atoms and lies near the conduction band's edge, so the electron has gone to the band. From this start the defect doesn't localise that carrier, so this isn't counted as a charge state of its own. The carrier is taken as free, which leaves out any weaker binding.

##### Its transition levels

Only charge 0 counts as a state of its own, so no level is found.

#### The Mg-on-Ni antisite, on site Ni1

##### Charge +1

VASP printed this energy after each step of the relaxation, in eV, and then these last iterations.

```
   1 F= -.10048679E+04 E0= -.10048627E+04  d E =-.105005E-01  mag=    -2.5691
   1 F= -.10045574E+04 E0= -.10045547E+04  d E =-.100456E+04  mag=    -2.8840
   2 F= -.10048657E+04 E0= -.10048614E+04  d E =-.100487E+04  mag=    -2.6315
   3 F= -.10045154E+04 E0= -.10045115E+04  d E =-.100452E+04  mag=    -2.8755
   4 F= -.10021476E+04 E0= -.10021421E+04  d E =-.100215E+04  mag=    -3.0000
   5 F= -.99565495E+03 E0= -.99564920E+03  d E =-.995655E+03  mag=    -2.9999
   6 F= -.10028544E+04 E0= -.10028483E+04  d E =-.100285E+04  mag=    -3.0000
   7 F= -.10024137E+04 E0= -.10024069E+04  d E =-.100241E+04  mag=    -3.0000
   8 F= -.10029952E+04 E0= -.10029881E+04  d E =-.100300E+04  mag=    -3.0000
   9 F= -.10026210E+04 E0= -.10026157E+04  d E =-.100262E+04  mag=    -3.0000
  10 F= -.99835970E+03 E0= -.99835426E+03  d E =-.998360E+03  mag=    -3.0000
  11 F= -.10027679E+04 E0= -.10027620E+04  d E =-.100277E+04  mag=    -3.0000
  12 F= -.10031638E+04 E0= -.10031580E+04  d E =-.100316E+04  mag=    -3.0000
   1 F= -.10031745E+04 E0= -.10031693E+04  d E =-.104980E-01  mag=    -3.0000
   1 F= -.10033246E+04 E0= -.10033196E+04  d E =-.991411E-02  mag=    -1.5926
   1 F= -.10045703E+04 E0= -.10045660E+04  d E =-.854161E-02  mag=    -1.4682
   1 F= -.10049412E+04 E0= -.10049365E+04  d E =-.937002E-02  mag=    -1.5699
   1 F= -.10050240E+04 E0= -.10050190E+04  d E =-.100014E-01  mag=    -1.6499
   1 F= -.10050511E+04 E0= -.10050451E+04  d E =-.119539E-01  mag=    -1.7070

       N       E                     dE             d eps       ncg     rms          rms(c)
DAV:   1    -0.100505417260E+04   -0.10051E+04   -0.39483E-02  1425   0.370E-01    0.264E+00
DAV:   2    -0.100505148768E+04    0.26849E-02   -0.21693E-03   930   0.257E-01    0.149E+00
DAV:   3    -0.100505105031E+04    0.43737E-03   -0.22697E-03   825   0.146E-01
   1 F= -.10050511E+04 E0= -.10050451E+04  d E =-.119539E-01  mag=    -1.7070

  free  energy   TOTEN  =     -1005.05105031 eV
  energy  without entropy=    -1005.03909642  energy(sigma->0) =    -1005.04507337
```

It started from the perfect crystal's positions, with the bonds round one or two ions bent to hold the extra charge, slightly shaken. In 19 steps F fell by 0.18 eV, E0 ended at −1005.0451 eV, and the largest force ended at 0.110 eV/Å. The cell's moment is −1.83 μB, against 0.00 without the defect. The last 5 of those steps, a run of their own, and the second sampling of k took 172 min of wall time on 60 CPU cores.

Its atoms are F 1 to 54, Mg 55 to 61, Ni 62 to 66, Zn 67 to 72 and Cs 73 to 90. These are the relaxed atoms nearest to the defect, and any others that moved far, with the moments that VASP found in their spheres.

| Atom | From the defect (Å) | Offset x, y, z (Å) | Moved (Å) | Moment (μB) |
|---|---|---|---|---|
| Mg57 (the defect's) | 0.00 | 0.00 0.00 0.00 | 0.01 | 0.00 |
| F16 | 1.98 | −1.08 1.30 −1.03 | 0.01 | 0.00 |
| F13 | 1.98 | −1.07 −1.31 −1.02 | 0.02 | 0.00 |
| F17 | 1.98 | 1.63 0.00 −1.13 | 0.02 | 0.00 |
| F14 | 1.98 | 1.11 1.28 1.04 | 0.02 | 0.00 |
| F27 | 1.98 | 1.10 −1.30 1.03 | 0.03 | 0.00 |
| F5 | 1.99 | −1.60 0.00 1.18 | 0.02 | 0.00 |
| Mg56 | 2.69 | 2.61 −0.01 0.65 | 0.01 | 0.00 |
| Zn68 | 2.71 | −2.64 0.00 −0.60 | 0.00 | 0.00 |
| Cs83 | 3.65 | −1.39 −3.03 1.48 | 0.03 | 0.00 |
| Cs74 | 3.66 | 1.38 3.05 −1.47 | 0.02 | 0.00 |
| Cs77 | 3.66 | −1.37 3.05 1.48 | 0.01 | 0.00 |
| Cs80 | 3.66 | 1.43 −3.02 −1.50 | 0.05 | 0.00 |
| Cs76 | 3.67 | 0.16 0.00 3.66 | 0.02 | 0.00 |

These pairs are much closer than any of their kind in the perfect crystal: Mg–Mg at 2.69 Å and Mg–Zn at 2.71 Å.

VASP's levels round the last filled one were these, in eV.

```
 spin component 1
 k-point     1 :       0.1880   -0.2300   -0.2080
  band No.  band energies     occupation
    332      -0.9158      1.00000
    333      -0.8761      1.00000
    334      -0.8530      1.00000
    335      -0.7562      0.99814
    336      -0.7429      0.97473
    337      -0.7193      0.61234
    338       4.2528      0.00000
    339       4.3279      0.00000
    340       4.4107      0.00000
    341       4.4647      0.00000
    342       4.5219      0.00000
    343       4.5699      0.00000
 spin component 2
 k-point     1 :       0.1880   -0.2300   -0.2080
  band No.  band energies     occupation
    333      -0.9801      1.00000
    334      -0.9673      1.00000
    335      -0.9488      1.00000
    336      -0.9275      1.00000
    337      -0.7920      1.00000
    338      -0.7554      0.99775
    339      -0.7123      0.41704
    340       2.3542      0.00000
    341       2.7660      0.00000
    342       4.7119      0.00000
    343       4.7382      0.00000
    344       5.2850      0.00000
```

The mean potential at the atoms differs from the perfect cell's so that +0.095 eV is added to each, and the perfect cell's highest filled level, −0.727 eV, is taken away. The shares are from VASP's projections on the atoms.

| Spin | Band | Level (eV) | Filling | Atoms spanned | Largest shares |
|---|---|---|---|---|---|
| up | 337 | 0.10 | 0.61 | 4.6 | Ni64 36%, Ni66 22%, Ni62 19% |
| up | 338 | 5.08 | 0.00 | 1.3 | Ni66 88%, F51 3%, F44 3% |
| up | 339 | 5.15 | 0.00 | 1.3 | Ni66 89%, F40 4%, F43 4% |
| up | 340 | 5.23 | 0.00 | 1.3 | Ni64 89%, F22 3%, F25 3% |
| up | 341 | 5.29 | 0.00 | 1.3 | Ni64 89%, F6 4%, F36 3% |
| up | 342 | 5.34 | 0.00 | 1.3 | Ni62 89%, F15 3%, F8 3% |
| up | 343 | 5.39 | 0.00 | 1.2 | Ni62 89%, F4 3%, F7 3% |
| down | 338 | 0.07 | 1.00 | 1.8 | Ni65 75%, F49 4%, Ni63 4% |
| down | 339 | 0.11 | 0.42 | 1.7 | Ni63 77%, F34 4%, Ni65 4% |
| down | 340 | 3.18 | 0.00 | 1.5 | Ni63 80%, F35 5%, F23 5% |
| down | 341 | 3.59 | 0.00 | 1.4 | Ni63 83%, F32 6%, F31 6% |

The orbital that holds the hole, or part of it, spans 4.6 atoms and lies near the valence band's edge, so the hole has gone to the band. From this start the defect doesn't localise that carrier, so this isn't counted as a charge state of its own. The carrier is taken as free, which leaves out any weaker binding.

##### Charge 0

VASP printed this energy after each step of the relaxation, in eV, and then these last iterations.

```
   1 F= -.10058156E+04 E0= -.10058156E+04  d E =-.123965E-38  mag=    -2.0000
   1 F= -.10058414E+04 E0= -.10058414E+04  d E =-.100584E+04  mag=    -2.0000
   2 F= -.10058509E+04 E0= -.10058509E+04  d E =-.100585E+04  mag=    -2.0000
   3 F= -.10058519E+04 E0= -.10058519E+04  d E =-.100585E+04  mag=    -2.0000
   4 F= -.10058524E+04 E0= -.10058524E+04  d E =-.100585E+04  mag=    -2.0000
   1 F= -.10058526E+04 E0= -.10058526E+04  d E =-.130242E-11  mag=    -2.0000

       N       E                     dE             d eps       ncg     rms          rms(c)
DAV:   1    -0.100590743024E+04   -0.10059E+04   -0.29823E+00  1500   0.408E+00    0.117E+00
DAV:   2    -0.100589500930E+04    0.12421E-01   -0.17321E-01  1500   0.100E+00    0.984E-01
DAV:   3    -0.100586891136E+04    0.26098E-01   -0.16349E-02  1530   0.379E-01    0.642E-01
DAV:   4    -0.100585052037E+04    0.18391E-01   -0.69911E-02  1530   0.741E-01    0.103E-01
DAV:   5    -0.100585258527E+04   -0.20649E-02   -0.21919E-02  1530   0.300E-01    0.171E-01
DAV:   6    -0.100585255539E+04    0.29887E-04   -0.43085E-04  1005   0.545E-02
   1 F= -.10058526E+04 E0= -.10058526E+04  d E =-.130242E-11  mag=    -2.0000

  free  energy   TOTEN  =     -1005.85255539 eV
  energy  without entropy=    -1005.85255539  energy(sigma->0) =    -1005.85255539
```

At this charge every ion could keep its nominal one. It started from PET-MAD's structure, slightly shaken. In 6 steps F fell by 0.04 eV, E0 ended at −1005.8526 eV, and the largest force ended at 0.023 eV/Å. The cell's moment is −2.00 μB, against 0.00 without the defect. The relaxation and the second sampling of k took 12 min of wall time on 60 CPU cores.

Its atoms are F 1 to 54, Mg 55 to 61, Ni 62 to 66, Zn 67 to 72 and Cs 73 to 90. These are the relaxed atoms nearest to the defect, and any others that moved far, with the moments that VASP found in their spheres.

| Atom | From the defect (Å) | Offset x, y, z (Å) | Moved (Å) | Moment (μB) |
|---|---|---|---|---|
| Mg57 (the defect's) | 0.00 | 0.00 0.00 0.00 | 0.00 | 0.00 |
| F16 | 1.97 | −1.07 1.31 −1.02 | 0.03 | 0.00 |
| F13 | 1.98 | −1.07 −1.30 −1.03 | 0.03 | 0.00 |
| F17 | 1.98 | 1.62 0.00 −1.13 | 0.02 | 0.00 |
| F27 | 1.98 | 1.10 −1.29 1.03 | 0.02 | 0.00 |
| F14 | 1.98 | 1.10 1.28 1.03 | 0.03 | 0.00 |
| F5 | 1.98 | −1.59 0.00 1.18 | 0.03 | 0.00 |
| Mg56 | 2.69 | 2.61 0.00 0.64 | 0.00 | 0.00 |
| Zn68 | 2.72 | −2.65 0.00 −0.61 | 0.00 | 0.00 |
| Cs83 | 3.67 | −1.38 −3.06 1.48 | 0.01 | 0.00 |
| Cs77 | 3.67 | −1.39 3.06 1.48 | 0.01 | 0.00 |
| Cs76 | 3.67 | 0.14 0.00 3.67 | 0.01 | 0.00 |
| Cs87 | 3.68 | −0.18 0.00 −3.67 | 0.01 | 0.00 |
| Cs80 | 3.68 | 1.40 −3.06 −1.50 | 0.02 | 0.00 |

These pairs are much closer than any of their kind in the perfect crystal: Mg–Mg at 2.69 Å and Mg–Zn at 2.72 Å.

VASP's levels round the last filled one were these, in eV.

```
 spin component 1
 k-point     1 :       0.1880   -0.2300   -0.2080
  band No.  band energies     occupation
    332      -0.8175      1.00000
    333      -0.8028      1.00000
    334      -0.8003      1.00000
    335      -0.7932      1.00000
    336      -0.7796      1.00000
    337      -0.7679      1.00000
    338       4.7334      0.00000
    339       4.7378      0.00000
    340       4.7428      0.00000
    341       4.7475      0.00000
    342       4.7581      0.00000
    343       4.7635      0.00000
 spin component 2
 k-point     1 :       0.1880   -0.2300   -0.2080
  band No.  band energies     occupation
    334      -0.8598      1.00000
    335      -0.8556      1.00000
    336      -0.8153      1.00000
    337      -0.8045      1.00000
    338      -0.7801      1.00000
    339      -0.7783      1.00000
    340       4.7296      0.00000
    341       4.7346      0.00000
    342       4.7567      0.00000
    343       4.7644      0.00000
    344       5.2992      0.00000
    345       5.8311      0.00000
```

The mean potential at the atoms differs from the perfect cell's so that +0.025 eV is added to each, and the perfect cell's highest filled level, −0.727 eV, is taken away. The shares are from VASP's projections on the atoms.

| Spin | Band | Level (eV) | Filling | Atoms spanned | Largest shares |
|---|---|---|---|---|---|
| up | 337 | −0.02 | 1.00 | 4.2 | Ni66 42%, Ni62 17%, Ni64 16% |
| up | 338 | 5.49 | 0.00 | 2.6 | Ni64 54%, Ni62 31%, Ni66 5% |
| down | 339 | −0.03 | 1.00 | 2.1 | Ni65 67%, Ni63 10%, F53 4% |
| down | 340 | 5.48 | 0.00 | 1.3 | Ni63 89%, F23 3%, F35 3% |

E_defect − E_perfect = −1005.8526 − (−1008.4808) = 2.628 eV.

With the second sampling of k the same atoms gave this.

```
   1 F= -.10057783E+04 E0= -.10057783E+04  d E =-.176697E-34  mag=    -2.0000
```

There the difference is −1005.7783 − (−1008.4069) = 2.629 eV. The error bar is √(0.000² + 0.001²), which is rounded to 0.01 eV.

Against the pure elements, with E_F = 0, E_f = 2.628 − (−4.028) + (−10.116) = −3.46 ± 0.01 eV. It becomes −3.46 − (−9.39) + (−5.81) = 0.11 eV when F-rich and −3.46 − (−3.62) + (−0.04) = 0.12 eV when F-poor.

##### Charge −1

VASP printed this energy after each step of the relaxation, in eV, and then these last iterations.

```
   1 F= -.10002632E+04 E0= -.10002538E+04  d E =-.186432E-01  mag=    -1.7884
   1 F= -.10010005E+04 E0= -.10009909E+04  d E =-.100100E+04  mag=    -1.7928
   2 F= -.10008166E+04 E0= -.10008071E+04  d E =-.100082E+04  mag=    -1.7126
   3 F= -.10011718E+04 E0= -.10011622E+04  d E =-.100117E+04  mag=    -1.7880
   4 F= -.10004891E+04 E0= -.10004796E+04  d E =-.100049E+04  mag=    -1.7683
   5 F= -.10010940E+04 E0= -.10010845E+04  d E =-.100109E+04  mag=    -1.7564
   6 F= -.10011633E+04 E0= -.10011537E+04  d E =-.100116E+04  mag=    -1.7538
   7 F= -.10010267E+04 E0= -.10010171E+04  d E =-.100103E+04  mag=    -1.7411
   8 F= -.10002996E+04 E0= -.10002902E+04  d E =-.100030E+04  mag=    -1.6368
   9 F= -.99765161E+03 E0= -.99764321E+03  d E =-.997652E+03  mag=    -1.3597
  10 F= -.99949509E+03 E0= -.99948592E+03  d E =-.999495E+03  mag=    -1.6472
  11 F= -.10001920E+04 E0= -.10001839E+04  d E =-.100019E+04  mag=    -1.3608
  12 F= -.10000361E+04 E0= -.10000291E+04  d E =-.100004E+04  mag=    -1.0000
   1 F= -.10003783E+04 E0= -.10003690E+04  d E =-.184992E-01  mag=    -1.6040
   1 F= -.10011873E+04 E0= -.10011779E+04  d E =-.189381E-01  mag=    -1.8102

       N       E                     dE             d eps       ncg     rms          rms(c)
DAV:   1    -0.100121666094E+04   -0.10012E+04   -0.15609E-01  1530   0.643E-01    0.708E+00
DAV:   2    -0.100119320369E+04    0.23457E-01   -0.18774E-02  1155   0.444E-01    0.504E+00
DAV:   3    -0.100119021201E+04    0.29917E-02   -0.25732E-02  1140   0.308E-01    0.411E+00
DAV:   4    -0.100118651187E+04    0.37001E-02   -0.22770E-02  1140   0.318E-01    0.103E+00
DAV:   5    -0.100118734580E+04   -0.83393E-03   -0.30784E-03   945   0.128E-01
   1 F= -.10011873E+04 E0= -.10011779E+04  d E =-.189381E-01  mag=    -1.8102

  free  energy   TOTEN  =     -1001.18734580 eV
  energy  without entropy=    -1001.16840768  energy(sigma->0) =    -1001.17787674
```

It has 1 electron more than the nominal charges would give. It started from the perfect crystal's positions, with the bonds round one or two ions bent to hold the extra charge, slightly shaken. In 15 steps F fell by 0.92 eV, E0 ended at −1001.1779 eV, and the largest force ended at 0.339 eV/Å. The relaxation hadn't ended, with about 0.08 eV still to gain, so the energy is an upper bound. The cell's moment is −2.02 μB, against 0.00 without the defect. The relaxation and the second sampling of k took 130 min of wall time on 60 CPU cores.

Its atoms are F 1 to 54, Mg 55 to 61, Ni 62 to 66, Zn 67 to 72 and Cs 73 to 90. These are the relaxed atoms nearest to the defect, and any others that moved far, with the moments that VASP found in their spheres.

| Atom | From the defect (Å) | Offset x, y, z (Å) | Moved (Å) | Moment (μB) |
|---|---|---|---|---|
| Mg57 (the defect's) | 0.00 | 0.00 0.00 0.00 | 0.01 | 0.00 |
| F16 | 1.97 | −1.06 1.31 −1.03 | 0.03 | 0.00 |
| F17 | 1.98 | 1.62 0.00 −1.13 | 0.03 | 0.00 |
| F13 | 1.98 | −1.06 −1.31 −1.03 | 0.02 | 0.00 |
| F14 | 1.98 | 1.10 1.28 1.04 | 0.03 | 0.00 |
| F27 | 1.99 | 1.10 −1.29 1.03 | 0.02 | 0.00 |
| F5 | 1.99 | −1.60 −0.01 1.19 | 0.01 | 0.00 |
| Mg56 | 2.69 | 2.62 −0.01 0.65 | 0.01 | 0.00 |
| Zn68 | 2.71 | −2.65 0.00 −0.60 | 0.00 | 0.00 |
| Cs77 | 3.68 | −1.38 3.07 1.48 | 0.03 | 0.00 |
| Cs83 | 3.68 | −1.38 −3.08 1.48 | 0.03 | 0.00 |
| Cs76 | 3.69 | 0.14 −0.01 3.69 | 0.03 | 0.00 |
| Cs87 | 3.70 | −0.18 0.00 −3.69 | 0.03 | 0.00 |
| Cs74 | 3.70 | 1.40 3.07 −1.52 | 0.03 | 0.00 |
| Ni65 | 6.11 | 0.00 6.11 0.00 | 0.01 | 1.62 |

These pairs are much closer than any of their kind in the perfect crystal: Mg–Mg at 2.69 Å and Mg–Zn at 2.71 Å.

VASP's levels round the last filled one were these, in eV.

```
 spin component 1
 k-point     1 :       0.1880   -0.2300   -0.2080
  band No.  band energies     occupation
    332      -0.1609      1.00000
    333      -0.1547      1.00000
    334      -0.0747      1.00000
    335      -0.0698      1.00000
    336      -0.0443      1.00000
    337       0.1721      1.00000
    338       4.6127      0.26285
    339       4.6192      0.13572
    340       4.6227      0.08966
    341       5.2884      0.00000
    342       5.2943      0.00000
    343       5.3144      0.00000
 spin component 2
 k-point     1 :       0.1880   -0.2300   -0.2080
  band No.  band energies     occupation
    335      -0.1750      1.00000
    336      -0.1691      1.00000
    337      -0.1025      1.00000
    338      -0.0717      1.00000
    339       0.1482      1.00000
    340       4.6106      0.31327
    341       4.6157      0.19850
    342       5.2690      0.00000
    343       5.2989      0.00000
    344       5.4274      0.00000
    345       5.8471      0.00000
    346       6.0347      0.00000
```

The mean potential at the atoms differs from the perfect cell's so that −0.040 eV is added to each, and the perfect cell's highest filled level, −0.727 eV, is taken away. The shares are from VASP's projections on the atoms.

| Spin | Band | Level (eV) | Filling | Atoms spanned | Largest shares |
|---|---|---|---|---|---|
| up | 332 | 0.53 | 1.00 | 1.9 | Ni64 72%, Ni66 11%, Ni62 5% |
| up | 333 | 0.53 | 1.00 | 1.9 | Ni66 72%, Ni64 13%, Ni62 4% |
| up | 334 | 0.61 | 1.00 | 2.7 | Ni62 46%, Ni64 40%, Ni66 3% |
| up | 335 | 0.62 | 1.00 | 2.6 | Ni64 48%, Ni62 40% |
| up | 336 | 0.64 | 1.00 | 1.4 | Ni66 84%, F54 3%, F24 3% |
| up | 337 | 0.86 | 1.00 | 1.2 | Ni66 90% |
| up | 338 | 5.30 | 0.26 | 3.5 | Ni66 35%, Ni62 33%, Ni64 23% |
| up | 339 | 5.31 | 0.14 | 2.8 | Ni66 43%, Ni62 40%, Ni64 8% |
| up | 340 | 5.31 | 0.09 | 2.4 | Ni64 60%, Ni62 18%, Ni66 13% |
| down | 335 | 0.51 | 1.00 | 3.4 | Ni66 51%, Ni65 10%, F51 9% |
| down | 336 | 0.52 | 1.00 | 2.2 | Ni63 66%, Ni65 13%, Ni66 6% |
| down | 337 | 0.58 | 1.00 | 1.3 | Ni65 86%, F49 3%, F50 3% |
| down | 338 | 0.61 | 1.00 | 1.3 | Ni63 86%, F31 3%, F32 3% |
| down | 339 | 0.83 | 1.00 | 1.2 | Ni63 90% |
| down | 340 | 5.30 | 0.31 | 2.1 | Ni63 62%, Ni65 29% |
| down | 341 | 5.30 | 0.20 | 2.1 | Ni65 62%, Ni63 29% |

The extra carrier sits on Ni65, 6.1 Å away, so this state is a polaron at a distance from the defect, and a nearer ion might bind it more strongly.

Some of these orbitals are only partly filled, so a further distortion or another spin state could lower the energy.

VASP's potentials at the atoms were these, in eV.

```
       1 -81.9999       2 -82.1392       3 -81.9899       4 -81.6478       5 -81.7254
       6 -81.5172       7 -81.7546       8 -81.7743       9 -81.6007      10 -82.0195
      11 -81.8638      12 -82.0544      13 -81.6621      14 -81.5487      15 -81.6049
      16 -81.6876      17 -81.5104      18 -81.6975      19 -82.0242      20 -82.1510
      21 -82.0091      22 -81.5902      23 -81.7075      24 -81.5796      25 -81.7324
      26 -81.7748      27 -81.5616      28 -82.0735      29 -81.9271      30 -82.0455
      31 -81.7315      32 -81.6242      33 -81.5955      34 -81.6601      35 -81.5275
      36 -81.6653      37 -82.0251      38 -82.2043      39 -82.0373      40 -81.4990
      41 -81.7554      42 -81.5632      43 -81.6208      44 -81.6445      45 -81.5159
      46 -82.1054      47 -81.8886      48 -82.0885      49 -81.6557      50 -81.5252
      51 -81.4683      52 -81.7231      53 -81.5658      54 -81.6972      55 -41.5647
      56 -41.6358      57 -41.2646      58 -41.5377      59 -41.5630      60 -41.5294
      61 -41.5575      62 -94.6177      63 -94.4102      64 -94.6119      65 -94.6378
      66 -94.3896      67 -41.8559      68 -41.9436      69 -41.8484      70 -41.8372
      71 -41.8009      72 -41.8466      73 -53.5069      74 -53.7303      75 -53.7445
      76 -53.6774      77 -53.6895      78 -53.5820      79 -53.5599      80 -53.7384
      81 -53.7381      82 -53.6817      83 -53.6851      84 -53.5641      85 -53.5622
      86 -53.7354      87 -53.7166      88 -53.6805      89 -53.6874      90 -53.5578
```

The point-charge model gives +0.302 eV for the images. Beyond 5.94 Å the 37 far atoms' potentials differ from the model's by −0.236 V, with a scatter of 0.313 V. So E_corr = 0.302 − (−1)(−0.236) = +0.065 eV.

E_defect − E_perfect = −1001.1779 − (−1008.4808) = 7.303 eV.

With the second sampling of k the same atoms gave this.

```
   1 F= -.10011136E+04 E0= -.10011041E+04  d E =-.189127E-01  mag=    -1.8112
```

There the difference is −1001.1041 − (−1008.4069) = 7.303 eV. The error bar is √(0.000² + 0.313² + 0.075²), which is rounded to 0.32 eV.

Against the pure elements, with E_F = 0, E_f = 7.303 + (0.065) − (−4.028) + (−10.116) + (−1)(−0.714) = 1.99 ± 0.32 eV. It becomes 1.99 − (−9.39) + (−5.81) = 5.57 eV when F-rich and 1.99 − (−3.62) + (−0.04) = 5.58 eV when F-poor.

##### Its transition levels

Its lowest states cross where E_F = (1.99 − (−3.46))/1 = 5.45 eV, from 0 to −1.

#### The Zn vacancy, on site Zn1

##### Charge 0

VASP printed this energy after each step of the relaxation, in eV, and then these last iterations.

```
   1 F= -.99130971E+03 E0= -.99130446E+03  d E =-.104930E-01  mag=    -1.5871
   1 F= -.99271507E+03 E0= -.99271035E+03  d E =-.992715E+03  mag=    -1.6307
   2 F= -.99275123E+03 E0= -.99274522E+03  d E =-.992751E+03  mag=    -1.4606
   3 F= -.99095543E+03 E0= -.99094758E+03  d E =-.990955E+03  mag=    -0.8043
   4 F= -.99246457E+03 E0= -.99245645E+03  d E =-.992465E+03  mag=    -1.0029
   5 F= -.99276691E+03 E0= -.99275962E+03  d E =-.992767E+03  mag=    -1.2466
   6 F= -.99265632E+03 E0= -.99264891E+03  d E =-.992656E+03  mag=    -1.2715
   7 F= -.99198443E+03 E0= -.99197631E+03  d E =-.991984E+03  mag=    -1.0389
   8 F= -.99254796E+03 E0= -.99254026E+03  d E =-.992548E+03  mag=    -1.2136
   9 F= -.99254022E+03 E0= -.99253327E+03  d E =-.992540E+03  mag=    -1.1284
  10 F= -.99261945E+03 E0= -.99261181E+03  d E =-.992619E+03  mag=    -1.1628
  11 F= -.99271246E+03 E0= -.99270499E+03  d E =-.992712E+03  mag=    -1.0919
  12 F= -.99201913E+03 E0= -.99201200E+03  d E =-.992019E+03  mag=    -0.9108
   1 F= -.99222266E+03 E0= -.99221541E+03  d E =-.145153E-01  mag=    -0.9597
   1 F= -.99279028E+03 E0= -.99278225E+03  d E =-.160602E-01  mag=    -1.2644

       N       E                     dE             d eps       ncg     rms          rms(c)
DAV:   1    -0.992794679791E+03   -0.99279E+03   -0.23015E-02  1095   0.231E-01    0.270E+00
DAV:   2    -0.992791460573E+03    0.32192E-02   -0.14019E-03   915   0.242E-01    0.189E+00
DAV:   3    -0.992790276679E+03    0.11839E-02   -0.20592E-03   840   0.172E-01
   1 F= -.99279028E+03 E0= -.99278225E+03  d E =-.160602E-01  mag=    -1.2644

  free  energy   TOTEN  =      -992.79027668 eV
  energy  without entropy=     -992.77421645  energy(sigma->0) =     -992.78224657
```

It started from PET-MAD's structure, with the bonds round one or two ions bent to hold the extra charge, slightly shaken. In 15 steps F fell by 1.48 eV, E0 ended at −992.7822 eV, and the largest force ended at 0.571 eV/Å. The relaxation hadn't ended, with about 0.10 eV still to gain, so the energy is an upper bound. The cell's moment is −1.16 μB, against 0.00 without the defect. The relaxation and the second sampling of k took 171 min of wall time on 60 CPU cores.

Its atoms are F 1 to 54, Mg 55 to 60, Ni 61 to 66, Zn 67 to 71 and Cs 72 to 89. These are the relaxed atoms nearest to the defect, and any others that moved far, with the moments that VASP found in their spheres.

| Atom | From the defect (Å) | Offset x, y, z (Å) | Moved (Å) | Moment (μB) |
|---|---|---|---|---|
| F19 | 2.28 | 1.19 −1.79 −0.75 | 0.27 | −0.01 |
| F21 | 2.29 | 1.16 1.82 −0.78 | 0.31 | 0.00 |
| F8 | 2.30 | −1.34 0.03 −1.87 | 0.31 | −0.18 |
| F20 | 2.30 | 0.43 −0.01 2.26 | 0.31 | 0.01 |
| F18 | 2.35 | −1.90 −1.32 0.42 | 0.33 | −0.18 |
| F7 | 2.36 | −1.86 1.40 0.42 | 0.30 | −0.10 |
| Ni62 | 2.69 | −2.63 0.02 −0.58 | 0.04 | −2.24 |
| Cs80 | 3.16 | 3.07 0.05 0.76 | 0.48 | 0.00 |
| Cs78 | 3.35 | 1.62 0.01 −2.93 | 0.27 | 0.00 |
| Cs77 | 3.39 | 0.41 2.85 1.80 | 0.29 | 0.00 |
| Cs83 | 3.40 | 0.44 −2.85 1.81 | 0.27 | 0.00 |
| Cs75 | 3.79 | −1.25 −2.98 −1.99 | 0.12 | 0.00 |
| Cs87 | 3.81 | −1.22 2.99 −2.01 | 0.11 | 0.00 |
| Cs79 | 3.84 | −2.40 0.02 3.00 | 0.09 | 0.00 |

VASP's levels round the last filled one were these, in eV.

```
 spin component 1
 k-point     1 :       0.1880   -0.2300   -0.2080
  band No.  band energies     occupation
    330      -1.0435      1.00000
    331      -1.0180      1.00000
    332      -0.9977      1.00000
    333      -0.9884      1.00000
    334      -0.9618      1.00000
    335      -0.8098      0.91407
    336      -0.7907      0.50583
    337       0.2227      0.00000
    338       1.0280      0.00000
    339       2.3844      0.00000
    340       2.6516      0.00000
    341       2.9185      0.00000
 spin component 2
 k-point     1 :       0.1880   -0.2300   -0.2080
  band No.  band energies     occupation
    332      -0.9948      1.00000
    333      -0.9855      1.00000
    334      -0.9500      1.00000
    335      -0.8290      0.99679
    336      -0.8037      0.82379
    337      -0.8005      0.75951
    338       3.9826      0.00000
    339       4.0886      0.00000
    340       4.4305      0.00000
    341       4.4661      0.00000
    342       4.5034      0.00000
    343       4.5278      0.00000
```

The mean potential at the atoms differs from the perfect cell's so that +0.179 eV is added to each, and the perfect cell's highest filled level, −0.727 eV, is taken away. The shares are from VASP's projections on the atoms.

| Spin | Band | Level (eV) | Filling | Atoms spanned | Largest shares |
|---|---|---|---|---|---|
| up | 335 | 0.10 | 0.91 | 1.9 | Ni64 71%, Ni66 6%, F22 5% |
| up | 336 | 0.12 | 0.51 | 1.8 | Ni66 74%, Ni64 6%, F24 5% |
| up | 337 | 1.13 | 0.00 | 1.4 | Ni62 84%, F8 6%, F18 6% |
| up | 338 | 1.93 | 0.00 | 2.1 | Ni62 68%, F8 9%, F18 9% |
| up | 339 | 3.29 | 0.00 | 1.6 | Ni62 79%, F7 9%, F4 5% |
| up | 340 | 3.56 | 0.00 | 1.5 | Ni66 82%, F24 5%, F54 5% |
| up | 341 | 3.82 | 0.00 | 1.4 | Ni66 84%, F43 5%, F40 5% |
| down | 336 | 0.10 | 0.82 | 5.8 | Ni65 25%, Ni63 24%, Ni61 21% |
| down | 337 | 0.11 | 0.76 | 5.1 | Ni65 37%, Ni61 20%, Ni63 12% |
| down | 338 | 4.89 | 0.00 | 1.3 | Ni65 88%, F49 3%, F50 3% |
| down | 339 | 5.00 | 0.00 | 1.3 | Ni65 89%, F53 4%, F41 4% |
| down | 340 | 5.34 | 0.00 | 1.2 | Ni61 90%, F17 3%, F5 3% |
| down | 341 | 5.37 | 0.00 | 1.3 | Ni61 89%, F14 3%, F13 3% |

The orbital that holds the hole, or part of it, spans 5.8 atoms and lies near the valence band's edge, so the hole has gone to the band. From this start the defect doesn't localise that carrier, so this isn't counted as a charge state of its own. The carrier is taken as free, which leaves out any weaker binding.

##### Charge −1

VASP printed this energy after each step of the relaxation, in eV, and then these last iterations.

```
   1 F= -.99160842E+03 E0= -.99160842E+03  d E =-.534409E-30  mag=    -0.9998
   1 F= -.99318309E+03 E0= -.99318309E+03  d E =-.993183E+03  mag=    -0.9998
   2 F= -.99370926E+03 E0= -.99370926E+03  d E =-.993709E+03  mag=    -1.0001
   3 F= -.99373932E+03 E0= -.99373932E+03  d E =-.993739E+03  mag=    -1.0006
   4 F= -.99375191E+03 E0= -.99375191E+03  d E =-.993752E+03  mag=    -1.0021
   5 F= -.99375904E+03 E0= -.99375904E+03  d E =-.993759E+03  mag=    -0.9996
   6 F= -.99376199E+03 E0= -.99376199E+03  d E =-.993762E+03  mag=    -1.0003
   7 F= -.99376353E+03 E0= -.99376353E+03  d E =-.993764E+03  mag=    -0.9999
   8 F= -.99376466E+03 E0= -.99376466E+03  d E =-.993765E+03  mag=    -1.0001
   1 F= -.99376576E+03 E0= -.99376576E+03  d E =-.207584E-28  mag=    -1.0000

       N       E                     dE             d eps       ncg     rms          rms(c)
...
DAV:   3    -0.993786174999E+03    0.15670E-01   -0.81864E-03  1590   0.306E-01    0.619E-01
DAV:   4    -0.993764642907E+03    0.21532E-01   -0.68696E-02  1785   0.907E-01    0.145E-01
DAV:   5    -0.993767131426E+03   -0.24885E-02   -0.29032E-02  1500   0.338E-01    0.230E-01
DAV:   6    -0.993766796285E+03    0.33514E-03   -0.83253E-04  1440   0.806E-02    0.185E-01
DAV:   7    -0.993765918597E+03    0.87769E-03   -0.28458E-03  1950   0.216E-01    0.742E-02
DAV:   8    -0.993765758658E+03    0.15994E-03   -0.68856E-04  1290   0.770E-02
   1 F= -.99376576E+03 E0= -.99376576E+03  d E =-.207584E-28  mag=    -1.0000

  free  energy   TOTEN  =      -993.76575866 eV
  energy  without entropy=     -993.76575866  energy(sigma->0) =     -993.76575866
```

It has 1 hole more than the nominal charges would give. It started from the perfect crystal's positions, with the bonds round one or two ions bent to hold the extra charge, slightly shaken. In 10 steps F fell by 2.16 eV, E0 ended at −993.7658 eV, and the largest force ended at 0.034 eV/Å. The cell's moment is −1.00 μB, against 0.00 without the defect. The relaxation and the second sampling of k took 12 min of wall time on 60 CPU cores.

Its atoms are F 1 to 54, Mg 55 to 60, Ni 61 to 66, Zn 67 to 71 and Cs 72 to 89. These are the relaxed atoms nearest to the defect, and any others that moved far, with the moments that VASP found in their spheres.

| Atom | From the defect (Å) | Offset x, y, z (Å) | Moved (Å) | Moment (μB) |
|---|---|---|---|---|
| F8 | 2.29 | −1.30 0.01 −1.88 | 0.29 | −0.15 |
| F19 | 2.29 | 1.16 −1.82 −0.77 | 0.30 | 0.00 |
| F20 | 2.30 | 0.41 0.00 2.26 | 0.32 | 0.00 |
| F21 | 2.32 | 1.17 1.84 −0.78 | 0.32 | 0.00 |
| F18 | 2.33 | −1.86 −1.34 0.40 | 0.31 | −0.15 |
| F7 | 2.36 | −1.89 1.37 0.39 | 0.34 | −0.15 |
| Ni62 | 2.68 | −2.61 0.00 −0.59 | 0.03 | −2.25 |
| Cs80 | 3.20 | 3.11 0.01 0.76 | 0.46 | 0.00 |
| Cs78 | 3.40 | 1.61 0.01 −2.99 | 0.24 | 0.00 |
| Cs83 | 3.46 | 0.47 −2.89 1.85 | 0.22 | 0.00 |
| Cs77 | 3.46 | 0.47 2.89 1.85 | 0.22 | 0.00 |
| Cs75 | 3.83 | −1.19 −3.01 −2.05 | 0.09 | 0.00 |
| Cs87 | 3.84 | −1.18 3.02 −2.05 | 0.09 | 0.00 |
| Cs79 | 3.89 | −2.41 0.01 3.05 | 0.05 | 0.00 |

VASP's levels round the last filled one were these, in eV.

```
 spin component 1
 k-point     1 :       0.1880   -0.2300   -0.2080
  band No.  band energies     occupation
    331      -0.9317      1.00000
    332      -0.8629      1.00000
    333      -0.8516      1.00000
    334      -0.8458      1.00000
    335      -0.8260      1.00000
    336      -0.8101      1.00000
    337       0.3927      0.00000
    338       1.7362      0.00000
    339       1.7969      0.00000
    340       4.6747      0.00000
    341       4.6882      0.00000
    342       4.7175      0.00000
 spin component 2
 k-point     1 :       0.1880   -0.2300   -0.2080
  band No.  band energies     occupation
    332      -0.9131      1.00000
    333      -0.9073      1.00000
    334      -0.8851      1.00000
    335      -0.8735      1.00000
    336      -0.8282      1.00000
    337      -0.7332      1.00000
    338       4.6060      0.00000
    339       4.6158      0.00000
    340       4.6196      0.00000
    341       4.6233      0.00000
    342       4.6925      0.00000
    343       4.7462      0.00000
```

The mean potential at the atoms differs from the perfect cell's so that +0.106 eV is added to each, and the perfect cell's highest filled level, −0.727 eV, is taken away. The shares are from VASP's projections on the atoms.

| Spin | Band | Level (eV) | Filling | Atoms spanned | Largest shares |
|---|---|---|---|---|---|
| up | 336 | 0.02 | 1.00 | 2.9 | Ni66 54%, Ni64 23%, F51 4% |
| up | 337 | 1.23 | 0.00 | 1.4 | Ni62 84%, F7 4%, F18 4% |
| up | 338 | 2.57 | 0.00 | 1.8 | Ni62 74%, F18 10%, F42 7% |
| up | 339 | 2.63 | 0.00 | 1.8 | Ni62 74%, F7 8%, F8 7% |
| down | 337 | 0.10 | 1.00 | 2.7 | Ni65 59%, Zn71 10%, F20 7% |
| down | 338 | 5.44 | 0.00 | 2.2 | Ni63 61%, Ni61 29% |

VASP's potentials at the atoms were these, in eV.

```
       1 -82.0996       2 -82.2721       3 -82.2375       4 -82.3051       5 -81.9283
       6 -81.7990       7 -81.8649       8 -81.8840       9 -81.7556      10 -82.1071
      11 -81.8977      12 -82.0729      13 -81.9040      14 -81.7912      15 -82.2126
      16 -81.9033      17 -81.7627      18 -81.9272      19 -80.4921      20 -81.0302
      21 -80.5313      22 -81.6836      23 -81.8651      24 -81.6770      25 -81.8911
      26 -81.9149      27 -81.7489      28 -81.9297      29 -81.8224      30 -81.9531
      31 -81.8701      32 -81.7992      33 -81.6743      34 -81.8865      35 -81.7870
      36 -81.8659      37 -82.2592      38 -82.2839      39 -82.0771      40 -81.7636
      41 -81.9977      42 -82.2306      43 -81.8514      44 -81.8865      45 -81.8189
      46 -82.1514      47 -82.1106      48 -82.1724      49 -81.6872      50 -81.7367
      51 -81.6445      52 -81.7026      53 -81.6916      54 -81.9088      55 -41.8748
      56 -41.5210      57 -41.1960      58 -41.6524      59 -41.1512      60 -41.6154
      61 -95.6125      62 -98.7053      63 -95.6148      64 -95.5384      65 -95.5120
      66 -95.5302      67 -41.9722      68 -41.9569      69 -41.9206      70 -41.9627
      71 -41.5862      72 -53.7364      73 -53.7647      74 -53.7096      75 -53.5672
      76 -53.6587      77 -53.5787      78 -53.4999      79 -53.6617      80 -53.6763
      81 -53.7364      82 -53.6996      83 -53.5476      84 -53.6986      85 -53.7720
      86 -53.6789      87 -53.5428      88 -53.6333      89 -53.8172
```

The point-charge model gives +0.302 eV for the images. Beyond 5.94 Å the 44 far atoms' potentials differ from the model's by +0.044 V, with a scatter of 0.055 V. So E_corr = 0.302 − (−1)(0.044) = +0.346 eV.

E_defect − E_perfect = −993.7658 − (−1008.4808) = 14.715 eV.

With the second sampling of k the same atoms gave this.

```
   1 F= -.99370795E+03 E0= -.99370795E+03  d E =-.715850E-32  mag=    -0.9952
```

There the difference is −993.7079 − (−1008.4069) = 14.699 eV. The error bar is √(0.016² + 0.055² + 0.001²), which is rounded to 0.06 eV.

Against the pure elements, with E_F = 0, E_f = 14.715 + (0.346) + (−8.562) + (−1)(−0.714) = 7.21 ± 0.06 eV. It becomes 7.21 + (−5.66) = 1.55 eV when F-rich and 7.21 + (0.00) = 7.21 eV when F-poor.

##### Charge −2

VASP printed this energy after each step of the relaxation, in eV, and then these last iterations.

```
   1 F= -.99105019E+03 E0= -.99105019E+03  d E =-.581982E-18  mag=     0.0000
   1 F= -.99306474E+03 E0= -.99306474E+03  d E =-.993065E+03  mag=     0.0000
   2 F= -.99364198E+03 E0= -.99364198E+03  d E =-.993642E+03  mag=     0.0000
   3 F= -.99367762E+03 E0= -.99367762E+03  d E =-.993678E+03  mag=     0.0000
   4 F= -.99369372E+03 E0= -.99369372E+03  d E =-.993694E+03  mag=     0.0000
   5 F= -.99369721E+03 E0= -.99369721E+03  d E =-.993697E+03  mag=     0.0000
   6 F= -.99369822E+03 E0= -.99369822E+03  d E =-.993698E+03  mag=     0.0000
   1 F= -.99369864E+03 E0= -.99369864E+03  d E =-.316290E-11  mag=    -0.0000

       N       E                     dE             d eps       ncg     rms          rms(c)
...
DAV:   3    -0.993739286481E+03    0.54575E-01   -0.34457E-02  1650   0.587E-01    0.960E-01
DAV:   4    -0.993694708068E+03    0.44578E-01   -0.17092E-01  1650   0.124E+00    0.171E-01
DAV:   5    -0.993699863573E+03   -0.51555E-02   -0.55493E-02  1515   0.475E-01    0.275E-01
DAV:   6    -0.993699641628E+03    0.22195E-03   -0.13893E-03  1545   0.921E-02    0.242E-01
DAV:   7    -0.993698592811E+03    0.10488E-02   -0.46370E-03  2115   0.342E-01    0.959E-02
DAV:   8    -0.993698643516E+03   -0.50705E-04   -0.16646E-03  1680   0.112E-01
   1 F= -.99369864E+03 E0= -.99369864E+03  d E =-.316290E-11  mag=    -0.0000

  free  energy   TOTEN  =      -993.69864352 eV
  energy  without entropy=     -993.69864352  energy(sigma->0) =     -993.69864352
```

At this charge every ion could keep its nominal one. It started from the perfect crystal's positions, slightly shaken. In 8 steps F fell by 2.65 eV, E0 ended at −993.6986 eV, and the largest force ended at 0.034 eV/Å. The cell's moment is 0.00 μB, against 0.00 without the defect. The relaxation and the second sampling of k took 9 min of wall time on 60 CPU cores.

Its atoms are F 1 to 54, Mg 55 to 60, Ni 61 to 66, Zn 67 to 71 and Cs 72 to 89. These are the relaxed atoms nearest to the defect, and any others that moved far, with the moments that VASP found in their spheres.

| Atom | From the defect (Å) | Offset x, y, z (Å) | Moved (Å) | Moment (μB) |
|---|---|---|---|---|
| F19 | 2.30 | 1.20 −1.81 −0.75 | 0.28 | 0.00 |
| F20 | 2.32 | 0.46 0.00 2.27 | 0.32 | 0.00 |
| F8 | 2.33 | −1.22 0.01 −1.98 | 0.27 | −0.04 |
| F21 | 2.33 | 1.21 1.84 −0.77 | 0.32 | 0.00 |
| F18 | 2.37 | −1.81 −1.46 0.48 | 0.30 | −0.03 |
| F7 | 2.38 | −1.81 1.46 0.48 | 0.30 | −0.04 |
| Ni62 | 2.62 | −2.56 0.00 −0.57 | 0.09 | −1.81 |
| Cs80 | 3.20 | 3.11 0.01 0.76 | 0.45 | 0.00 |
| Cs78 | 3.37 | 1.57 0.01 −2.98 | 0.28 | 0.00 |
| Cs83 | 3.43 | 0.43 −2.87 1.83 | 0.25 | 0.00 |
| Cs77 | 3.43 | 0.44 2.88 1.82 | 0.25 | 0.00 |
| Cs75 | 3.75 | −1.22 −2.93 −2.00 | 0.16 | 0.00 |
| Cs87 | 3.76 | −1.21 2.94 −2.00 | 0.15 | 0.00 |
| Cs79 | 3.82 | −2.41 0.00 2.96 | 0.11 | 0.00 |

VASP's levels round the last filled one were these, in eV.

```
 spin component 1
 k-point     1 :       0.1880   -0.2300   -0.2080
  band No.  band energies     occupation
    332      -0.9275      1.00000
    333      -0.9125      1.00000
    334      -0.8974      1.00000
    335       0.1107      1.00000
    336       0.1164      1.00000
    337       0.1451      1.00000
    338       4.5778      0.00000
    339       4.5913      0.00000
    340       4.6288      0.00000
    341       4.6361      0.00000
    342       5.2787      0.00000
    343       5.4676      0.00000
 spin component 2
 k-point     1 :       0.1880   -0.2300   -0.2080
  band No.  band energies     occupation
    332      -0.8305      1.00000
    333      -0.5172      1.00000
    334      -0.5122      1.00000
    335      -0.4799      1.00000
    336      -0.1347      1.00000
    337      -0.1255      1.00000
    338       4.4884      0.00000
    339       4.5017      0.00000
    340       4.5261      0.00000
    341       4.5318      0.00000
    342       4.5809      0.00000
    343       4.6496      0.00000
```

The mean potential at the atoms differs from the perfect cell's so that +0.048 eV is added to each, and the perfect cell's highest filled level, −0.727 eV, is taken away. The shares are from VASP's projections on the atoms.

| Spin | Band | Level (eV) | Filling | Atoms spanned | Largest shares |
|---|---|---|---|---|---|
| up | 335 | 0.89 | 1.00 | 1.8 | Ni62 73%, F18 10%, F7 10% |
| up | 336 | 0.89 | 1.00 | 1.8 | Ni62 73%, F8 11%, F7 7% |
| up | 337 | 0.92 | 1.00 | 1.8 | Ni62 73%, F8 10%, F18 7% |
| up | 338 | 5.35 | 0.00 | 2.1 | Ni64 62%, Ni66 28% |
| up | 339 | 5.37 | 0.00 | 2.2 | Ni66 62%, Ni64 28% |
| up | 340 | 5.40 | 0.00 | 2.3 | Ni64 59%, Ni66 31% |
| down | 333 | 0.26 | 1.00 | 3 | Ni62 52%, F18 16%, F7 15% |
| down | 334 | 0.26 | 1.00 | 3 | Ni62 52%, F8 16%, F7 14% |
| down | 335 | 0.29 | 1.00 | 3.1 | Ni62 52%, F8 17%, F18 12% |
| down | 336 | 0.64 | 1.00 | 3.6 | Ni62 44%, F18 20%, F7 19% |
| down | 337 | 0.65 | 1.00 | 3.6 | Ni62 44%, F8 25%, F15 9% |
| down | 338 | 5.26 | 0.00 | 1.3 | Ni63 88%, F34 3%, F45 3% |
| down | 339 | 5.28 | 0.00 | 1.3 | Ni63 89%, F23 3%, F35 3% |
| down | 340 | 5.30 | 0.00 | 1.3 | Ni61 88%, F14 3%, F13 3% |
| down | 341 | 5.31 | 0.00 | 1.3 | Ni61 89%, F17 3%, F5 3% |
| down | 342 | 5.36 | 0.00 | 1.2 | Ni65 89%, F53 3%, F41 3% |

VASP's potentials at the atoms were these, in eV.

```
       1 -82.1589       2 -82.3206       3 -82.1475       4 -81.3177       5 -82.0187
       6 -81.9005       7 -80.4168       8 -80.4018       9 -81.8261      10 -82.1971
      11 -81.9911      12 -82.1886      13 -82.0172      14 -81.8437      15 -81.3099
      16 -82.0373      17 -81.8164      18 -80.4220      19 -80.5553      20 -81.0624
      21 -80.5617      22 -81.7863      23 -81.9824      24 -81.7924      25 -81.9918
      26 -82.0425      27 -81.8339      28 -82.0527      29 -81.9493      30 -82.0866
      31 -81.9921      32 -81.9313      33 -81.7627      34 -81.9870      35 -81.8916
      36 -81.9557      37 -82.2053      38 -82.4289      39 -82.2027      40 -81.8973
      41 -82.1593      42 -81.3222      43 -81.9245      44 -81.9877      45 -81.9703
      46 -82.2947      47 -82.0261      48 -82.2916      49 -81.7884      50 -81.8571
      51 -81.7660      52 -81.8076      53 -81.8016      54 -81.9832      55 -41.4348
      56 -41.6341      57 -41.2826      58 -41.7890      59 -41.2757      60 -41.7401
      61 -95.7028      62 -94.6818      63 -95.7364      64 -95.6341      65 -95.6202
      66 -95.6282      67 -42.1079      68 -42.0756      69 -42.0488      70 -42.0485
      71 -41.7108      72 -53.7831      73 -53.8994      74 -53.6140      75 -53.4431
      76 -53.5848      77 -53.5419      78 -53.4689      79 -53.5609      80 -53.8035
      81 -53.8595      82 -53.8532      83 -53.5547      84 -53.7834      85 -53.9413
      86 -53.6160      87 -53.4411      88 -53.8048      89 -53.8674
```

The point-charge model gives +1.207 eV for the images. Beyond 5.94 Å the 44 far atoms' potentials differ from the model's by +0.041 V, with a scatter of 0.059 V. So E_corr = 1.207 − (−2)(0.041) = +1.288 eV.

E_defect − E_perfect = −993.6986 − (−1008.4808) = 14.782 eV.

With the second sampling of k the same atoms gave this.

```
   1 F= -.99362642E+03 E0= -.99362642E+03  d E =-.482707E-25  mag=    -0.0000
```

There the difference is −993.6264 − (−1008.4069) = 14.780 eV. The error bar is √(0.002² + 0.117² + 0.001²), which is rounded to 0.12 eV.

Against the pure elements, with E_F = 0, E_f = 14.782 + (1.288) + (−8.562) + (−2)(−0.714) = 8.94 ± 0.12 eV. It becomes 8.94 + (−5.66) = 3.28 eV when F-rich and 8.94 + (0.00) = 8.94 eV when F-poor.

##### Its transition levels

Its lowest states cross where E_F = (8.94 − (7.21))/1 = 1.72 eV, from −1 to −2.

#### The Zn interstitial, from void 8

##### Charge +2

VASP printed this energy after each step of the relaxation, in eV, and then these last iterations.

```
   1 F= -.10176561E+04 E0= -.10176561E+04  d E =-.127421E-30  mag=     0.0000
   1 F= -.10188747E+04 E0= -.10188747E+04  d E =-.101887E+04  mag=    -0.0000
   2 F= -.10189629E+04 E0= -.10189629E+04  d E =-.101896E+04  mag=    -0.0000
   3 F= -.10192510E+04 E0= -.10192510E+04  d E =-.101925E+04  mag=    -0.0000
   4 F= -.10192873E+04 E0= -.10192873E+04  d E =-.101929E+04  mag=    -0.0000
   5 F= -.10193008E+04 E0= -.10193008E+04  d E =-.101930E+04  mag=    -0.0000
   6 F= -.10193045E+04 E0= -.10193045E+04  d E =-.101930E+04  mag=    -0.0000
   7 F= -.10193059E+04 E0= -.10193059E+04  d E =-.101931E+04  mag=    -0.0000
   8 F= -.10193076E+04 E0= -.10193076E+04  d E =-.101931E+04  mag=    -0.0000
   9 F= -.10193084E+04 E0= -.10193084E+04  d E =-.101931E+04  mag=    -0.0000
   1 F= -.10193087E+04 E0= -.10193087E+04  d E =-.650651E-27  mag=    -0.0000
   1 F= -.10193091E+04 E0= -.10193091E+04  d E =-.128587E-27  mag=    -0.0000

       N       E                     dE             d eps       ncg     rms          rms(c)
...
DAV:   7    -0.101931126832E+04    0.31385E-02   -0.16821E-02  2175   0.616E-01    0.141E-01
DAV:   8    -0.101931122496E+04    0.43352E-04   -0.50891E-03  1950   0.210E-01    0.206E-01
DAV:   9    -0.101930973451E+04    0.14905E-02   -0.39845E-03  2145   0.305E-01    0.668E-02
DAV:  10    -0.101930909631E+04    0.63820E-03   -0.19824E-03  1665   0.361E-01    0.458E-02
DAV:  11    -0.101930918516E+04   -0.88848E-04   -0.29127E-03  1920   0.163E-01    0.666E-02
DAV:  12    -0.101930914619E+04    0.38967E-04   -0.50329E-04  1020   0.839E-02
   1 F= -.10193091E+04 E0= -.10193091E+04  d E =-.128587E-27  mag=    -0.0000

  free  energy   TOTEN  =     -1019.30914619 eV
  energy  without entropy=    -1019.30914619  energy(sigma->0) =    -1019.30914619
```

At this charge every ion could keep its nominal one. It started from PET-MAD's structure, slightly shaken. In 12 steps F fell by 1.65 eV, E0 ended at −1019.3092 eV, and the largest force ended at 0.020 eV/Å. The cell's moment is 0.00 μB, against 0.00 without the defect. The relaxation and the second sampling of k took 18 min of wall time on 60 CPU cores.

Its atoms are F 1 to 54, Mg 55 to 60, Ni 61 to 66, Zn 67 to 73 and Cs 74 to 91. These are the relaxed atoms nearest to the defect, and any others that moved far, with the moments that VASP found in their spheres.

| Atom | From the defect (Å) | Offset x, y, z (Å) | Moved (Å) | Moment (μB) |
|---|---|---|---|---|
| Zn73 (the defect's) | 0.00 | 0.00 0.00 0.00 |  | −0.01 |
| F25 | 1.85 | −0.01 −1.58 −0.96 | 0.19 | −0.01 |
| F18 | 1.85 | −0.01 1.58 −0.96 | 0.20 | −0.01 |
| F35 | 1.85 | −0.57 0.00 1.76 | 0.16 | 0.01 |
| Cs85 | 2.81 | 2.74 0.01 0.62 | 0.61 | 0.00 |
| Cs76 | 2.95 | −2.87 0.00 −0.70 | 0.45 | 0.00 |
| F46 | 3.66 | 1.53 −1.45 2.99 | 0.10 | 0.00 |
| F38 | 3.66 | 2.13 −2.94 0.47 | 0.11 | 0.00 |
| F30 | 3.67 | 1.53 1.47 3.00 | 0.09 | 0.00 |
| F20 | 3.67 | 2.13 2.96 0.47 | 0.10 | 0.00 |
| Cs81 | 3.68 | −0.90 3.17 1.63 | 0.14 | 0.00 |
| Cs87 | 3.68 | −0.91 −3.17 1.64 | 0.15 | 0.00 |
| Cs77 | 3.71 | 0.35 0.00 −3.69 | 0.12 | 0.00 |
| F39 | 3.72 | 2.74 −1.46 −2.05 | 0.09 | 0.00 |

These pairs are much closer than any of their kind in the perfect crystal: Cs–Zn at 2.81 Å and Cs–Zn at 2.95 Å.

VASP's levels round the last filled one were these, in eV.

```
 spin component 1
 k-point     1 :       0.1880   -0.2300   -0.2080
  band No.  band energies     occupation
    342      -0.6162      1.00000
    343      -0.5862      1.00000
    344      -0.5823      1.00000
    345      -0.5482      1.00000
    346      -0.4783      1.00000
    347      -0.4763      1.00000
    348       3.6253      0.00000
    349       4.5230      0.00000
    350       4.7087      0.00000
    351       4.7665      0.00000
    352       4.7768      0.00000
    353       5.0673      0.00000
 spin component 2
 k-point     1 :       0.1880   -0.2300   -0.2080
  band No.  band energies     occupation
    342      -0.5766      1.00000
    343      -0.5634      1.00000
    344      -0.5222      1.00000
    345      -0.5130      1.00000
    346      -0.4838      1.00000
    347      -0.4760      1.00000
    348       3.7099      0.00000
    349       4.5800      0.00000
    350       4.7798      0.00000
    351       5.0211      0.00000
    352       5.0543      0.00000
    353       5.0636      0.00000
```

The mean potential at the atoms differs from the perfect cell's so that −0.050 eV is added to each, and the perfect cell's highest filled level, −0.727 eV, is taken away. The shares are from VASP's projections on the atoms.

| Spin | Band | Level (eV) | Filling | Atoms spanned | Largest shares |
|---|---|---|---|---|---|
| up | 345 | 0.13 | 1.00 | 4.2 | Ni65 43%, F50 17%, F49 15% |
| up | 346 | 0.20 | 1.00 | 1.6 | Ni66 79%, F44 5%, F51 4% |
| up | 347 | 0.20 | 1.00 | 1.6 | Ni66 78%, F54 4%, F43 4% |
| up | 348 | 4.30 | 0.00 | 5.3 | Zn73 38%, Ni62 12%, Ni64 12% |
| up | 349 | 5.20 | 0.00 | 2.4 | Ni62 46%, Ni64 45% |
| up | 350 | 5.39 | 0.00 | 3.2 | Ni64 40%, Ni62 39%, Zn73 4% |
| down | 342 | 0.10 | 1.00 | 3.6 | Ni66 45%, F40 18%, F43 17% |
| down | 343 | 0.11 | 1.00 | 3.7 | Ni66 45%, F51 14%, F44 14% |
| down | 344 | 0.16 | 1.00 | 2 | Ni61 70%, Ni65 9%, F17 4% |
| down | 345 | 0.16 | 1.00 | 1.7 | Ni61 77%, F27 4%, F16 4% |
| down | 346 | 0.19 | 1.00 | 1.8 | Ni65 75%, F9 5%, F52 4% |
| down | 347 | 0.20 | 1.00 | 1.9 | Ni65 73%, Ni61 6%, F41 4% |
| down | 348 | 4.39 | 0.00 | 4.8 | Zn73 40%, Ni63 17%, Cs85 9% |
| down | 349 | 5.26 | 0.00 | 1.4 | Ni63 83%, F23 3%, F35 3% |

VASP's potentials at the atoms were these, in eV.

```
       1 -81.8576       2 -81.9725       3 -81.8839       4 -81.5728       5 -81.5710
       6 -81.5588       7 -81.8549       8 -81.8728       9 -81.3158      10 -81.7444
      11 -81.5749      12 -81.7457      13 -81.5514      14 -81.3501      15 -81.5396
      16 -81.6977      17 -81.3492      18 -83.6372      19 -81.9555      20 -82.0578
      21 -82.0106      22 -81.5206      23 -81.6679      24 -81.3447      25 -83.6504
      26 -81.8777      27 -81.4251      28 -81.7547      29 -81.5887      30 -81.9330
      31 -81.6547      32 -81.7039      33 -81.5273      34 -81.6510      35 -83.7858
      36 -81.8756      37 -82.0363      38 -82.0740      39 -81.9566      40 -81.3490
      41 -81.5142      42 -81.5289      43 -81.5057      44 -81.5266      45 -81.7024
      46 -81.9332      47 -81.8290      48 -81.7548      49 -81.6701      50 -81.3708
      51 -81.5965      52 -81.5261      53 -81.3367      54 -81.5081      55 -41.3628
      56 -41.2323      57 -41.3456      58 -41.6242      59 -41.3472      60 -41.1993
      61 -95.1863      62 -95.5645      63 -95.5704      64 -95.5605      65 -95.1519
      66 -95.1487      67 -41.8975      68 -41.6315      69 -41.9090      70 -41.6498
      71 -41.6519      72 -41.6220      73 -44.2244      74 -53.2640      75 -53.2733
      76 -54.0291      77 -53.4402      78 -53.3700      79 -53.3352      80 -53.2240
      81 -53.5099      82 -53.4533      83 -53.4258      84 -53.3636      85 -54.0707
      86 -53.3353      87 -53.5289      88 -53.4450      89 -53.2950      90 -53.2508
      91 -53.3252
```

The point-charge model gives +1.207 eV for the images. Beyond 5.94 Å the 37 far atoms' potentials differ from the model's by −0.036 V, with a scatter of 0.037 V. So E_corr = 1.207 − (+2)(−0.036) = +1.278 eV.

E_defect − E_perfect = −1019.3092 − (−1008.4808) = −10.828 eV.

With the second sampling of k the same atoms gave this.

```
   1 F= -.10192394E+04 E0= -.10192394E+04  d E =-.847089E-25  mag=    -0.0001
```

There the difference is −1019.2394 − (−1008.4069) = −10.832 eV. The error bar is √(0.004² + 0.074² + 0.000²), which is rounded to 0.08 eV.

Against the pure elements, with E_F = 0, E_f = −10.828 + (1.278) − (−8.562) + (+2)(−0.714) = −2.42 ± 0.08 eV. It becomes −2.42 − (−5.66) = 3.24 eV when F-rich and −2.42 − (0.00) = −2.42 eV when F-poor.

##### Charge +1

VASP printed this energy after each step of the relaxation, in eV, and then these last iterations.

```
   1 F= -.10141036E+04 E0= -.10141013E+04  d E =-.467268E-02  mag=    -0.6954
   1 F= -.10154656E+04 E0= -.10154656E+04  d E =-.101547E+04  mag=     0.9994
   2 F= -.10157388E+04 E0= -.10157388E+04  d E =-.101574E+04  mag=     1.0014
   3 F= -.10159752E+04 E0= -.10159752E+04  d E =-.101598E+04  mag=     1.0004
   4 F= -.10160135E+04 E0= -.10160135E+04  d E =-.101601E+04  mag=     1.0003
   5 F= -.10160493E+04 E0= -.10160493E+04  d E =-.101605E+04  mag=     1.0008
   6 F= -.10160780E+04 E0= -.10160780E+04  d E =-.101608E+04  mag=     0.9997
   7 F= -.10160998E+04 E0= -.10160998E+04  d E =-.101610E+04  mag=     1.0003
   8 F= -.10161149E+04 E0= -.10161149E+04  d E =-.101611E+04  mag=     1.0005
   9 F= -.10161239E+04 E0= -.10161239E+04  d E =-.101612E+04  mag=     0.9997
  10 F= -.10161278E+04 E0= -.10161278E+04  d E =-.101613E+04  mag=     1.0003
  11 F= -.10161297E+04 E0= -.10161297E+04  d E =-.101613E+04  mag=     1.0006
  12 F= -.10161294E+04 E0= -.10161294E+04  d E =-.101613E+04  mag=     1.0011
  13 F= -.10161307E+04 E0= -.10161307E+04  d E =-.101613E+04  mag=     1.0000
   1 F= -.10161307E+04 E0= -.10161307E+04  d E =-.802039E-32  mag=     1.0000

       N       E                     dE             d eps       ncg     rms          rms(c)
...
DAV:   6    -0.101613518673E+04    0.30203E-03   -0.45303E-03  1695   0.181E-01    0.381E-01
DAV:   7    -0.101613257802E+04    0.26087E-02   -0.65632E-03  2265   0.581E-01    0.186E-01
DAV:   8    -0.101613211709E+04    0.46093E-03   -0.69334E-03  2085   0.458E-01    0.190E-01
DAV:   9    -0.101613115160E+04    0.96550E-03   -0.74134E-03  2235   0.431E-01    0.959E-02
DAV:  10    -0.101613081705E+04    0.33454E-03   -0.16718E-03  1800   0.360E-01    0.593E-02
DAV:  11    -0.101613074108E+04    0.75972E-04   -0.10517E-03  1290   0.115E-01
   1 F= -.10161307E+04 E0= -.10161307E+04  d E =-.802039E-32  mag=     1.0000

  free  energy   TOTEN  =     -1016.13074108 eV
  energy  without entropy=    -1016.13074108  energy(sigma->0) =    -1016.13074108
```

It has 1 electron more than the nominal charges would give. It started from PET-MAD's structure, with the bonds round one or two ions bent to hold the extra charge, slightly shaken. In 15 steps F fell by 2.03 eV, E0 ended at −1016.1307 eV, and the largest force ended at 0.039 eV/Å. The cell's moment is 1.00 μB, against 0.00 without the defect. The relaxation and the second sampling of k took 28 min of wall time on 60 CPU cores.

Its atoms are F 1 to 54, Mg 55 to 60, Ni 61 to 66, Zn 67 to 73 and Cs 74 to 91. These are the relaxed atoms nearest to the defect, and any others that moved far, with the moments that VASP found in their spheres.

| Atom | From the defect (Å) | Offset x, y, z (Å) | Moved (Å) | Moment (μB) |
|---|---|---|---|---|
| Zn73 (the defect's) | 0.00 | 0.00 0.00 0.00 |  | 0.35 |
| F25 | 2.01 | −0.33 −1.68 −1.05 | 0.18 | 0.02 |
| F18 | 2.01 | −0.35 1.67 −1.06 | 0.20 | 0.02 |
| F35 | 2.03 | −0.89 0.01 1.83 | 0.11 | 0.07 |
| Cs85 | 2.88 | 2.79 0.02 0.68 | 0.88 | 0.06 |
| Cs76 | 3.10 | −3.02 0.00 −0.70 | 0.39 | 0.01 |
| F38 | 3.57 | 1.94 −2.96 0.46 | 0.08 | 0.00 |
| F20 | 3.58 | 1.93 2.98 0.47 | 0.08 | 0.00 |
| F19 | 3.60 | 2.55 1.47 −2.08 | 0.06 | 0.00 |
| F46 | 3.60 | 1.34 −1.46 3.01 | 0.07 | 0.00 |
| F39 | 3.61 | 2.56 −1.46 −2.08 | 0.06 | 0.00 |
| F30 | 3.61 | 1.33 1.48 3.01 | 0.07 | 0.00 |
| Cs77 | 3.64 | 0.12 −0.01 −3.64 | 0.07 | 0.00 |
| Cs87 | 3.66 | −1.10 −3.10 1.60 | 0.08 | 0.00 |

These pairs are much closer than any of their kind in the perfect crystal: Cs–Zn at 2.88 Å.

VASP's levels round the last filled one were these, in eV.

```
 spin component 1
 k-point     1 :       0.1880   -0.2300   -0.2080
  band No.  band energies     occupation
    343      -0.6331      1.00000
    344      -0.5830      1.00000
    345      -0.5566      1.00000
    346      -0.5457      1.00000
    347      -0.5254      1.00000
    348       2.7026      1.00000
    349       4.7782      0.00000
    350       4.8757      0.00000
    351       4.9109      0.00000
    352       4.9293      0.00000
    353       4.9751      0.00000
    354       5.0727      0.00000
 spin component 2
 k-point     1 :       0.1880   -0.2300   -0.2080
  band No.  band energies     occupation
    342      -0.6714      1.00000
    343      -0.5892      1.00000
    344      -0.5672      1.00000
    345      -0.5554      1.00000
    346      -0.5483      1.00000
    347      -0.5259      1.00000
    348       3.8659      0.00000
    349       4.8306      0.00000
    350       4.8358      0.00000
    351       4.9435      0.00000
    352       4.9707      0.00000
    353       5.0503      0.00000
```

The mean potential at the atoms differs from the perfect cell's so that −0.061 eV is added to each, and the perfect cell's highest filled level, −0.727 eV, is taken away. The shares are from VASP's projections on the atoms.

| Spin | Band | Level (eV) | Filling | Atoms spanned | Largest shares |
|---|---|---|---|---|---|
| up | 345 | 0.11 | 1.00 | 4.9 | Ni66 39%, Ni65 20%, F50 7% |
| up | 346 | 0.12 | 1.00 | 4.2 | Ni66 44%, Ni65 17%, F50 6% |
| up | 347 | 0.14 | 1.00 | 1.8 | Ni66 74%, F44 6%, F51 4% |
| up | 348 | 3.37 | 1.00 | 3.4 | Zn73 52%, Cs85 11%, F35 7% |
| up | 349 | 5.44 | 0.00 | 2.4 | Ni62 49%, Ni64 41% |
| down | 345 | 0.11 | 1.00 | 5.3 | Ni65 32%, Ni61 24%, Ni66 13% |
| down | 346 | 0.12 | 1.00 | 4 | Ni61 35%, Ni65 35%, Ni66 6% |
| down | 347 | 0.14 | 1.00 | 1.8 | Ni65 74%, F50 5%, F49 4% |
| down | 348 | 4.53 | 0.00 | 4.1 | Zn73 46%, Ni63 13%, Cs85 7% |

VASP's potentials at the atoms were these, in eV.

```
       1 -81.8922       2 -82.0493       3 -81.9055       4 -81.5341       5 -81.6171
       6 -81.4930       7 -81.7543       8 -81.8104       9 -81.4125      10 -81.8570
      11 -81.6638      12 -81.8581      13 -81.5911      14 -81.4607      15 -81.4917
      16 -81.8791      17 -81.4490      18 -82.7079      19 -81.9440      20 -82.0478
      21 -81.9021      22 -81.5118      23 -81.6977      24 -81.4223      25 -82.7127
      26 -81.7801      27 -81.5457      28 -81.8751      29 -81.7139      30 -81.9262
      31 -81.6442      32 -81.5924      33 -81.4818      34 -81.6505      35 -82.6998
      36 -81.7390      37 -81.9204      38 -82.0493      39 -81.9479      40 -81.4136
      41 -81.5692      42 -81.5359      43 -81.5872      44 -81.6353      45 -81.5836
      46 -81.9218      47 -81.7527      48 -81.8631      49 -81.8616      50 -81.4953
      51 -81.7710      52 -81.5851      53 -81.4260      54 -81.5956      55 -41.3983
      56 -41.3491      57 -41.3597      58 -41.5790      59 -41.4428      60 -41.3059
      61 -95.2415      62 -95.3045      63 -95.4399      64 -95.2907      65 -95.2153
      66 -95.2132      67 -41.8699      68 -41.7363      69 -41.8619      70 -41.6999
      71 -41.7431      72 -41.7376      73 -42.4087      74 -53.2982      75 -53.5587
      76 -53.8088      77 -53.4774      78 -53.5159      79 -53.3995      80 -53.3286
      81 -53.5240      82 -53.5673      83 -53.4546      84 -53.4275      85 -53.4204
      86 -53.3372      87 -53.5238      88 -53.5718      89 -53.3780      90 -53.3310
      91 -53.4027
```

The point-charge model gives +0.302 eV for the images. Beyond 5.94 Å the 34 far atoms' potentials differ from the model's by −0.059 V, with a scatter of 0.047 V. So E_corr = 0.302 − (+1)(−0.059) = +0.361 eV.

E_defect − E_perfect = −1016.1307 − (−1008.4808) = −7.650 eV.

With the second sampling of k the same atoms gave this.

```
   1 F= -.10160582E+04 E0= -.10160582E+04  d E =-.212094E-14  mag=     0.9999
```

There the difference is −1016.0582 − (−1008.4069) = −7.651 eV. The error bar is √(0.001² + 0.047² + 0.001²), which is rounded to 0.05 eV.

Against the pure elements, with E_F = 0, E_f = −7.650 + (0.361) − (−8.562) + (+1)(−0.714) = 0.56 ± 0.05 eV. It becomes 0.56 − (−5.66) = 6.22 eV when F-rich and 0.56 − (0.00) = 0.56 eV when F-poor.

##### Charge 0

VASP printed this energy after each step of the relaxation, in eV, and then these last iterations.

```
   1 F= -.10102116E+04 E0= -.10102116E+04  d E =-.653686E-05  mag=    -0.0004
   1 F= -.10111721E+04 E0= -.10111721E+04  d E =-.101117E+04  mag=     0.0339
   2 F= -.10117357E+04 E0= -.10117357E+04  d E =-.101174E+04  mag=     0.0378
   3 F= -.10119741E+04 E0= -.10119741E+04  d E =-.101197E+04  mag=    -0.0102
   4 F= -.10123778E+04 E0= -.10123778E+04  d E =-.101238E+04  mag=     0.0013
   5 F= -.10125346E+04 E0= -.10125346E+04  d E =-.101253E+04  mag=    -0.0013
   6 F= -.10126222E+04 E0= -.10126222E+04  d E =-.101262E+04  mag=    -0.0008
   7 F= -.10126423E+04 E0= -.10126423E+04  d E =-.101264E+04  mag=    -0.0012
   8 F= -.10126725E+04 E0= -.10126725E+04  d E =-.101267E+04  mag=     0.0015
   9 F= -.10126852E+04 E0= -.10126852E+04  d E =-.101269E+04  mag=     0.0001
  10 F= -.10127066E+04 E0= -.10127066E+04  d E =-.101271E+04  mag=     0.0011
  11 F= -.10127166E+04 E0= -.10127166E+04  d E =-.101272E+04  mag=    -0.0011
  12 F= -.10127246E+04 E0= -.10127246E+04  d E =-.101272E+04  mag=     0.0004
  13 F= -.10127258E+04 E0= -.10127258E+04  d E =-.101273E+04  mag=    -0.0012
  14 F= -.10127308E+04 E0= -.10127308E+04  d E =-.101273E+04  mag=     0.0009
  15 F= -.10127325E+04 E0= -.10127325E+04  d E =-.101273E+04  mag=     0.0009
  16 F= -.10127354E+04 E0= -.10127354E+04  d E =-.101274E+04  mag=    -0.0000
  17 F= -.10127366E+04 E0= -.10127366E+04  d E =-.101274E+04  mag=    -0.0012
  18 F= -.10127372E+04 E0= -.10127372E+04  d E =-.101274E+04  mag=    -0.0005
   1 F= -.10127378E+04 E0= -.10127378E+04  d E =-.291731E-14  mag=     0.0000

       N       E                     dE             d eps       ncg     rms          rms(c)
...
DAV:   6    -0.101274013948E+04    0.31709E-03   -0.19414E-03  1590   0.113E-01    0.287E-01
DAV:   7    -0.101273857159E+04    0.15679E-02   -0.58712E-03  2235   0.439E-01    0.113E-01
DAV:   8    -0.101273856957E+04    0.20105E-05   -0.35221E-03  1980   0.223E-01    0.140E-01
DAV:   9    -0.101273797827E+04    0.59131E-03   -0.28678E-03  1950   0.251E-01    0.525E-02
DAV:  10    -0.101273773016E+04    0.24811E-03   -0.40149E-04   915   0.257E-01    0.339E-02
DAV:  11    -0.101273776194E+04   -0.31787E-04   -0.14067E-03  1590   0.114E-01
   1 F= -.10127378E+04 E0= -.10127378E+04  d E =-.291731E-14  mag=     0.0000

  free  energy   TOTEN  =     -1012.73776194 eV
  energy  without entropy=    -1012.73776194  energy(sigma->0) =    -1012.73776194
```

It has 2 electrons more than the nominal charges would give. It started from PET-MAD's structure, with the bonds round one or two ions bent to hold the extra charge, slightly shaken. In 20 steps F fell by 2.53 eV, E0 ended at −1012.7378 eV, and the largest force ended at 0.028 eV/Å. The cell's moment is 0.00 μB, against 0.00 without the defect. The relaxation and the second sampling of k took 30 min of wall time on 60 CPU cores.

Its atoms are F 1 to 54, Mg 55 to 60, Ni 61 to 66, Zn 67 to 73 and Cs 74 to 91. These are the relaxed atoms nearest to the defect, and any others that moved far, with the moments that VASP found in their spheres.

| Atom | From the defect (Å) | Offset x, y, z (Å) | Moved (Å) | Moment (μB) |
|---|---|---|---|---|
| Zn73 (the defect's) | 0.00 | 0.00 0.00 0.00 |  | −0.01 |
| F18 | 2.27 | −0.34 1.90 −1.19 | 0.23 | −0.04 |
| F25 | 2.27 | −0.35 −1.90 −1.20 | 0.23 | −0.04 |
| F35 | 2.28 | −1.06 0.00 2.02 | 0.21 | 0.04 |
| Cs85 | 2.88 | 2.79 −0.01 0.69 | 0.96 | 0.00 |
| Cs76 | 3.10 | −3.03 0.00 −0.70 | 0.31 | 0.00 |
| Cs77 | 3.59 | 0.04 −0.01 −3.59 | 0.02 | 0.00 |
| F38 | 3.60 | 1.89 −3.03 0.46 | 0.04 | 0.00 |
| Cs87 | 3.60 | −1.16 −3.04 1.54 | 0.02 | 0.00 |
| F20 | 3.60 | 1.89 3.03 0.46 | 0.04 | 0.00 |
| Cs81 | 3.60 | −1.16 3.04 1.54 | 0.02 | 0.00 |
| F19 | 3.61 | 2.51 1.49 −2.12 | 0.04 | 0.00 |
| F39 | 3.61 | 2.51 −1.49 −2.12 | 0.04 | 0.00 |
| F30 | 3.62 | 1.27 1.48 3.05 | 0.03 | 0.00 |

These pairs are much closer than any of their kind in the perfect crystal: Cs–Zn at 2.88 Å.

VASP's levels round the last filled one were these, in eV.

```
 spin component 1
 k-point     1 :       0.1880   -0.2300   -0.2080
  band No.  band energies     occupation
    343      -0.6014      1.00000
    344      -0.5727      1.00000
    345      -0.5443      1.00000
    346      -0.5183      1.00000
    347      -0.5014      1.00000
    348       2.9765      1.00000
    349       4.8578      0.00000
    350       4.9380      0.00000
    351       4.9590      0.00000
    352       4.9682      0.00000
    353       4.9874      0.00000
    354       5.0599      0.00000
 spin component 2
 k-point     1 :       0.1880   -0.2300   -0.2080
  band No.  band energies     occupation
    343      -0.6078      1.00000
    344      -0.5946      1.00000
    345      -0.5860      1.00000
    346      -0.5756      1.00000
    347      -0.5317      1.00000
    348       3.0143      1.00000
    349       4.8793      0.00000
    350       4.9020      0.00000
    351       4.9225      0.00000
    352       4.9867      0.00000
    353       4.9969      0.00000
    354       5.0129      0.00000
```

The mean potential at the atoms differs from the perfect cell's so that −0.063 eV is added to each, and the perfect cell's highest filled level, −0.727 eV, is taken away. The shares are from VASP's projections on the atoms.

| Spin | Band | Level (eV) | Filling | Atoms spanned | Largest shares |
|---|---|---|---|---|---|
| up | 345 | 0.12 | 1.00 | 2.4 | Ni64 62%, Ni62 17%, F36 3% |
| up | 346 | 0.15 | 1.00 | 1.6 | Ni62 78%, F42 5%, F18 4% |
| up | 347 | 0.16 | 1.00 | 1.6 | Ni64 79%, F22 5%, F25 4% |
| up | 348 | 3.64 | 1.00 | 2.9 | Zn73 58%, Cs85 8%, F35 6% |
| up | 349 | 5.52 | 0.00 | 1.2 | Ni66 90% |
| down | 347 | 0.13 | 1.00 | 1.7 | Ni63 77%, F23 5%, F35 4% |
| down | 348 | 3.68 | 1.00 | 2.8 | Zn73 58%, Cs85 8%, F25 6% |
| down | 349 | 5.54 | 0.00 | 1.3 | Ni61 88% |

E_defect − E_perfect = −1012.7378 − (−1008.4808) = −4.257 eV.

With the second sampling of k the same atoms gave this.

```
   1 F= -.10126590E+04 E0= -.10126590E+04  d E =-.113086E-26  mag=     0.0000
```

There the difference is −1012.6590 − (−1008.4069) = −4.252 eV. The error bar is √(0.005² + 0.001²), which is rounded to 0.01 eV.

Against the pure elements, with E_F = 0, E_f = −4.257 − (−8.562) = 4.31 ± 0.01 eV. It becomes 4.31 − (−5.66) = 9.96 eV when F-rich and 4.31 − (0.00) = 4.31 eV when F-poor.

##### Its transition levels

Its lowest states cross where E_F = (0.56 − (−2.42))/1 = 2.98 eV, from +2 to +1 and E_F = (4.31 − (0.56))/1 = 3.75 eV, from +1 to 0.

#### The Zn-on-Cs antisite, on site Cs4

##### Charge +1

VASP printed this energy after each step of the relaxation, in eV, and then these last iterations.

```
   1 F= -.98640318E+03 E0= -.98640318E+03  d E =-.541608E-32  mag=     0.0000
   1 F= -.98711503E+03 E0= -.98711503E+03  d E =-.987115E+03  mag=     0.0000
   2 F= -.98746469E+03 E0= -.98746469E+03  d E =-.987465E+03  mag=     0.0000
   3 F= -.98769358E+03 E0= -.98769358E+03  d E =-.987694E+03  mag=     0.0000
   4 F= -.98781409E+03 E0= -.98781409E+03  d E =-.987814E+03  mag=    -0.0000
   5 F= -.98806643E+03 E0= -.98806643E+03  d E =-.988066E+03  mag=     0.0000
   6 F= -.98843342E+03 E0= -.98843342E+03  d E =-.988433E+03  mag=    -0.0000
   7 F= -.98873959E+03 E0= -.98873959E+03  d E =-.988740E+03  mag=    -0.0000
   8 F= -.98881139E+03 E0= -.98881139E+03  d E =-.988811E+03  mag=     0.0000
   9 F= -.98900794E+03 E0= -.98900794E+03  d E =-.989008E+03  mag=    -0.0000
  10 F= -.98895467E+03 E0= -.98895467E+03  d E =-.988955E+03  mag=    -0.0000
  11 F= -.98917368E+03 E0= -.98917368E+03  d E =-.989174E+03  mag=     0.0000
  12 F= -.98924407E+03 E0= -.98924407E+03  d E =-.989244E+03  mag=     0.0000
  13 F= -.98930556E+03 E0= -.98930556E+03  d E =-.989306E+03  mag=     0.0000
  14 F= -.98933479E+03 E0= -.98933479E+03  d E =-.989335E+03  mag=     0.0000
  15 F= -.98935155E+03 E0= -.98935155E+03  d E =-.989352E+03  mag=     0.0000
  16 F= -.98936850E+03 E0= -.98936850E+03  d E =-.989369E+03  mag=     0.0000
  17 F= -.98937227E+03 E0= -.98937227E+03  d E =-.989372E+03  mag=     0.0000
  18 F= -.98937631E+03 E0= -.98937631E+03  d E =-.989376E+03  mag=     0.0000
  19 F= -.98938054E+03 E0= -.98938054E+03  d E =-.989381E+03  mag=     0.0000
  20 F= -.98938750E+03 E0= -.98938750E+03  d E =-.989388E+03  mag=     0.0000
  21 F= -.98941063E+03 E0= -.98941063E+03  d E =-.989411E+03  mag=     0.0000
  22 F= -.98914224E+03 E0= -.98914224E+03  d E =-.989142E+03  mag=    -0.0000
  23 F= -.98943334E+03 E0= -.98943334E+03  d E =-.989433E+03  mag=     0.0000
  24 F= -.98946881E+03 E0= -.98946881E+03  d E =-.989469E+03  mag=    -0.0000
  25 F= -.98948862E+03 E0= -.98948862E+03  d E =-.989489E+03  mag=    -0.0000
  26 F= -.98950397E+03 E0= -.98950397E+03  d E =-.989504E+03  mag=    -0.0000
  27 F= -.98951329E+03 E0= -.98951329E+03  d E =-.989513E+03  mag=    -0.0000
  28 F= -.98951644E+03 E0= -.98951644E+03  d E =-.989516E+03  mag=    -0.0000
  29 F= -.98951841E+03 E0= -.98951841E+03  d E =-.989518E+03  mag=    -0.0000
  30 F= -.98952219E+03 E0= -.98952219E+03  d E =-.989522E+03  mag=    -0.0000
  31 F= -.98952597E+03 E0= -.98952597E+03  d E =-.989526E+03  mag=     0.0000
  32 F= -.98952961E+03 E0= -.98952961E+03  d E =-.989530E+03  mag=    -0.0000
  33 F= -.98953589E+03 E0= -.98953589E+03  d E =-.989536E+03  mag=    -0.0000
  34 F= -.98955514E+03 E0= -.98955514E+03  d E =-.989555E+03  mag=    -0.0000
  35 F= -.98954139E+03 E0= -.98954139E+03  d E =-.989541E+03  mag=    -0.0000
  36 F= -.98958197E+03 E0= -.98958197E+03  d E =-.989582E+03  mag=    -0.0000
  37 F= -.98960253E+03 E0= -.98960253E+03  d E =-.989603E+03  mag=    -0.0000
  38 F= -.98966413E+03 E0= -.98966413E+03  d E =-.989664E+03  mag=     0.0000
  39 F= -.98966667E+03 E0= -.98966667E+03  d E =-.989667E+03  mag=     0.0000
  40 F= -.98971410E+03 E0= -.98971410E+03  d E =-.989714E+03  mag=     0.0000
  41 F= -.98973281E+03 E0= -.98973281E+03  d E =-.989733E+03  mag=     0.0000
  42 F= -.98975190E+03 E0= -.98975190E+03  d E =-.989752E+03  mag=     0.0000
  43 F= -.98975962E+03 E0= -.98975962E+03  d E =-.989760E+03  mag=     0.0000
  44 F= -.98976435E+03 E0= -.98976435E+03  d E =-.989764E+03  mag=     0.0000
  45 F= -.98976749E+03 E0= -.98976749E+03  d E =-.989767E+03  mag=     0.0000
   1 F= -.98976850E+03 E0= -.98976850E+03  d E =-.171348E-15  mag=     0.0000

       N       E                     dE             d eps       ncg     rms          rms(c)
...
DAV:   5    -0.989770430566E+03   -0.10481E-01   -0.10297E-01  1500   0.661E-01    0.354E-01
DAV:   6    -0.989770231113E+03    0.19945E-03   -0.23732E-03  1725   0.122E-01    0.317E-01
DAV:   7    -0.989769034398E+03    0.11967E-02   -0.30039E-03  2100   0.302E-01    0.165E-01
DAV:   8    -0.989768932398E+03    0.10200E-03   -0.24078E-03  2055   0.187E-01    0.115E-01
DAV:   9    -0.989768628334E+03    0.30406E-03   -0.13071E-03  1605   0.174E-01    0.755E-02
DAV:  10    -0.989768495084E+03    0.13325E-03   -0.68322E-04  1230   0.220E-01
   1 F= -.98976850E+03 E0= -.98976850E+03  d E =-.171348E-15  mag=     0.0000

  free  energy   TOTEN  =      -989.76849508 eV
  energy  without entropy=     -989.76849508  energy(sigma->0) =     -989.76849508
```

At this charge every ion could keep its nominal one. It started from the perfect crystal's positions, slightly shaken. In 47 steps F fell by 3.37 eV, E0 ended at −989.7685 eV, and the largest force ended at 0.043 eV/Å. The cell's moment is 0.00 μB, against 0.00 without the defect. The relaxation and the second sampling of k took 37 min of wall time on 60 CPU cores.

Its atoms are F 1 to 54, Mg 55 to 60, Ni 61 to 66, Zn 67 to 73 and Cs 74 to 90. These are the relaxed atoms nearest to the defect, and any others that moved far, with the moments that VASP found in their spheres.

| Atom | From the defect (Å) | Offset x, y, z (Å) | Moved (Å) | Moment (μB) |
|---|---|---|---|---|
| Zn69 (the defect's) | 0.00 | 0.00 0.00 0.00 | 1.59 | 0.00 |
| F17 | 1.93 | −1.42 −0.97 0.88 | 0.26 | 0.01 |
| F54 | 1.94 | −0.86 0.51 −1.66 | 0.31 | −0.01 |
| F2 | 2.00 | 1.09 1.64 −0.31 | 0.44 | 0.00 |
| F12 | 2.03 | 0.54 0.36 1.92 | 0.38 | 0.00 |
| Cs75 | 3.16 | −2.04 2.27 0.82 | 0.31 | 0.00 |
| Mg56 | 3.16 | −0.55 −1.05 2.93 | 0.09 | 0.00 |
| Zn71 | 3.21 | 1.78 2.10 1.66 | 0.06 | 0.00 |
| Zn72 | 3.23 | 0.74 2.04 −2.39 | 0.12 | 0.00 |
| F28 | 3.38 | 0.58 −2.46 2.25 | 0.03 | 0.00 |
| F7 | 3.40 | −0.92 −2.69 −1.87 | 0.04 | −0.03 |
| F1 | 3.46 | 1.80 0.49 −2.91 | 0.04 | 0.00 |
| F31 | 3.59 | 3.28 0.79 1.24 | 0.05 | 0.03 |
| F14 | 3.73 | −1.99 0.29 3.14 | 0.17 | 0.03 |

These pairs are much closer than any of their kind in the perfect crystal: Mg–Zn at 3.16 Å.

VASP's levels round the last filled one were these, in eV.

```
 spin component 1
 k-point     1 :       0.1880   -0.2300   -0.2080
  band No.  band energies     occupation
    338      -0.7959      1.00000
    339      -0.7563      1.00000
    340      -0.6874      1.00000
    341      -0.6694      1.00000
    342      -0.6465      1.00000
    343      -0.6192      1.00000
    344       3.3175      0.00000
    345       4.1684      0.00000
    346       4.4449      0.00000
    347       4.8459      0.00000
    348       4.8670      0.00000
    349       4.8909      0.00000
 spin component 2
 k-point     1 :       0.1880   -0.2300   -0.2080
  band No.  band energies     occupation
    338      -0.7847      1.00000
    339      -0.7628      1.00000
    340      -0.7522      1.00000
    341      -0.7326      1.00000
    342      -0.7107      1.00000
    343      -0.6587      1.00000
    344       3.3215      0.00000
    345       4.1992      0.00000
    346       4.4813      0.00000
    347       4.6509      0.00000
    348       4.7219      0.00000
    349       4.7786      0.00000
```

The mean potential at the atoms differs from the perfect cell's so that +0.125 eV is added to each, and the perfect cell's highest filled level, −0.727 eV, is taken away. The shares are from VASP's projections on the atoms.

| Spin | Band | Level (eV) | Filling | Atoms spanned | Largest shares |
|---|---|---|---|---|---|
| up | 340 | 0.16 | 1.00 | 1.8 | Ni62 75%, F8 5%, F15 4% |
| up | 341 | 0.18 | 1.00 | 1.8 | Ni62 74%, F7 5%, F18 5% |
| up | 342 | 0.21 | 1.00 | 1.7 | Ni64 77%, F36 4%, F6 4% |
| up | 343 | 0.23 | 1.00 | 1.8 | Ni64 75%, F33 7%, F26 4% |
| up | 344 | 4.17 | 0.00 | 3.7 | Zn69 49%, Ni66 15%, F17 6% |
| up | 345 | 5.02 | 0.00 | 1.3 | Ni66 86%, F24 4%, F54 3% |
| up | 346 | 5.30 | 0.00 | 1.3 | Ni66 89%, F51 3%, F40 3% |
| down | 341 | 0.12 | 1.00 | 1.9 | Ni65 73%, F41 5%, F52 4% |
| down | 342 | 0.14 | 1.00 | 1.8 | Ni65 75%, F52 7%, F9 4% |
| down | 343 | 0.19 | 1.00 | 3.7 | Ni64 44%, F33 21%, F26 15% |
| down | 344 | 4.17 | 0.00 | 3.7 | Zn69 49%, Ni61 14%, F54 6% |
| down | 345 | 5.05 | 0.00 | 1.3 | Ni61 86%, F5 4%, F17 3% |
| down | 346 | 5.33 | 0.00 | 1.3 | Ni61 89%, F16 3%, F13 3% |

VASP's potentials at the atoms were these, in eV.

```
       1 -82.2186       2 -83.5179       3 -82.3551       4 -81.5708       5 -81.9261
       6 -81.5020       7 -81.5481       8 -81.6695       9 -81.7143      10 -82.3275
      11 -81.7436      12 -83.4131      13 -81.8707      14 -82.0984      15 -81.5635
      16 -81.9022      17 -83.2583      18 -81.6099      19 -81.8463      20 -81.9039
      21 -81.8335      22 -81.5028      23 -82.0213      24 -81.7455      25 -81.6905
      26 -81.7046      27 -82.0887      28 -82.0959      29 -82.1610      30 -81.7466
      31 -81.7804      32 -81.6163      33 -81.3419      34 -82.0052      35 -81.6072
      36 -81.6902      37 -81.9811      38 -82.1208      39 -81.9816      40 -81.7758
      41 -81.6044      42 -81.6270      43 -82.2885      44 -82.2610      45 -81.5863
      46 -81.9909      47 -81.8301      48 -82.0306      49 -81.7947      50 -81.6050
      51 -81.8254      52 -81.5286      53 -81.6577      54 -83.1078      55 -41.5221
      56 -42.0290      57 -41.3696      58 -41.4999      59 -41.6684      60 -41.6341
      61 -95.8838      62 -95.3665      63 -95.5309      64 -95.3152      65 -95.4240
      66 -95.9134      67 -41.6232      68 -41.9051      69 -43.7850      70 -41.7937
      71 -42.2709      72 -42.3495      73 -41.6151      74 -53.5630      75 -54.0518
      76 -53.6227      77 -53.6294      78 -53.6246      79 -53.6900      80 -53.5414
      81 -53.5896      82 -53.6560      83 -53.5833      84 -53.4655      85 -53.5121
      86 -53.4863      87 -53.6261      88 -53.4785      89 -53.6168      90 -53.7507
```

The point-charge model gives +0.302 eV for the images. Beyond 5.94 Å the 35 far atoms' potentials differ from the model's by +0.081 V, with a scatter of 0.082 V. So E_corr = 0.302 − (+1)(0.081) = +0.220 eV.

E_defect − E_perfect = −989.7685 − (−1008.4808) = 18.712 eV.

With the second sampling of k the same atoms gave this.

```
   1 F= -.98970196E+03 E0= -.98970196E+03  d E =-.130497E-25  mag=    -0.0000
```

There the difference is −989.7020 − (−1008.4069) = 18.705 eV. The error bar is √(0.007² + 0.082² + 0.002²), which is rounded to 0.08 eV.

Against the pure elements, with E_F = 0, E_f = 18.712 + (0.220) + (−24.564) − (−8.562) + (+1)(−0.714) = 2.22 ± 0.08 eV. It becomes 2.22 + (−5.05) − (−5.66) = 2.83 eV when F-rich and 2.22 + (−1.96) − (0.00) = 0.26 eV when F-poor.

##### Charge 0

VASP printed this energy after each step of the relaxation, in eV, and then these last iterations.

```
   1 F= -.98315480E+03 E0= -.98315480E+03  d E =-.637496E-06  mag=    -1.0007
   1 F= -.98579835E+03 E0= -.98579835E+03  d E =-.985798E+03  mag=    -1.0195
   2 F= -.98682283E+03 E0= -.98682283E+03  d E =-.986823E+03  mag=    -1.0432
   3 F= -.98721253E+03 E0= -.98721253E+03  d E =-.987213E+03  mag=    -1.0121
   4 F= -.98744004E+03 E0= -.98744004E+03  d E =-.987440E+03  mag=    -0.9994
   5 F= -.98750872E+03 E0= -.98750872E+03  d E =-.987509E+03  mag=    -0.9993
   6 F= -.98753403E+03 E0= -.98753403E+03  d E =-.987534E+03  mag=    -1.0005
   7 F= -.98754471E+03 E0= -.98754471E+03  d E =-.987545E+03  mag=    -1.0009
   8 F= -.98755015E+03 E0= -.98755015E+03  d E =-.987550E+03  mag=    -0.9998
   9 F= -.98755195E+03 E0= -.98755195E+03  d E =-.987552E+03  mag=    -1.0005
  10 F= -.98755349E+03 E0= -.98755349E+03  d E =-.987553E+03  mag=    -0.9997
  11 F= -.98755423E+03 E0= -.98755423E+03  d E =-.987554E+03  mag=    -1.0006
  12 F= -.98755473E+03 E0= -.98755473E+03  d E =-.987555E+03  mag=    -1.0007
  13 F= -.98755548E+03 E0= -.98755548E+03  d E =-.987555E+03  mag=    -1.0000
  14 F= -.98755570E+03 E0= -.98755570E+03  d E =-.987556E+03  mag=    -0.9997
   1 F= -.98755617E+03 E0= -.98755617E+03  d E =-.262145E-14  mag=    -1.0000

       N       E                     dE             d eps       ncg     rms          rms(c)
...
DAV:   3    -0.987576048154E+03    0.25509E-01   -0.19180E-02  1575   0.403E-01    0.648E-01
DAV:   4    -0.987554316873E+03    0.21731E-01   -0.96488E-02  1980   0.919E-01    0.128E-01
DAV:   5    -0.987557043440E+03   -0.27266E-02   -0.29619E-02  1515   0.352E-01    0.221E-01
DAV:   6    -0.987556838363E+03    0.20508E-03   -0.83335E-04  1350   0.756E-02    0.182E-01
DAV:   7    -0.987556181447E+03    0.65692E-03   -0.26197E-03  1935   0.265E-01    0.710E-02
DAV:   8    -0.987556167390E+03    0.14058E-04   -0.10877E-03  1305   0.977E-02
   1 F= -.98755617E+03 E0= -.98755617E+03  d E =-.262145E-14  mag=    -1.0000

  free  energy   TOTEN  =      -987.55616739 eV
  energy  without entropy=     -987.55616739  energy(sigma->0) =     -987.55616739
```

It has 1 electron more than the nominal charges would give. It started from PET-MAD's structure, with the bonds round one or two ions bent to hold the extra charge, slightly shaken. In 16 steps F fell by 4.40 eV, E0 ended at −987.5562 eV, and the largest force ended at 0.029 eV/Å. The cell's moment is −1.00 μB, against 0.00 without the defect. The relaxation and the second sampling of k took 21 min of wall time on 60 CPU cores.

Its atoms are F 1 to 54, Mg 55 to 60, Ni 61 to 66, Zn 67 to 73 and Cs 74 to 90. These are the relaxed atoms nearest to the defect, and any others that moved far, with the moments that VASP found in their spheres.

| Atom | From the defect (Å) | Offset x, y, z (Å) | Moved (Å) | Moment (μB) |
|---|---|---|---|---|
| Zn69 (the defect's) | 0.00 | 0.00 0.00 0.00 | 1.24 | −0.39 |
| F52 | 2.13 | 0.92 −1.55 1.14 | 0.21 | −0.01 |
| F31 | 2.15 | 0.91 1.57 1.15 | 0.20 | −0.01 |
| F33 | 2.16 | 1.49 0.00 −1.56 | 0.17 | −0.05 |
| F20 | 3.27 | −1.18 −3.03 −0.29 | 0.03 | −0.01 |
| F2 | 3.29 | −1.18 3.06 −0.29 | 0.02 | −0.01 |
| F21 | 3.30 | −0.56 −1.49 −2.89 | 0.02 | −0.01 |
| F28 | 3.31 | −1.81 −1.49 2.33 | 0.02 | −0.01 |
| F1 | 3.31 | −0.55 1.52 −2.89 | 0.03 | −0.01 |
| F12 | 3.31 | −1.82 1.50 2.33 | 0.02 | −0.01 |
| Zn73 | 3.49 | −0.71 −3.00 1.64 | 0.07 | 0.00 |
| Zn71 | 3.51 | −0.72 3.01 1.65 | 0.08 | 0.00 |
| Mg57 | 3.52 | 0.55 0.01 −3.47 | 0.05 | 0.00 |
| Cs86 | 3.66 | 3.56 0.01 0.84 | 0.19 | 0.00 |

VASP's levels round the last filled one were these, in eV.

```
 spin component 1
 k-point     1 :       0.1880   -0.2300   -0.2080
  band No.  band energies     occupation
    338      -0.8697      1.00000
    339      -0.7727      1.00000
    340      -0.7596      1.00000
    341      -0.7418      1.00000
    342      -0.7334      1.00000
    343      -0.7177      1.00000
    344       3.2689      0.00000
    345       4.4021      0.00000
    346       4.5723      0.00000
    347       4.7563      0.00000
    348       4.7842      0.00000
    349       4.8069      0.00000
 spin component 2
 k-point     1 :       0.1880   -0.2300   -0.2080
  band No.  band energies     occupation
    339      -0.8531      1.00000
    340      -0.7869      1.00000
    341      -0.7648      1.00000
    342      -0.7489      1.00000
    343      -0.7343      1.00000
    344       1.7250      1.00000
    345       4.3463      0.00000
    346       4.3715      0.00000
    347       4.5837      0.00000
    348       4.5981      0.00000
    349       4.7719      0.00000
    350       4.8207      0.00000
```

The mean potential at the atoms differs from the perfect cell's so that +0.119 eV is added to each, and the perfect cell's highest filled level, −0.727 eV, is taken away. The shares are from VASP's projections on the atoms.

| Spin | Band | Level (eV) | Filling | Atoms spanned | Largest shares |
|---|---|---|---|---|---|
| up | 341 | 0.10 | 1.00 | 3.3 | Ni66 40%, Ni62 37%, F54 3% |
| up | 342 | 0.11 | 1.00 | 3.3 | Ni66 46%, Ni62 30%, F54 4% |
| up | 343 | 0.13 | 1.00 | 1.8 | Ni62 74%, F7 7%, F4 4% |
| up | 344 | 4.11 | 0.00 | 2.8 | Zn69 59%, Ni64 9%, F31 6% |
| up | 345 | 5.25 | 0.00 | 1.3 | Ni64 88%, F26 3%, F33 3% |
| down | 343 | 0.11 | 1.00 | 1.6 | Ni61 78%, F17 7%, F5 4% |
| down | 344 | 2.57 | 1.00 | 2.3 | Zn69 66%, F33 7%, F31 5% |
| down | 345 | 5.19 | 0.00 | 2.2 | Ni63 58%, Ni65 33% |
| down | 346 | 5.22 | 0.00 | 2.3 | Ni65 58%, Ni63 32% |

E_defect − E_perfect = −987.5562 − (−1008.4808) = 20.925 eV.

With the second sampling of k the same atoms gave this.

```
   1 F= -.98746284E+03 E0= -.98746284E+03  d E =-.223393E-36  mag=     0.9998
```

There the difference is −987.4628 − (−1008.4069) = 20.944 eV. The error bar is √(0.019² + 0.001²), which is rounded to 0.02 eV.

Against the pure elements, with E_F = 0, E_f = 20.925 + (−24.564) − (−8.562) = 4.92 ± 0.02 eV. It becomes 4.92 + (−5.05) − (−5.66) = 5.54 eV when F-rich and 4.92 + (−1.96) − (0.00) = 2.96 eV when F-poor.

##### Its transition levels

Its lowest states cross where E_F = (4.92 − (2.22))/1 = 2.71 eV, from +1 to 0.

#### The Zn-on-Mg antisite, on site Mg1

##### Charge +1

VASP printed this energy after each step of the relaxation, in eV, and then these last iterations.

```
   1 F= -.10082609E+04 E0= -.10082553E+04  d E =-.111388E-01  mag=    -0.4669
   1 F= -.10085229E+04 E0= -.10085179E+04  d E =-.100852E+04  mag=    -0.5627
   2 F= -.10085115E+04 E0= -.10085055E+04  d E =-.100851E+04  mag=    -0.4227
   3 F= -.10083567E+04 E0= -.10083506E+04  d E =-.100836E+04  mag=    -0.3466
   4 F= -.10057963E+04 E0= -.10057904E+04  d E =-.100580E+04  mag=    -0.4300
   5 F= -.10009564E+04 E0= -.10009517E+04  d E =-.100096E+04  mag=    -0.6940
   6 F= -.99426571E+03 E0= -.99426053E+03  d E =-.994266E+03  mag=    -0.3256
   7 F= -.10017811E+04 E0= -.10017758E+04  d E =-.100178E+04  mag=    -0.3206
   8 F= -.10017268E+04 E0= -.10017217E+04  d E =-.100173E+04  mag=    -0.3534
   9 F= -.10024660E+04 E0= -.10024613E+04  d E =-.100247E+04  mag=    -0.4830
  10 F= -.10030956E+04 E0= -.10030914E+04  d E =-.100310E+04  mag=    -0.5541
  11 F= -.10041022E+04 E0= -.10040992E+04  d E =-.100410E+04  mag=    -0.7395
  12 F= -.10045031E+04 E0= -.10045005E+04  d E =-.100450E+04  mag=    -0.7958
   1 F= -.10045090E+04 E0= -.10045077E+04  d E =-.255963E-02  mag=    -0.8188
   1 F= -.10085336E+04 E0= -.10085295E+04  d E =-.816689E-02  mag=    -0.5049

       N       E                     dE             d eps       ncg     rms          rms(c)
DAV:   1    -0.100853414715E+04   -0.10085E+04   -0.80703E-03   915   0.315E-01    0.126E+00
DAV:   2    -0.100853361390E+04    0.53325E-03   -0.18979E-03   810   0.120E-01    0.628E-01
DAV:   3    -0.100853357763E+04    0.36266E-04   -0.14035E-03   810   0.642E-02
   1 F= -.10085336E+04 E0= -.10085295E+04  d E =-.816689E-02  mag=    -0.5049

  free  energy   TOTEN  =     -1008.53357763 eV
  energy  without entropy=    -1008.52541075  energy(sigma->0) =    -1008.52949419
```

It started from the perfect crystal's positions, with the bonds round one or two ions bent to hold the extra charge, slightly shaken. In 15 steps F fell by 0.27 eV, E0 ended at −1008.5295 eV, and the largest force ended at 0.447 eV/Å. The cell's moment is −0.60 μB, against 0.00 without the defect. The relaxation and the second sampling of k took 151 min of wall time on 60 CPU cores.

Its atoms are F 1 to 54, Mg 55 to 59, Ni 60 to 65, Zn 66 to 72 and Cs 73 to 90. These are the relaxed atoms nearest to the defect, and any others that moved far, with the moments that VASP found in their spheres.

| Atom | From the defect (Å) | Offset x, y, z (Å) | Moved (Å) | Moment (μB) |
|---|---|---|---|---|
| Zn66 (the defect's) | 0.00 | 0.00 0.00 0.00 | 0.03 | −0.01 |
| F3 | 2.00 | −1.14 −1.51 0.65 | 0.05 | −0.01 |
| F37 | 2.02 | −1.14 1.54 0.64 | 0.04 | 0.00 |
| F47 | 2.03 | −0.51 0.00 −1.96 | 0.05 | 0.00 |
| F4 | 2.07 | 1.61 −1.25 −0.36 | 0.10 | −0.08 |
| F42 | 2.07 | 1.57 1.30 −0.36 | 0.07 | −0.07 |
| F15 | 2.07 | 1.08 0.01 1.77 | 0.09 | −0.09 |
| Ni61 | 2.72 | 2.64 0.02 0.65 | 0.01 | −2.10 |
| Cs82 | 3.65 | −3.55 0.02 −0.83 | 0.02 | 0.00 |
| Cs85 | 3.65 | −0.54 3.06 −1.92 | 0.01 | 0.00 |
| Cs73 | 3.66 | −0.57 −3.05 −1.94 | 0.04 | 0.00 |
| Cs90 | 3.70 | −1.80 0.02 3.23 | 0.03 | 0.00 |
| Cs77 | 3.97 | 2.49 0.03 −3.09 | 0.07 | 0.00 |
| Cs75 | 3.98 | 1.22 −3.10 2.17 | 0.08 | 0.00 |

VASP's levels round the last filled one were these, in eV.

```
 spin component 1
 k-point     1 :       0.1880   -0.2300   -0.2080
  band No.  band energies     occupation
    341      -0.9029      1.00000
    342      -0.8978      1.00000
    343      -0.8729      1.00000
    344      -0.8575      1.00000
    345      -0.7466      0.99998
    346      -0.7291      0.99803
    347      -0.6765      0.20329
    348       2.5480      0.00000
    349       2.8673      0.00000
    350       4.5647      0.00000
    351       4.5864      0.00000
    352       4.6171      0.00000
 spin component 2
 k-point     1 :       0.1880   -0.2300   -0.2080
  band No.  band energies     occupation
    342      -0.8946      1.00000
    343      -0.8838      1.00000
    344      -0.8796      1.00000
    345      -0.7401      0.99988
    346      -0.7268      0.99680
    347      -0.7003      0.80202
    348       4.5051      0.00000
    349       4.5268      0.00000
    350       4.5453      0.00000
    351       4.5588      0.00000
    352       4.5908      0.00000
    353       4.6064      0.00000
```

The mean potential at the atoms differs from the perfect cell's so that +0.087 eV is added to each, and the perfect cell's highest filled level, −0.727 eV, is taken away. The shares are from VASP's projections on the atoms.

| Spin | Band | Level (eV) | Filling | Atoms spanned | Largest shares |
|---|---|---|---|---|---|
| up | 346 | 0.09 | 1.00 | 4.1 | Ni63 40%, Ni65 24%, Ni61 15% |
| up | 347 | 0.14 | 0.20 | 2.5 | Ni61 62%, Ni65 8%, Ni63 7% |
| up | 348 | 3.36 | 0.00 | 1.5 | Ni61 82%, F8 6%, F15 6% |
| up | 349 | 3.68 | 0.00 | 1.4 | Ni61 83%, F18 5%, F42 5% |
| up | 350 | 5.38 | 0.00 | 1.3 | Ni63 88%, F33 3%, F26 3% |
| up | 351 | 5.40 | 0.00 | 1.3 | Ni65 88%, F51 3%, F44 3% |
| down | 347 | 0.11 | 0.80 | 4.9 | Ni64 32%, Ni60 22%, Ni62 22% |
| down | 348 | 5.32 | 0.00 | 1.3 | Ni64 87%, F41 3%, F53 3% |
| down | 349 | 5.34 | 0.00 | 1.3 | Ni62 86%, F23 3%, F35 3% |
| down | 350 | 5.36 | 0.00 | 1.5 | Ni60 81%, Ni64 6%, F14 3% |
| down | 351 | 5.37 | 0.00 | 1.5 | Ni64 80%, Ni60 7%, F52 3% |
| down | 352 | 5.41 | 0.00 | 1.5 | Ni62 82%, Ni60 5%, F34 3% |

The orbital that holds the hole, or part of it, spans 4.9 atoms and lies near the valence band's edge, so the hole has gone to the band. From this start the defect doesn't localise that carrier, so this isn't counted as a charge state of its own. The carrier is taken as free, which leaves out any weaker binding.

##### Charge 0

VASP printed this energy after each step of the relaxation, in eV, and then these last iterations.

```
   1 F= -.10084316E+04 E0= -.10084316E+04  d E =-.230547E-13  mag=    -0.0000
   1 F= -.10090871E+04 E0= -.10090871E+04  d E =-.100909E+04  mag=     0.0000
   2 F= -.10092432E+04 E0= -.10092432E+04  d E =-.100924E+04  mag=    -0.0000
   3 F= -.10093100E+04 E0= -.10093100E+04  d E =-.100931E+04  mag=    -0.0000
   4 F= -.10093163E+04 E0= -.10093163E+04  d E =-.100932E+04  mag=    -0.0000
   5 F= -.10093180E+04 E0= -.10093180E+04  d E =-.100932E+04  mag=    -0.0000
   6 F= -.10093190E+04 E0= -.10093190E+04  d E =-.100932E+04  mag=    -0.0000
   7 F= -.10093190E+04 E0= -.10093190E+04  d E =-.100932E+04  mag=    -0.0000
   1 F= -.10093202E+04 E0= -.10093202E+04  d E =-.273077E-15  mag=    -0.0000

       N       E                     dE             d eps       ncg     rms          rms(c)
DAV:   1    -0.100936929920E+04   -0.10094E+04   -0.28175E+00  1470   0.424E+00    0.114E+00
DAV:   2    -0.100936193392E+04    0.73653E-02   -0.21032E-01  1500   0.116E+00    0.962E-01
DAV:   3    -0.100934200440E+04    0.19930E-01   -0.10433E-02  1530   0.338E-01    0.716E-01
DAV:   4    -0.100931699183E+04    0.25013E-01   -0.84471E-02  1680   0.974E-01    0.112E-01
DAV:   5    -0.100932031387E+04   -0.33220E-02   -0.35137E-02  1500   0.380E-01    0.228E-01
DAV:   6    -0.100932019580E+04    0.11807E-03   -0.84850E-04  1320   0.729E-02
   1 F= -.10093202E+04 E0= -.10093202E+04  d E =-.273077E-15  mag=    -0.0000

  free  energy   TOTEN  =     -1009.32019580 eV
  energy  without entropy=    -1009.32019580  energy(sigma->0) =    -1009.32019580
```

At this charge every ion could keep its nominal one. It started from PET-MAD's structure, slightly shaken. In 9 steps F fell by 0.89 eV, E0 ended at −1009.3202 eV, and the largest force ended at 0.035 eV/Å. The cell's moment is 0.00 μB, against 0.00 without the defect. The relaxation and the second sampling of k took 11 min of wall time on 60 CPU cores.

Its atoms are F 1 to 54, Mg 55 to 59, Ni 60 to 65, Zn 66 to 72 and Cs 73 to 90. These are the relaxed atoms nearest to the defect, and any others that moved far, with the moments that VASP found in their spheres.

| Atom | From the defect (Å) | Offset x, y, z (Å) | Moved (Å) | Moment (μB) |
|---|---|---|---|---|
| Zn66 (the defect's) | 0.00 | 0.00 0.00 0.00 | 0.01 | 0.00 |
| F3 | 2.02 | −1.16 −1.53 0.65 | 0.04 | 0.00 |
| F37 | 2.03 | −1.16 1.53 0.65 | 0.04 | 0.00 |
| F47 | 2.03 | −0.54 0.00 −1.96 | 0.05 | 0.00 |
| F4 | 2.07 | 1.54 −1.32 −0.39 | 0.04 | −0.03 |
| F42 | 2.07 | 1.55 1.32 −0.39 | 0.05 | −0.03 |
| F15 | 2.09 | 1.02 0.00 1.83 | 0.05 | −0.03 |
| Ni61 | 2.71 | 2.63 0.00 0.66 | 0.01 | −1.80 |
| Cs73 | 3.64 | −0.55 −3.04 −1.91 | 0.01 | 0.00 |
| Cs85 | 3.64 | −0.54 3.05 −1.91 | 0.01 | 0.00 |
| Cs82 | 3.66 | −3.56 0.00 −0.82 | 0.01 | 0.00 |
| Cs90 | 3.68 | −1.77 0.00 3.22 | 0.01 | 0.00 |
| Cs77 | 3.90 | 2.48 0.00 −3.01 | 0.00 | 0.00 |
| Cs75 | 3.92 | 1.23 −3.05 2.14 | 0.00 | 0.00 |

VASP's levels round the last filled one were these, in eV.

```
 spin component 1
 k-point     1 :       0.1880   -0.2300   -0.2080
  band No.  band energies     occupation
    342      -0.7807      1.00000
    343      -0.7696      1.00000
    344      -0.7596      1.00000
    345      -0.7464      1.00000
    346      -0.7361      1.00000
    347      -0.7127      1.00000
    348       4.7666      0.00000
    349       4.7715      0.00000
    350       4.7793      0.00000
    351       4.7866      0.00000
    352       4.7958      0.00000
    353       4.8021      0.00000
 spin component 2
 k-point     1 :       0.1880   -0.2300   -0.2080
  band No.  band energies     occupation
    342      -0.7898      1.00000
    343      -0.7757      1.00000
    344      -0.7691      1.00000
    345      -0.7601      1.00000
    346      -0.7566      1.00000
    347      -0.7432      1.00000
    348       4.7645      0.00000
    349       4.7670      0.00000
    350       4.7699      0.00000
    351       4.7793      0.00000
    352       4.7827      0.00000
    353       4.7876      0.00000
```

The mean potential at the atoms differs from the perfect cell's so that +0.020 eV is added to each, and the perfect cell's highest filled level, −0.727 eV, is taken away. The shares are from VASP's projections on the atoms.

| Spin | Band | Level (eV) | Filling | Atoms spanned | Largest shares |
|---|---|---|---|---|---|
| up | 347 | 0.03 | 1.00 | 4.7 | Ni61 36%, Ni63 26%, Ni65 11% |
| up | 348 | 5.51 | 0.00 | 2.4 | Ni65 58%, Ni61 28%, Ni63 5% |
| down | 347 | 0.00 | 1.00 | 4.9 | Ni64 33%, Ni60 23%, Ni62 20% |
| down | 348 | 5.51 | 0.00 | 2.6 | Ni62 50%, Ni60 37%, Ni64 3% |

E_defect − E_perfect = −1009.3202 − (−1008.4808) = −0.839 eV.

With the second sampling of k the same atoms gave this.

```
   1 F= -.10092441E+04 E0= -.10092441E+04  d E =-.212045E-19  mag=     0.0000
```

There the difference is −1009.2441 − (−1008.4069) = −0.837 eV. The error bar is √(0.002² + 0.002²), which is rounded to 0.01 eV.

Against the pure elements, with E_F = 0, E_f = −0.839 + (−4.028) − (−8.562) = 3.69 ± 0.01 eV. It becomes 3.69 + (−9.39) − (−5.66) = −0.03 eV when F-rich and 3.69 + (−3.62) − (0.00) = 0.07 eV when F-poor.

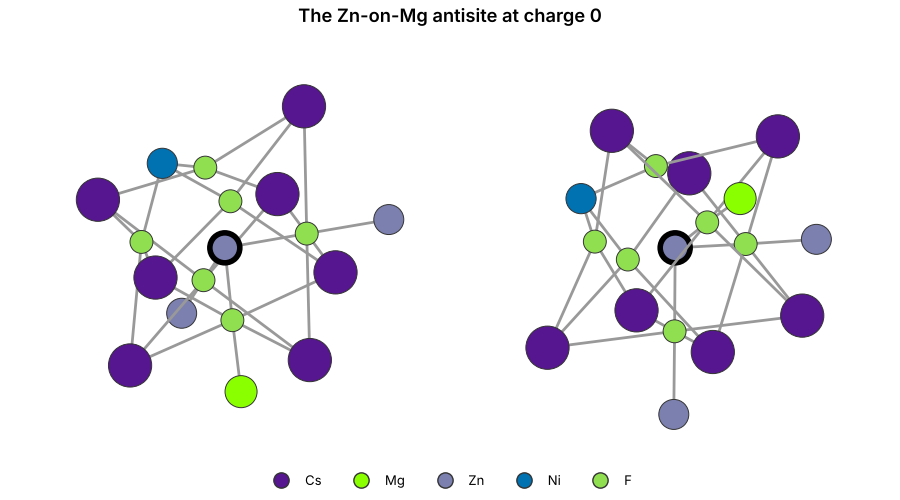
The relaxed atoms within 4.1 Å of the Zn-on-Mg antisite at charge 0, in two views. The defect's own atom has a thick black ring. No atom here has moved over 0.1 Å.

##### Charge −1

VASP printed this energy after each step of the relaxation, in eV, and then these last iterations.

```
   1 F= -.10041879E+04 E0= -.10041789E+04  d E =-.180556E-01  mag=    -0.0634
   1 F= -.10045645E+04 E0= -.10045546E+04  d E =-.197156E-01  mag=     0.1258
   1 F= -.10046040E+04 E0= -.10045940E+04  d E =-.199829E-01  mag=     0.1430
   1 F= -.10046287E+04 E0= -.10046188E+04  d E =-.199178E-01  mag=     0.1499
   1 F= -.10046306E+04 E0= -.10046207E+04  d E =-.197851E-01  mag=     0.1620
   1 F= -.10046320E+04 E0= -.10046221E+04  d E =-.196814E-01  mag=     0.1881

       N       E                     dE             d eps       ncg     rms          rms(c)
...
DAV:  12    -0.100463169718E+04   -0.81886E-04   -0.11375E-02  1170   0.161E-01    0.159E+00
DAV:  13    -0.100463104131E+04    0.65587E-03   -0.54858E-03  1200   0.160E-01    0.794E-01
DAV:  14    -0.100463183884E+04   -0.79753E-03   -0.13001E-03  1065   0.103E-01    0.109E+00
DAV:  15    -0.100463113570E+04    0.70314E-03   -0.10461E-03   885   0.771E-02    0.384E-01
DAV:  16    -0.100463191254E+04   -0.77684E-03   -0.51828E-04   840   0.528E-02    0.447E-01
DAV:  17    -0.100463196469E+04   -0.52147E-04   -0.93545E-05   750   0.355E-02
   1 F= -.10046320E+04 E0= -.10046221E+04  d E =-.196814E-01  mag=     0.1881

  free  energy   TOTEN  =     -1004.63196469 eV
  energy  without entropy=    -1004.61228333  energy(sigma->0) =    -1004.62212401
```

It started from the perfect crystal's positions, with the bonds round one or two ions bent to hold the extra charge, slightly shaken. In 6 steps F fell by 0.44 eV, E0 ended at −1004.6221 eV, and the largest force ended at 0.043 eV/Å. The cell's moment is 0.17 μB, against 0.00 without the defect. The relaxation and the second sampling of k took 131 min of wall time on 60 CPU cores.

Its atoms are F 1 to 54, Mg 55 to 59, Ni 60 to 65, Zn 66 to 72 and Cs 73 to 90. These are the relaxed atoms nearest to the defect, and any others that moved far, with the moments that VASP found in their spheres.

| Atom | From the defect (Å) | Offset x, y, z (Å) | Moved (Å) | Moment (μB) |
|---|---|---|---|---|
| Zn66 (the defect's) | 0.00 | 0.00 0.00 0.00 | 0.01 | 0.00 |
| F37 | 2.03 | −1.18 1.52 0.65 | 0.05 | 0.00 |
| F3 | 2.04 | −1.17 −1.54 0.64 | 0.04 | 0.00 |
| F47 | 2.04 | −0.56 −0.01 −1.96 | 0.05 | 0.00 |
| F42 | 2.05 | 1.49 1.35 −0.42 | 0.07 | −0.02 |
| F4 | 2.07 | 1.52 −1.34 −0.41 | 0.04 | −0.02 |
| F15 | 2.08 | 0.97 0.00 1.84 | 0.05 | −0.02 |
| Ni61 | 2.71 | 2.63 −0.01 0.65 | 0.01 | −1.59 |
| Cs85 | 3.64 | −0.56 3.04 −1.91 | 0.01 | 0.00 |
| Cs73 | 3.65 | −0.56 −3.05 −1.91 | 0.01 | 0.00 |
| Cs82 | 3.67 | −3.58 0.00 −0.81 | 0.01 | 0.00 |
| Cs90 | 3.68 | −1.77 −0.01 3.22 | 0.00 | 0.00 |
| Cs77 | 3.89 | 2.48 0.00 −3.00 | 0.01 | 0.00 |
| Cs87 | 3.92 | 1.24 3.04 2.13 | 0.01 | 0.00 |

VASP's levels round the last filled one were these, in eV.

```
 spin component 1
 k-point     1 :       0.1880   -0.2300   -0.2080
  band No.  band energies     occupation
    343      -0.1050      1.00000
    344      -0.0918      1.00000
    345      -0.0462      1.00000
    346       0.2321      1.00000
    347       0.3009      1.00000
    348       4.6454      0.36658
    349       4.6558      0.14082
    350       4.6608      0.07632
    351       5.2145      0.00000
    352       5.2824      0.00000
    353       5.2946      0.00000
    354       5.5983      0.00000
 spin component 2
 k-point     1 :       0.1880   -0.2300   -0.2080
  band No.  band energies     occupation
    342      -0.3066      1.00000
    343      -0.2977      1.00000
    344      -0.2755      1.00000
    345      -0.2271      1.00000
    346      -0.1917      1.00000
    347      -0.0419      1.00000
    348       4.6522      0.20529
    349       4.6573      0.11851
    350       4.6593      0.09248
    351       5.0805      0.00000
    352       5.2005      0.00000
    353       5.2156      0.00000
```

The mean potential at the atoms differs from the perfect cell's so that −0.046 eV is added to each, and the perfect cell's highest filled level, −0.727 eV, is taken away. The shares are from VASP's projections on the atoms.

| Spin | Band | Level (eV) | Filling | Atoms spanned | Largest shares |
|---|---|---|---|---|---|
| up | 343 | 0.58 | 1.00 | 2.1 | Ni65 66%, Ni63 22% |
| up | 344 | 0.59 | 1.00 | 2.1 | Ni63 66%, Ni65 22% |
| up | 345 | 0.63 | 1.00 | 1.3 | Ni61 88% |
| up | 346 | 0.91 | 1.00 | 1.2 | Ni61 90% |
| up | 347 | 0.98 | 1.00 | 1.2 | Ni61 90% |
| up | 348 | 5.33 | 0.37 | 2.8 | Ni61 54%, Ni65 20%, Ni63 17% |
| up | 349 | 5.34 | 0.14 | 2.9 | Ni65 48%, Ni61 32%, Ni63 11% |
| up | 350 | 5.34 | 0.08 | 2.2 | Ni63 63%, Ni65 23%, Ni61 5% |
| down | 342 | 0.37 | 1.00 | 2.8 | Ni61 57%, F7 11%, F4 11% |
| down | 343 | 0.38 | 1.00 | 1.5 | Ni60 80%, Ni64 6%, F16 3% |
| down | 344 | 0.40 | 1.00 | 1.6 | Ni64 79%, Ni60 6%, F52 3% |
| down | 345 | 0.45 | 1.00 | 1.5 | Ni60 83%, Ni64 4%, F17 3% |
| down | 346 | 0.49 | 1.00 | 1.4 | Ni64 83%, Ni60 4%, F53 3% |
| down | 347 | 0.64 | 1.00 | 2.3 | Ni61 63%, F18 12%, F42 12% |
| down | 348 | 5.33 | 0.21 | 2.5 | Ni60 45%, Ni64 45% |
| down | 349 | 5.34 | 0.12 | 3.3 | Ni64 40%, Ni60 34%, Ni62 16% |
| down | 350 | 5.34 | 0.09 | 1.8 | Ni62 74%, Ni60 11%, Ni64 6% |

The orbital that holds the electron, or part of it, spans 2.5 atoms and lies near the conduction band's edge, so the electron has gone to the band. From this start the defect doesn't localise that carrier, so this isn't counted as a charge state of its own. The carrier is taken as free, which leaves out any weaker binding.

##### Its transition levels

Only charge 0 counts as a state of its own, so no level is found.

#### The Zn-on-Ni antisite, on site Ni1

##### Charge 0

VASP printed this energy after each step of the relaxation, in eV, and then these last iterations.

```
   1 F= -.10066938E+04 E0= -.10066938E+04  d E =-.188224E-21  mag=    -2.0000
   1 F= -.10067163E+04 E0= -.10067163E+04  d E =-.100672E+04  mag=    -2.0000
   2 F= -.10067249E+04 E0= -.10067249E+04  d E =-.100672E+04  mag=    -2.0000
   3 F= -.10067257E+04 E0= -.10067257E+04  d E =-.100673E+04  mag=    -2.0000
   4 F= -.10067259E+04 E0= -.10067259E+04  d E =-.100673E+04  mag=    -2.0000
   5 F= -.10067254E+04 E0= -.10067254E+04  d E =-.100673E+04  mag=    -2.0000
   6 F= -.10067261E+04 E0= -.10067261E+04  d E =-.100673E+04  mag=    -2.0000
   1 F= -.10067260E+04 E0= -.10067260E+04  d E =-.121360E-12  mag=    -2.0000

       N       E                     dE             d eps       ncg     rms          rms(c)
...
DAV:   6    -0.100673217747E+04    0.70107E-03   -0.25041E-03  1620   0.124E-01    0.362E-01
DAV:   7    -0.100672832056E+04    0.38569E-02   -0.15361E-02  2145   0.628E-01    0.143E-01
DAV:   8    -0.100672793271E+04    0.38785E-03   -0.51497E-03  1830   0.193E-01    0.178E-01
DAV:   9    -0.100672652961E+04    0.14031E-02   -0.81029E-03  2085   0.419E-01    0.903E-02
DAV:  10    -0.100672602764E+04    0.50197E-03   -0.24215E-03  1995   0.295E-01    0.744E-02
DAV:  11    -0.100672597107E+04    0.56571E-04   -0.15336E-03  1425   0.102E-01
   1 F= -.10067260E+04 E0= -.10067260E+04  d E =-.121360E-12  mag=    -2.0000

  free  energy   TOTEN  =     -1006.72597107 eV
  energy  without entropy=    -1006.72597107  energy(sigma->0) =    -1006.72597107
```

At this charge every ion could keep its nominal one. It started from PET-MAD's structure, slightly shaken. In 8 steps F fell by 0.03 eV, E0 ended at −1006.7260 eV, and the largest force ended at 0.036 eV/Å. The cell's moment is −2.00 μB, against 0.00 without the defect. The relaxation and the second sampling of k took 9 min of wall time on 60 CPU cores.

Its atoms are F 1 to 54, Mg 55 to 60, Ni 61 to 65, Zn 66 to 72 and Cs 73 to 90. These are the relaxed atoms nearest to the defect, and any others that moved far, with the moments that VASP found in their spheres.

| Atom | From the defect (Å) | Offset x, y, z (Å) | Moved (Å) | Moment (μB) |
|---|---|---|---|---|
| Zn66 (the defect's) | 0.00 | 0.00 0.00 0.00 | 0.01 | 0.00 |
| F13 | 2.03 | −1.11 −1.33 −1.05 | 0.04 | 0.00 |
| F16 | 2.03 | −1.11 1.33 −1.05 | 0.04 | 0.00 |
| F17 | 2.03 | 1.68 0.00 −1.14 | 0.04 | 0.00 |
| F27 | 2.04 | 1.15 −1.31 1.06 | 0.03 | 0.00 |
| F14 | 2.04 | 1.15 1.31 1.06 | 0.03 | 0.00 |
| F5 | 2.04 | −1.65 0.00 1.20 | 0.04 | 0.00 |
| Mg56 | 2.71 | 2.63 0.00 0.65 | 0.02 | 0.00 |
| Zn68 | 2.73 | −2.66 0.00 −0.61 | 0.02 | 0.00 |
| Cs77 | 3.66 | −1.38 3.06 1.48 | 0.01 | 0.00 |
| Cs87 | 3.67 | −0.17 0.00 −3.66 | 0.01 | 0.00 |
| Cs83 | 3.67 | −1.38 −3.06 1.48 | 0.01 | 0.00 |
| Cs76 | 3.67 | 0.15 0.00 3.67 | 0.01 | 0.00 |
| Cs74 | 3.68 | 1.40 3.05 −1.49 | 0.01 | 0.00 |

These pairs are much closer than any of their kind in the perfect crystal: Mg–Zn at 2.71 Å and Zn–Zn at 2.73 Å.

VASP's levels round the last filled one were these, in eV.

```
 spin component 1
 k-point     1 :       0.1880   -0.2300   -0.2080
  band No.  band energies     occupation
    337      -0.8219      1.00000
    338      -0.8059      1.00000
    339      -0.8040      1.00000
    340      -0.7971      1.00000
    341      -0.7788      1.00000
    342      -0.7701      1.00000
    343       4.7321      0.00000
    344       4.7328      0.00000
    345       4.7391      0.00000
    346       4.7457      0.00000
    347       4.7593      0.00000
    348       4.7658      0.00000
 spin component 2
 k-point     1 :       0.1880   -0.2300   -0.2080
  band No.  band energies     occupation
    339      -0.8593      1.00000
    340      -0.8529      1.00000
    341      -0.8110      1.00000
    342      -0.8014      1.00000
    343      -0.7784      1.00000
    344      -0.7750      1.00000
    345       4.7353      0.00000
    346       4.7398      0.00000
    347       4.7619      0.00000
    348       4.7664      0.00000
    349       5.2540      0.00000
    350       5.8093      0.00000
```

The mean potential at the atoms differs from the perfect cell's so that +0.044 eV is added to each, and the perfect cell's highest filled level, −0.727 eV, is taken away. The shares are from VASP's projections on the atoms.

| Spin | Band | Level (eV) | Filling | Atoms spanned | Largest shares |
|---|---|---|---|---|---|
| up | 342 | 0.00 | 1.00 | 3.7 | Ni63 47%, Ni61 15%, Ni65 14% |
| up | 343 | 5.50 | 0.00 | 2.7 | Ni65 43%, Ni61 43%, Ni63 4% |
| down | 344 | 0.00 | 1.00 | 2.3 | Ni62 64%, Ni64 13%, F35 4% |
| down | 345 | 5.51 | 0.00 | 1.3 | Ni64 89%, F50 3%, F49 3% |

E_defect − E_perfect = −1006.7260 − (−1008.4808) = 1.755 eV.

With the second sampling of k the same atoms gave this.

```
   1 F= -.10066519E+04 E0= -.10066519E+04  d E =-.978845E-34  mag=    -2.0000
```

There the difference is −1006.6519 − (−1008.4069) = 1.755 eV. The error bar is √(0.000² + 0.001²), which is rounded to 0.01 eV.

Against the pure elements, with E_F = 0, E_f = 1.755 − (−8.562) + (−10.116) = 0.20 ± 0.01 eV. It becomes 0.20 − (−5.66) + (−5.81) = 0.05 eV when F-rich and 0.20 − (0.00) + (−0.04) = 0.16 eV when F-poor.

##### Charge −1

VASP printed this energy after each step of the relaxation, in eV, and then these last iterations.

```
   1 F= -.10015311E+04 E0= -.10015224E+04  d E =-.174268E-01  mag=    -1.5906
   1 F= -.10019825E+04 E0= -.10019730E+04  d E =-.100198E+04  mag=    -1.8036
   2 F= -.10004642E+04 E0= -.10004546E+04  d E =-.100046E+04  mag=    -1.8290
   3 F= -.10020393E+04 E0= -.10020297E+04  d E =-.100204E+04  mag=    -1.8071
   4 F= -.10020084E+04 E0= -.10019988E+04  d E =-.100201E+04  mag=    -1.8157
   5 F= -.99842710E+03 E0= -.99841778E+03  d E =-.998427E+03  mag=    -2.0063
   6 F= -.99413381E+03 E0= -.99412611E+03  d E =-.994134E+03  mag=    -1.4141
   7 F= -.99925031E+03 E0= -.99924233E+03  d E =-.999250E+03  mag=    -1.4706
   8 F= -.99970625E+03 E0= -.99969756E+03  d E =-.999706E+03  mag=    -1.7385
   9 F= -.10001749E+04 E0= -.10001673E+04  d E =-.100017E+04  mag=    -1.6579
  10 F= -.99952067E+03 E0= -.99951313E+03  d E =-.999521E+03  mag=    -1.9725
  11 F= -.10006295E+04 E0= -.10006215E+04  d E =-.100063E+04  mag=    -1.8657
  12 F= -.99924323E+03 E0= -.99923564E+03  d E =-.999243E+03  mag=    -2.3165
   1 F= -.10006789E+04 E0= -.10006706E+04  d E =-.165078E-01  mag=    -2.0437
   1 F= -.10020389E+04 E0= -.10020292E+04  d E =-.193941E-01  mag=    -1.8243

       N       E                     dE             d eps       ncg     rms          rms(c)
DAV:   1    -0.100204491865E+04   -0.10020E+04   -0.10167E-02   930   0.144E-01    0.473E+00
DAV:   2    -0.100203848257E+04    0.64361E-02   -0.37542E-03  1035   0.305E-01    0.222E+00
DAV:   3    -0.100203885206E+04   -0.36950E-03   -0.10891E-02  1005   0.195E-01
   1 F= -.10020389E+04 E0= -.10020292E+04  d E =-.193941E-01  mag=    -1.8243

  free  energy   TOTEN  =     -1002.03885206 eV
  energy  without entropy=    -1002.01945796  energy(sigma->0) =    -1002.02915501
```

It has 1 electron more than the nominal charges would give. It started from the perfect crystal's positions, with the bonds round one or two ions bent to hold the extra charge, slightly shaken. In 15 steps F fell by 0.51 eV, E0 ended at −1002.0292 eV, and the largest force ended at 0.224 eV/Å. The cell's moment is −1.68 μB, against 0.00 without the defect. The relaxation and the second sampling of k took 100 min of wall time on 60 CPU cores.

Its atoms are F 1 to 54, Mg 55 to 60, Ni 61 to 65, Zn 66 to 72 and Cs 73 to 90. These are the relaxed atoms nearest to the defect, and any others that moved far, with the moments that VASP found in their spheres.

| Atom | From the defect (Å) | Offset x, y, z (Å) | Moved (Å) | Moment (μB) |
|---|---|---|---|---|
| Zn66 (the defect's) | 0.00 | 0.00 0.00 0.00 | 0.03 | 0.00 |
| F14 | 2.02 | 1.15 1.30 1.04 | 0.03 | 0.00 |
| F16 | 2.02 | −1.11 1.33 −1.05 | 0.03 | 0.00 |
| F17 | 2.03 | 1.67 −0.01 −1.15 | 0.03 | 0.00 |
| F13 | 2.03 | −1.10 −1.31 −1.08 | 0.02 | 0.00 |
| F27 | 2.03 | 1.16 −1.30 1.04 | 0.05 | 0.00 |
| F5 | 2.03 | −1.65 0.00 1.18 | 0.05 | 0.00 |
| Mg56 | 2.71 | 2.64 0.00 0.63 | 0.03 | 0.00 |
| Zn68 | 2.74 | −2.67 0.00 −0.63 | 0.03 | 0.00 |
| Cs76 | 3.66 | 0.14 0.01 3.66 | 0.03 | 0.00 |
| Cs83 | 3.67 | −1.37 −3.08 1.46 | 0.04 | 0.00 |
| Cs77 | 3.67 | −1.38 3.08 1.46 | 0.02 | 0.00 |
| Cs80 | 3.70 | 1.39 −3.07 −1.53 | 0.03 | 0.00 |
| Cs74 | 3.71 | 1.39 3.08 −1.53 | 0.02 | 0.00 |

These pairs are much closer than any of their kind in the perfect crystal: Mg–Zn at 2.71 Å and Zn–Zn at 2.74 Å.

VASP's levels round the last filled one were these, in eV.

```
 spin component 1
 k-point     1 :       0.1880   -0.2300   -0.2080
  band No.  band energies     occupation
    338      -0.1829      1.00000
    339      -0.1734      1.00000
    340      -0.0665      1.00000
    341      -0.0289      1.00000
    342       0.1657      1.00000
    343       4.5859      0.28411
    344       4.5893      0.20773
    345       4.5912      0.17092
    346       5.1059      0.00000
    347       5.2377      0.00000
    348       5.2800      0.00000
    349       5.4390      0.00000
 spin component 2
 k-point     1 :       0.1880   -0.2300   -0.2080
  band No.  band energies     occupation
    339      -0.2510      1.00000
    340      -0.1811      1.00000
    341      -0.1478      1.00000
    342      -0.0785      1.00000
    343      -0.0215      1.00000
    344       0.0714      1.00000
    345       4.5886      0.22185
    346       4.5947      0.11539
    347       5.2308      0.00000
    348       5.3093      0.00000
    349       5.3838      0.00000
    350       5.7941      0.00000
```

The mean potential at the atoms differs from the perfect cell's so that −0.023 eV is added to each, and the perfect cell's highest filled level, −0.727 eV, is taken away. The shares are from VASP's projections on the atoms.

| Spin | Band | Level (eV) | Filling | Atoms spanned | Largest shares |
|---|---|---|---|---|---|
| up | 338 | 0.52 | 1.00 | 2.1 | Ni63 66%, Ni65 20% |
| up | 339 | 0.53 | 1.00 | 1.9 | Ni65 69%, Ni63 19% |
| up | 340 | 0.64 | 1.00 | 1.3 | Ni63 88%, F25 3%, F33 3% |
| up | 341 | 0.67 | 1.00 | 1.3 | Ni65 88%, F24 3%, F54 3% |
| up | 342 | 0.87 | 1.00 | 1.2 | Ni65 90% |
| up | 343 | 5.29 | 0.28 | 1.6 | Ni63 79%, Ni61 6%, Ni65 6% |
| up | 344 | 5.29 | 0.21 | 1.7 | Ni65 76%, Ni61 8%, Ni63 6% |
| up | 345 | 5.29 | 0.17 | 1.7 | Ni61 76%, Ni65 9%, Ni63 5% |
| down | 339 | 0.45 | 1.00 | 1.3 | Ni62 88%, F31 3%, F35 3% |
| down | 340 | 0.52 | 1.00 | 2.5 | Ni65 60%, F40 12%, F43 11% |
| down | 341 | 0.56 | 1.00 | 1.3 | Ni64 88%, F53 3%, F41 3% |
| down | 342 | 0.63 | 1.00 | 1.3 | Ni62 87%, F31 3%, F32 3% |
| down | 343 | 0.68 | 1.00 | 1.3 | Ni64 88%, F52 3%, F9 3% |
| down | 344 | 0.77 | 1.00 | 1.2 | Ni62 90%, F35 3% |
| down | 345 | 5.29 | 0.22 | 1.8 | Ni62 73%, Ni64 18% |
| down | 346 | 5.30 | 0.12 | 1.8 | Ni64 72%, Ni62 18% |

Some of these orbitals are only partly filled, so a further distortion or another spin state could lower the energy.

VASP's potentials at the atoms were these, in eV.

```
       1 -82.0110       2 -82.1357       3 -82.0096       4 -81.6060       5 -81.9179
       6 -81.5914       7 -81.7554       8 -81.7888       9 -81.5817      10 -82.0104
      11 -81.8564      12 -82.0601      13 -81.8501      14 -81.7517      15 -81.6423
      16 -81.8573      17 -81.7046      18 -81.7645      19 -82.0203      20 -82.1468
      21 -82.0138      22 -81.5166      23 -81.7219      24 -81.6077      25 -81.6567
      26 -81.7315      27 -81.7521      28 -82.0552      29 -81.8978      30 -82.0226
      31 -81.7381      32 -81.5895      33 -81.5770      34 -81.6264      35 -81.5279
      36 -81.7490      37 -82.0261      38 -82.1804      39 -82.0060      40 -81.4809
      41 -81.7629      42 -81.6359      43 -81.6448      44 -81.7120      45 -81.5057
      46 -82.0625      47 -81.8766      48 -82.0832      49 -81.6387      50 -81.5155
      51 -81.5241      52 -81.7184      53 -81.5801      54 -81.7134      55 -41.5668
      56 -41.6329      57 -41.5336      58 -41.5066      59 -41.5024      60 -41.5146
      61 -94.7882      62 -94.4745      63 -94.6189      64 -94.5747      65 -94.3851
      66 -41.6769      67 -41.8743      68 -41.9784      69 -41.8606      70 -41.8454
      71 -41.8417      72 -41.8502      73 -53.5006      74 -53.7951      75 -53.7553
      76 -53.7059      77 -53.7138      78 -53.5812      79 -53.5230      80 -53.7863
      81 -53.7405      82 -53.6846      83 -53.7160      84 -53.5555      85 -53.5340
      86 -53.7315      87 -53.7869      88 -53.6886      89 -53.6832      90 -53.5733
```

The point-charge model gives +0.302 eV for the images. Beyond 5.94 Å the 39 far atoms' potentials differ from the model's by −0.215 V, with a scatter of 0.301 V. So E_corr = 0.302 − (−1)(−0.215) = +0.087 eV.

E_defect − E_perfect = −1002.0292 − (−1008.4808) = 6.452 eV.

With the second sampling of k the same atoms gave this.

```
   1 F= -.10019770E+04 E0= -.10019677E+04  d E =-.186749E-01  mag=    -1.8151
```

There the difference is −1001.9677 − (−1008.4069) = 6.439 eV. The error bar is √(0.012² + 0.301² + 0.006²), which is rounded to 0.30 eV.

Against the pure elements, with E_F = 0, E_f = 6.452 + (0.087) − (−8.562) + (−10.116) + (−1)(−0.714) = 5.70 ± 0.30 eV. It becomes 5.70 − (−5.66) + (−5.81) = 5.54 eV when F-rich and 5.70 − (0.00) + (−0.04) = 5.66 eV when F-poor.

##### Its transition levels

Of these states, that at 0 is lowest for every Fermi level in the gap. This leaves out charge +1, for which no run reached a usable energy, and which could add a level.

#### The Ni vacancy, on site Ni1

##### Charge +1

VASP printed this energy after each step of the relaxation, in eV, and then these last iterations.

```
   1 F= -.98764212E+03 E0= -.98762910E+03  d E =-.260437E-01  mag=    -2.4138
   1 F= -.98875992E+03 E0= -.98875225E+03  d E =-.988760E+03  mag=    -2.6352
   2 F= -.98740761E+03 E0= -.98740158E+03  d E =-.987408E+03  mag=    -3.0660
   3 F= -.98847613E+03 E0= -.98847005E+03  d E =-.988476E+03  mag=    -2.8164
   4 F= -.98816967E+03 E0= -.98816365E+03  d E =-.988170E+03  mag=    -2.6882
   5 F= -.98885768E+03 E0= -.98885022E+03  d E =-.988858E+03  mag=    -2.6845
   6 F= -.98894927E+03 E0= -.98894153E+03  d E =-.988949E+03  mag=    -2.8638
   7 F= -.98891078E+03 E0= -.98890327E+03  d E =-.988911E+03  mag=    -2.6373
   8 F= -.98872810E+03 E0= -.98872122E+03  d E =-.988728E+03  mag=    -2.6445
   9 F= -.98905417E+03 E0= -.98904804E+03  d E =-.989054E+03  mag=    -2.7880
  10 F= -.98880844E+03 E0= -.98880239E+03  d E =-.988808E+03  mag=    -2.3411
  11 F= -.98685034E+03 E0= -.98684480E+03  d E =-.986850E+03  mag=    -2.2059
  12 F= -.98862718E+03 E0= -.98862110E+03  d E =-.988627E+03  mag=    -2.3773
  13 F= -.98892400E+03 E0= -.98891843E+03  d E =-.988924E+03  mag=    -2.3924
  14 F= -.98897016E+03 E0= -.98896579E+03  d E =-.988970E+03  mag=    -2.5261
  15 F= -.98793808E+03 E0= -.98793545E+03  d E =-.987938E+03  mag=    -3.0183
  16 F= -.98904825E+03 E0= -.98904684E+03  d E =-.989048E+03  mag=    -3.0000
   1 F= -.98905115E+03 E0= -.98904957E+03  d E =-.315087E-02  mag=    -2.9995

       N       E                     dE             d eps       ncg     rms          rms(c)
DAV:   1    -0.989051211736E+03   -0.98905E+03   -0.84153E-04   870   0.107E-01    0.419E-01
DAV:   2    -0.989051137667E+03    0.74069E-04   -0.23578E-04   810   0.465E-02    0.172E-01
DAV:   3    -0.989051146223E+03   -0.85555E-05   -0.10877E-04   810   0.182E-02
   1 F= -.98905115E+03 E0= -.98904957E+03  d E =-.315087E-02  mag=    -2.9995

  free  energy   TOTEN  =      -989.05114622 eV
  energy  without entropy=     -989.04799536  energy(sigma->0) =     -989.04957079
```

It has 3 holes more than the nominal charges would give. It started from the perfect crystal's positions, with the bonds round one or two ions bent to hold the extra charge, slightly shaken. In 18 steps F fell by 1.41 eV, E0 ended at −989.0496 eV, and the largest force ended at 0.538 eV/Å. The cell's moment is −3.00 μB, against 0.00 without the defect. The relaxation and the second sampling of k took 153 min of wall time on 60 CPU cores.

Its atoms are F 1 to 54, Mg 55 to 60, Ni 61 to 65, Zn 66 to 71 and Cs 72 to 89. These are the relaxed atoms nearest to the defect, and any others that moved far, with the moments that VASP found in their spheres.

| Atom | From the defect (Å) | Offset x, y, z (Å) | Moved (Å) | Moment (μB) |
|---|---|---|---|---|
| F27 | 2.11 | 1.13 −1.40 1.10 | 0.13 | 0.00 |
| F17 | 2.20 | 1.81 −0.02 −1.25 | 0.18 | 0.00 |
| F14 | 2.20 | 1.18 1.44 1.17 | 0.20 | 0.00 |
| F16 | 2.25 | −1.27 1.48 −1.14 | 0.27 | 0.00 |
| F13 | 2.26 | −1.24 −1.52 −1.11 | 0.28 | 0.00 |
| Zn67 | 2.30 | −2.25 −0.02 −0.47 | 0.41 | 0.00 |
| F5 | 2.37 | −1.91 −0.02 1.41 | 0.39 | −0.01 |
| Mg56 | 2.39 | 2.32 0.02 0.59 | 0.32 | 0.00 |
| Cs86 | 3.35 | −0.22 −0.02 −3.35 | 0.33 | 0.00 |
| Cs76 | 3.43 | −1.34 2.87 1.34 | 0.23 | 0.00 |
| Cs79 | 3.43 | 1.29 −2.89 −1.32 | 0.26 | 0.00 |
| Cs75 | 3.44 | 0.16 −0.06 3.44 | 0.22 | 0.00 |
| Cs73 | 3.45 | 1.38 2.86 −1.35 | 0.25 | 0.00 |
| Cs82 | 3.48 | −1.28 −2.92 1.39 | 0.16 | 0.00 |
| Ni64 | 6.09 | 0.00 6.09 −0.01 | 0.02 | 2.20 |

VASP's levels round the last filled one were these, in eV.

```
 spin component 1
 k-point     1 :       0.1880   -0.2300   -0.2080
  band No.  band energies     occupation
    330      -0.9060      1.00000
    331      -0.8722      1.00000
    332      -0.8087      1.00000
    333      -0.7918      1.00000
    334      -0.7568      1.00000
    335      -0.7467      1.00000
    336      -0.5844      0.00062
    337      -0.4825      0.00000
    338       0.5504      0.00000
    339       0.7607      0.00000
    340       1.0190      0.00000
    341       1.3008      0.00000
 spin component 2
 k-point     1 :       0.1880   -0.2300   -0.2080
  band No.  band energies     occupation
    333      -0.8787      1.00000
    334      -0.8169      1.00000
    335      -0.7941      1.00000
    336      -0.7622      1.00000
    337      -0.7477      1.00000
    338      -0.6527      0.94527
    339      -0.6074      0.05411
    340       1.2531      0.00000
    341       1.5993      0.00000
    342       4.5634      0.00000
    343       4.6145      0.00000
    344       5.0314      0.00000
```

The mean potential at the atoms differs from the perfect cell's so that +0.306 eV is added to each, and the perfect cell's highest filled level, −0.727 eV, is taken away. The shares are from VASP's projections on the atoms.

| Spin | Band | Level (eV) | Filling | Atoms spanned | Largest shares |
|---|---|---|---|---|---|
| up | 330 | 0.13 | 1.00 | 6.2 | Ni62 32%, F32 12%, F31 10% |
| up | 331 | 0.16 | 1.00 | 4.9 | Ni62 38%, F34 16%, F45 16% |
| up | 332 | 0.22 | 1.00 | 4.4 | F14 40%, F27 19%, F17 17% |
| up | 333 | 0.24 | 1.00 | 6.4 | F27 27%, F17 19%, Zn67 15% |
| up | 334 | 0.28 | 1.00 | 6.5 | Zn67 27%, F13 17%, F5 16% |
| up | 335 | 0.29 | 1.00 | 7.6 | Zn67 25%, F16 15%, F13 13% |
| up | 336 | 0.45 | 0.00 | 1.4 | Ni63 83%, F25 3%, F36 3% |
| up | 337 | 0.55 | 0.00 | 1.3 | Ni61 87%, F18 3%, F7 3% |
| up | 338 | 1.58 | 0.00 | 2 | Ni61 70%, F4 8%, F18 7% |
| up | 339 | 1.79 | 0.00 | 1.9 | Ni63 71%, F6 7%, F25 7% |
| up | 340 | 2.05 | 0.00 | 1.7 | Ni61 75%, F15 9%, F8 8% |
| up | 341 | 2.33 | 0.00 | 1.7 | Ni63 76%, F26 8%, F33 8% |
| down | 333 | 0.15 | 1.00 | 2.3 | Ni62 65%, F34 5%, F31 4% |
| down | 334 | 0.22 | 1.00 | 5.1 | F14 33%, F17 21%, F27 16% |
| down | 335 | 0.24 | 1.00 | 7.4 | Zn67 21%, F27 19%, F5 14% |
| down | 336 | 0.27 | 1.00 | 6.7 | F27 26%, F17 19%, Zn67 15% |
| down | 337 | 0.29 | 1.00 | 6.3 | Zn67 29%, F13 18%, F16 17% |
| down | 338 | 0.38 | 0.95 | 2 | Ni62 70%, Ni64 5%, F35 4% |
| down | 339 | 0.43 | 0.05 | 1.6 | Ni64 78%, F41 4%, F53 4% |
| down | 340 | 2.29 | 0.00 | 1.8 | Ni64 74%, F41 7%, F53 7% |
| down | 341 | 2.63 | 0.00 | 1.6 | Ni64 78%, F9 7%, F52 7% |

An extra carrier sits on Ni64, 6.1 Å away, so this state is a polaron at a distance from the defect, and a nearer ion might bind it more strongly.

VASP's potentials at the atoms were these, in eV.

```
       1 -82.1468       2 -82.0927       3 -82.0939       4 -82.8421       5 -80.7472
       6 -83.0502       7 -82.9715       8 -82.6950       9 -82.4896      10 -82.1806
      11 -82.3078      12 -81.5967      13 -80.7802      14 -80.0619      15 -82.6195
      16 -80.7692      17 -80.0705      18 -82.8926      19 -82.2564      20 -82.6492
      21 -82.5616      22 -83.1075      23 -81.8245      24 -81.5683      25 -83.1508
      26 -82.8673      27 -80.0510      28 -81.8072      29 -81.2175      30 -82.2894
      31 -81.8207      32 -81.6307      33 -82.8299      34 -81.7218      35 -81.7002
      36 -83.1663      37 -82.4423      38 -81.7828      39 -82.1702      40 -81.4536
      41 -82.8601      42 -82.8495      43 -81.6374      44 -81.7480      45 -81.7042
      46 -81.2224      47 -82.0833      48 -81.4052      49 -82.7209      50 -82.6547
      51 -81.4761      52 -82.6347      53 -82.7676      54 -81.7002      55 -42.1761
      56 -40.3777      57 -42.2921      58 -41.5220      59 -41.4189      60 -41.9382
      61 -99.6091      62 -95.7060      63 -99.5302      64 -99.0572      65 -95.8476
      66 -42.5243      67 -41.1652      68 -42.3631      69 -41.8076      70 -41.8683
      71 -42.3651      72 -53.4271      73 -53.3555      74 -53.8078      75 -53.2200
      76 -53.4040      77 -53.5687      78 -53.4555      79 -53.2998      80 -53.9891
      81 -53.7569      82 -53.3226      83 -53.5509      84 -53.4358      85 -53.7984
      86 -53.4269      87 -53.8733      88 -53.5922      89 -53.4464
```

Ni61, 6.1 Å away, lies 3.7 V from the far atoms' median, and its moment has gone from −1.80 to −2.24 μB, so it holds a carrier. So the alignment leaves out F18, Ni61 and F42. Ni63, 6.1 Å away, lies 3.7 V from the far atoms' median, and its moment has gone from −1.80 to −2.24 μB, so it holds a carrier. So the alignment leaves out F22, F25, F33, F36 and Ni63. Ni64, 6.1 Å away, lies 3.2 V from the far atoms' median, and its moment has gone from 1.80 to 2.20 μB, so it holds a carrier. So the alignment leaves out F41, F50, F52, F53 and Ni64.

The point-charge model gives +0.302 eV for the images. Beyond 5.94 Å the 25 remaining far atoms' potentials differ from the model's by +0.321 V, with a scatter of 0.249 V. So E_corr = 0.302 − (+1)(0.321) = −0.019 eV.

E_defect − E_perfect = −989.0496 − (−1008.4808) = 19.431 eV.

With the second sampling of k the same atoms gave this.

```
   1 F= -.98897947E+03 E0= -.98897842E+03  d E =-.211796E-02  mag=    -2.9749
```

There the difference is −988.9784 − (−1008.4069) = 19.428 eV. The error bar is √(0.003² + 0.249² + 0.009²), which is rounded to 0.25 eV.

Against the pure elements, with E_F = 0, E_f = 19.431 + (−0.019) + (−10.116) + (+1)(−0.714) = 8.58 ± 0.25 eV. It becomes 8.58 + (−5.81) = 2.77 eV when F-rich and 8.58 + (−0.04) = 8.54 eV when F-poor.

##### Charge 0

VASP printed this energy after each step of the relaxation, in eV, and then these last iterations.

```
   1 F= -.98948467E+03 E0= -.98947769E+03  d E =-.139693E-01  mag=    -3.3920
   1 F= -.98906567E+03 E0= -.98906093E+03  d E =-.989066E+03  mag=    -3.5581
   2 F= -.98837323E+03 E0= -.98836914E+03  d E =-.988373E+03  mag=    -3.6456
   3 F= -.98990494E+03 E0= -.98989942E+03  d E =-.989905E+03  mag=    -3.2147
   4 F= -.98880811E+03 E0= -.98880210E+03  d E =-.988808E+03  mag=    -2.8320
   5 F= -.98668484E+03 E0= -.98667933E+03  d E =-.986685E+03  mag=    -2.8240
   6 F= -.98922989E+03 E0= -.98922432E+03  d E =-.989230E+03  mag=    -2.8459
   7 F= -.98876447E+03 E0= -.98875883E+03  d E =-.988764E+03  mag=    -3.0094
   8 F= -.98923531E+03 E0= -.98922966E+03  d E =-.989235E+03  mag=    -2.9399
   9 F= -.98932712E+03 E0= -.98932145E+03  d E =-.989327E+03  mag=    -2.9077
  10 F= -.98832688E+03 E0= -.98832152E+03  d E =-.988327E+03  mag=    -2.7408
  11 F= -.98939945E+03 E0= -.98939391E+03  d E =-.989399E+03  mag=    -2.8026
  12 F= -.98947658E+03 E0= -.98947106E+03  d E =-.989477E+03  mag=    -2.7695
   1 F= -.98947975E+03 E0= -.98947409E+03  d E =-.113283E-01  mag=    -2.7577
   1 F= -.98994337E+03 E0= -.98993755E+03  d E =-.116264E-01  mag=    -3.0057

       N       E                     dE             d eps       ncg     rms          rms(c)
DAV:   1    -0.989944174092E+03   -0.98994E+03   -0.12476E-02  1095   0.212E-01    0.116E+00
DAV:   2    -0.989943577750E+03    0.59634E-03   -0.66302E-04   870   0.133E-01    0.738E-01
DAV:   3    -0.989943366071E+03    0.21168E-03   -0.58875E-04   870   0.665E-02
   1 F= -.98994337E+03 E0= -.98993755E+03  d E =-.116264E-01  mag=    -3.0057

  free  energy   TOTEN  =      -989.94336607 eV
  energy  without entropy=     -989.93173964  energy(sigma->0) =     -989.93755286
```

It has 2 holes more than the nominal charges would give. It started from PET-MAD's structure, with the bonds round one or two ions bent to hold the extra charge, slightly shaken. In 15 steps F fell by 0.46 eV, E0 ended at −989.9375 eV, and the largest force ended at 0.602 eV/Å. The relaxation hadn't ended, with about 0.14 eV still to gain, so the energy is an upper bound. The cell's moment is −2.96 μB, against 0.00 without the defect. The relaxation and the second sampling of k took 107 min of wall time on 60 CPU cores.

Its atoms are F 1 to 54, Mg 55 to 60, Ni 61 to 65, Zn 66 to 71 and Cs 72 to 89. These are the relaxed atoms nearest to the defect, and any others that moved far, with the moments that VASP found in their spheres.

| Atom | From the defect (Å) | Offset x, y, z (Å) | Moved (Å) | Moment (μB) |
|---|---|---|---|---|
| F17 | 2.24 | 1.83 −0.06 −1.28 | 0.24 | 0.02 |
| F27 | 2.24 | 1.24 −1.46 1.16 | 0.23 | 0.02 |
| F16 | 2.26 | −1.30 1.43 −1.17 | 0.29 | 0.07 |
| F14 | 2.28 | 1.27 1.47 1.20 | 0.27 | 0.01 |
| F13 | 2.29 | −1.29 −1.43 −1.24 | 0.32 | 0.06 |
| F5 | 2.30 | −1.86 −0.02 1.35 | 0.30 | 0.01 |
| Mg56 | 2.42 | 2.35 0.00 0.58 | 0.28 | 0.00 |
| Zn67 | 2.45 | −2.39 −0.02 −0.51 | 0.26 | 0.06 |
| Cs75 | 3.42 | 0.12 −0.02 3.42 | 0.25 | 0.00 |
| Cs76 | 3.43 | −1.31 2.87 1.34 | 0.23 | 0.00 |
| Cs86 | 3.46 | −0.17 0.04 −3.45 | 0.21 | 0.00 |
| Cs79 | 3.47 | 1.34 −2.89 −1.37 | 0.21 | 0.00 |
| Cs82 | 3.49 | −1.38 −2.90 1.36 | 0.19 | 0.00 |
| Cs73 | 3.53 | 1.41 2.91 −1.42 | 0.16 | 0.00 |
| Ni63 | 6.04 | −1.24 −3.03 5.08 | 0.07 | −2.01 |

VASP's levels round the last filled one were these, in eV.

```
 spin component 1
 k-point     1 :       0.1880   -0.2300   -0.2080
  band No.  band energies     occupation
    331      -1.0497      1.00000
    332      -1.0258      1.00000
    333      -1.0074      1.00000
    334      -0.9919      1.00000
    335      -0.9749      1.00000
    336      -0.8847      0.52039
    337      -0.6309      0.00000
    338       0.4880      0.00000
    339       0.8507      0.00000
    340       2.8716      0.00000
    341       3.0403      0.00000
    342       4.4993      0.00000
 spin component 2
 k-point     1 :       0.1880   -0.2300   -0.2080
  band No.  band energies     occupation
    333      -1.0332      1.00000
    334      -1.0075      1.00000
    335      -0.9788      1.00000
    336      -0.9526      1.00000
    337      -0.9364      0.99990
    338      -0.9174      0.99092
    339      -0.8836      0.48879
    340       4.1909      0.00000
    341       4.2348      0.00000
    342       4.2592      0.00000
    343       4.2917      0.00000
    344       5.0268      0.00000
```

The mean potential at the atoms differs from the perfect cell's so that +0.234 eV is added to each, and the perfect cell's highest filled level, −0.727 eV, is taken away. The shares are from VASP's projections on the atoms.

| Spin | Band | Level (eV) | Filling | Atoms spanned | Largest shares |
|---|---|---|---|---|---|
| up | 336 | 0.08 | 0.52 | 1.7 | Ni63 76%, F6 4%, F36 4% |
| up | 337 | 0.33 | 0.00 | 1.3 | Ni61 86%, F7 3%, F8 3% |
| up | 338 | 1.45 | 0.00 | 1.9 | Ni61 71%, F4 7%, F7 7% |
| up | 339 | 1.81 | 0.00 | 1.8 | Ni61 74%, F18 9%, F42 9% |
| up | 340 | 3.83 | 0.00 | 1.4 | Ni63 84%, F36 5%, F6 5% |
| up | 341 | 4.00 | 0.00 | 1.4 | Ni63 85%, F22 5%, F25 5% |
| down | 338 | 0.04 | 0.99 | 7.7 | Ni62 28%, Zn67 13%, F16 12% |
| down | 339 | 0.08 | 0.49 | 9.6 | Ni62 17%, Zn67 16%, F16 14% |
| down | 340 | 5.15 | 0.00 | 1.3 | Ni62 89%, F35 4%, F23 3% |
| down | 341 | 5.20 | 0.00 | 1.3 | Ni62 88%, F45 3%, F34 3% |
| down | 342 | 5.22 | 0.00 | 1.3 | Ni64 89%, F41 3%, F53 3% |
| down | 343 | 5.25 | 0.00 | 1.3 | Ni64 89%, F52 3%, F9 3% |

An extra carrier sits on Ni63, 6.0 Å away, so this state is a polaron at a distance from the defect, and a nearer ion might bind it more strongly.

Some of these orbitals are only partly filled, so a further distortion or another spin state could lower the energy.

E_defect − E_perfect = −989.9375 − (−1008.4808) = 18.543 eV.

With the second sampling of k the same atoms gave this.

```
   1 F= -.98985474E+03 E0= -.98984891E+03  d E =-.116627E-01  mag=    -3.0176
```

There the difference is −989.8489 − (−1008.4069) = 18.558 eV. The error bar is √(0.015² + 0.139²), which is rounded to 0.14 eV.

Against the pure elements, with E_F = 0, E_f = 18.543 + (−10.116) = 8.43 ± 0.14 eV. It becomes 8.43 + (−5.81) = 2.61 eV when F-rich and 8.43 + (−0.04) = 8.38 eV when F-poor.

##### Charge −1

VASP printed this energy after each step of the relaxation, in eV, and then these last iterations.

```
   1 F= -.98926401E+03 E0= -.98925921E+03  d E =-.959990E-02  mag=    -3.0000
   1 F= -.99058762E+03 E0= -.99058108E+03  d E =-.990588E+03  mag=    -2.8050
   2 F= -.98939518E+03 E0= -.98938773E+03  d E =-.989395E+03  mag=    -2.5018
   3 F= -.99071707E+03 E0= -.99071111E+03  d E =-.990717E+03  mag=    -2.9311
   4 F= -.99040680E+03 E0= -.99040190E+03  d E =-.990407E+03  mag=    -3.0000
   5 F= -.98869436E+03 E0= -.98869211E+03  d E =-.988694E+03  mag=    -3.0000
   6 F= -.98608979E+03 E0= -.98608947E+03  d E =-.986090E+03  mag=    -3.0000
   7 F= -.98928514E+03 E0= -.98928429E+03  d E =-.989285E+03  mag=    -3.0000
   8 F= -.98987216E+03 E0= -.98986904E+03  d E =-.989872E+03  mag=    -2.9980
   9 F= -.98878008E+03 E0= -.98877477E+03  d E =-.988780E+03  mag=    -3.0000
  10 F= -.98673550E+03 E0= -.98672888E+03  d E =-.986736E+03  mag=    -3.0000
  11 F= -.98896276E+03 E0= -.98895651E+03  d E =-.988963E+03  mag=    -3.0000
  12 F= -.98826269E+03 E0= -.98825757E+03  d E =-.988263E+03  mag=    -3.0000
   1 F= -.98944541E+03 E0= -.98944070E+03  d E =-.941182E-02  mag=    -2.7347
   1 F= -.99072605E+03 E0= -.99072070E+03  d E =-.107026E-01  mag=    -2.9852

       N       E                     dE             d eps       ncg     rms          rms(c)
DAV:   1    -0.990729648672E+03   -0.99073E+03   -0.32386E-02  1065   0.178E-01    0.220E+00
DAV:   2    -0.990727711677E+03    0.19370E-02   -0.33882E-03   975   0.159E-01    0.178E+00
DAV:   3    -0.990726050644E+03    0.16610E-02   -0.62682E-03   855   0.883E-02
   1 F= -.99072605E+03 E0= -.99072070E+03  d E =-.107026E-01  mag=    -2.9852

  free  energy   TOTEN  =      -990.72605064 eV
  energy  without entropy=     -990.71534805  energy(sigma->0) =     -990.72069935
```

It started from the perfect crystal's positions, with the bonds round one or two ions bent to hold the extra charge, slightly shaken. In 15 steps F fell by 1.46 eV, E0 ended at −990.7207 eV, and the largest force ended at 0.684 eV/Å. The relaxation hadn't ended, with about 0.11 eV still to gain, so the energy is an upper bound. The cell's moment is −3.00 μB, against 0.00 without the defect. The relaxation and the second sampling of k took 142 min of wall time on 60 CPU cores.

Its atoms are F 1 to 54, Mg 55 to 60, Ni 61 to 65, Zn 66 to 71 and Cs 72 to 89. These are the relaxed atoms nearest to the defect, and any others that moved far, with the moments that VASP found in their spheres.

| Atom | From the defect (Å) | Offset x, y, z (Å) | Moved (Å) | Moment (μB) |
|---|---|---|---|---|
| F14 | 2.06 | 1.17 1.33 1.06 | 0.07 | −0.14 |
| F16 | 2.07 | −1.13 1.36 −1.08 | 0.07 | −0.05 |
| F5 | 2.08 | −1.70 −0.01 1.20 | 0.08 | −0.09 |
| F13 | 2.10 | −1.15 −1.38 −1.08 | 0.09 | −0.09 |
| F17 | 2.11 | 1.74 0.02 −1.19 | 0.12 | −0.11 |
| F27 | 2.12 | 1.19 −1.36 1.10 | 0.12 | −0.08 |
| Zn67 | 2.52 | −2.45 0.00 −0.58 | 0.20 | −0.07 |
| Mg56 | 2.54 | 2.47 −0.02 0.60 | 0.14 | 0.00 |
| Cs76 | 3.49 | −1.33 2.91 1.38 | 0.17 | 0.00 |
| Cs75 | 3.50 | 0.15 0.00 3.50 | 0.16 | 0.00 |
| Cs79 | 3.51 | 1.36 −2.90 −1.42 | 0.17 | −0.01 |
| Cs86 | 3.53 | −0.16 0.03 −3.52 | 0.14 | 0.00 |
| Cs82 | 3.53 | −1.35 −2.93 1.42 | 0.14 | 0.00 |
| Cs73 | 3.53 | 1.35 2.92 −1.45 | 0.15 | 0.00 |

VASP's levels round the last filled one were these, in eV.

```
 spin component 1
 k-point     1 :       0.1880   -0.2300   -0.2080
  band No.  band energies     occupation
    331      -1.0194      1.00000
    332      -0.9909      1.00000
    333      -0.9797      1.00000
    334      -0.9619      0.99991
    335      -0.9403      0.98643
    336      -0.9158      0.68120
    337      -0.9030      0.33281
    338       3.9780      0.00000
    339       4.0684      0.00000
    340       4.3667      0.00000
    341       4.4102      0.00000
    342       4.5116      0.00000
 spin component 2
 k-point     1 :       0.1880   -0.2300   -0.2080
  band No.  band energies     occupation
    334      -1.0838      1.00000
    335      -1.0560      1.00000
    336      -0.9951      1.00000
    337      -0.9832      1.00000
    338      -0.9738      1.00000
    339      -0.9572      0.99966
    340       4.5201      0.00000
    341       4.5250      0.00000
    342       4.5341      0.00000
    343       4.5502      0.00000
    344       5.1409      0.00000
    345       5.6437      0.00000
```

The mean potential at the atoms differs from the perfect cell's so that +0.135 eV is added to each, and the perfect cell's highest filled level, −0.727 eV, is taken away. The shares are from VASP's projections on the atoms.

| Spin | Band | Level (eV) | Filling | Atoms spanned | Largest shares |
|---|---|---|---|---|---|
| up | 336 | −0.05 | 0.68 | 6.8 | Ni61 33%, Zn67 10%, F16 10% |
| up | 337 | −0.04 | 0.33 | 9.7 | F14 18%, F17 14%, F13 11% |
| up | 338 | 4.84 | 0.00 | 1.3 | Ni61 88%, F18 4%, F42 4% |
| up | 339 | 4.93 | 0.00 | 1.3 | Ni61 88%, F15 3%, F8 3% |
| up | 340 | 5.23 | 0.00 | 1.2 | Ni63 90%, F6 3%, F36 3% |
| up | 341 | 5.27 | 0.00 | 1.2 | Ni63 90%, F33 3%, F26 3% |
| up | 342 | 5.37 | 0.00 | 1.2 | Ni65 90%, F24 3%, F54 3% |
| down | 339 | −0.10 | 1.00 | 3.5 | Ni62 39%, Ni64 36%, F35 3% |
| down | 340 | 5.38 | 0.00 | 1.4 | Ni62 86%, Ni64 5%, F35 3% |
| down | 341 | 5.39 | 0.00 | 1.6 | Ni62 78%, Ni64 12%, F31 3% |
| down | 342 | 5.40 | 0.00 | 1.6 | Ni64 78%, Ni62 12%, F50 3% |

The orbital that holds the hole, or part of it, spans 6.8 atoms and lies near the valence band's edge, so the hole has gone to the band. From this start the defect doesn't localise that carrier, so this isn't counted as a charge state of its own. The carrier is taken as free, which leaves out any weaker binding.

##### Charge −2

VASP printed this energy after each step of the relaxation, in eV, and then these last iterations.

```
   1 F= -.98922514E+03 E0= -.98922514E+03  d E =-.159894E-40  mag=    -2.0000
   1 F= -.99159955E+03 E0= -.99159955E+03  d E =-.991600E+03  mag=    -2.0000
   2 F= -.99200764E+03 E0= -.99200764E+03  d E =-.992008E+03  mag=    -2.0000
   3 F= -.99207477E+03 E0= -.99207477E+03  d E =-.992075E+03  mag=    -2.0000
   4 F= -.99210751E+03 E0= -.99210751E+03  d E =-.992108E+03  mag=    -2.0000
   5 F= -.99211733E+03 E0= -.99211733E+03  d E =-.992117E+03  mag=    -2.0000
   6 F= -.99212040E+03 E0= -.99212040E+03  d E =-.992120E+03  mag=    -2.0000
   1 F= -.99212100E+03 E0= -.99212100E+03  d E =-.163826E-31  mag=    -2.0000

       N       E                     dE             d eps       ncg     rms          rms(c)
...
DAV:   6    -0.992125492587E+03    0.55330E-03   -0.22607E-03  1515   0.120E-01    0.308E-01
DAV:   7    -0.992122684391E+03    0.28082E-02   -0.85982E-03  2280   0.627E-01    0.121E-01
DAV:   8    -0.992122318023E+03    0.36637E-03   -0.43647E-03  2010   0.254E-01    0.161E-01
DAV:   9    -0.992121499356E+03    0.81867E-03   -0.79188E-03  2220   0.395E-01    0.104E-01
DAV:  10    -0.992121005936E+03    0.49342E-03   -0.16205E-03  1890   0.371E-01    0.519E-02
DAV:  11    -0.992121000427E+03    0.55092E-05   -0.12449E-03  1335   0.838E-02
   1 F= -.99212100E+03 E0= -.99212100E+03  d E =-.163826E-31  mag=    -2.0000

  free  energy   TOTEN  =      -992.12100043 eV
  energy  without entropy=     -992.12100043  energy(sigma->0) =     -992.12100043
```

At this charge every ion could keep its nominal one. It started from the perfect crystal's positions, slightly shaken. In 8 steps F fell by 2.90 eV, E0 ended at −992.1210 eV, and the largest force ended at 0.027 eV/Å. The cell's moment is −2.00 μB, against 0.00 without the defect. The relaxation and the second sampling of k took 25 min of wall time on 60 CPU cores.

Its atoms are F 1 to 54, Mg 55 to 60, Ni 61 to 65, Zn 66 to 71 and Cs 72 to 89. These are the relaxed atoms nearest to the defect, and any others that moved far, with the moments that VASP found in their spheres.

| Atom | From the defect (Å) | Offset x, y, z (Å) | Moved (Å) | Moment (μB) |
|---|---|---|---|---|
| F14 | 2.26 | 1.28 1.45 1.16 | 0.26 | 0.00 |
| F27 | 2.26 | 1.28 −1.45 1.16 | 0.26 | 0.00 |
| F17 | 2.26 | 1.87 0.00 −1.27 | 0.26 | 0.00 |
| F16 | 2.28 | −1.27 1.48 −1.19 | 0.29 | 0.00 |
| F5 | 2.29 | −1.86 −0.01 1.33 | 0.29 | 0.00 |
| F13 | 2.30 | −1.27 −1.49 −1.19 | 0.30 | 0.00 |
| Zn67 | 2.44 | −2.37 −0.01 −0.55 | 0.28 | 0.00 |
| Mg56 | 2.47 | 2.40 0.00 0.59 | 0.22 | 0.00 |
| Cs76 | 3.47 | −1.32 2.89 1.39 | 0.18 | 0.00 |
| Cs75 | 3.48 | 0.15 0.00 3.48 | 0.18 | 0.00 |
| Cs82 | 3.48 | −1.32 −2.91 1.40 | 0.18 | 0.00 |
| Cs73 | 3.48 | 1.33 2.89 −1.41 | 0.19 | 0.00 |
| Cs86 | 3.49 | −0.17 −0.01 −3.48 | 0.18 | 0.00 |
| Cs79 | 3.49 | 1.34 −2.90 −1.41 | 0.18 | 0.00 |

VASP's levels round the last filled one were these, in eV.

```
 spin component 1
 k-point     1 :       0.1880   -0.2300   -0.2080
  band No.  band energies     occupation
    332      -1.0149      1.00000
    333      -1.0041      1.00000
    334      -0.9939      1.00000
    335      -0.9837      1.00000
    336      -0.7651      1.00000
    337      -0.7440      1.00000
    338       4.4969      0.00000
    339       4.5087      0.00000
    340       4.5240      0.00000
    341       4.5323      0.00000
    342       4.5387      0.00000
    343       4.5598      0.00000
 spin component 2
 k-point     1 :       0.1880   -0.2300   -0.2080
  band No.  band energies     occupation
    334      -0.9880      1.00000
    335      -0.9815      1.00000
    336      -0.9761      1.00000
    337      -0.9513      1.00000
    338      -0.7622      1.00000
    339      -0.7500      1.00000
    340       4.5532      0.00000
    341       4.5639      0.00000
    342       4.5668      0.00000
    343       4.5739      0.00000
    344       5.1792      0.00000
    345       5.6944      0.00000
```

The mean potential at the atoms differs from the perfect cell's so that +0.085 eV is added to each, and the perfect cell's highest filled level, −0.727 eV, is taken away. The shares are from VASP's projections on the atoms.

| Spin | Band | Level (eV) | Filling | Atoms spanned | Largest shares |
|---|---|---|---|---|---|
| up | 337 | 0.07 | 1.00 | 4.7 | Zn67 34%, F5 27%, F16 12% |
| up | 338 | 5.31 | 0.00 | 1.3 | Ni65 88%, F51 3%, F44 3% |
| up | 339 | 5.32 | 0.00 | 1.5 | Ni65 82%, Ni63 6%, F40 3% |
| up | 340 | 5.34 | 0.00 | 1.7 | Ni63 76%, Ni61 11%, Ni65 4% |
| up | 341 | 5.34 | 0.00 | 1.8 | Ni61 74%, Ni63 14% |
| up | 342 | 5.35 | 0.00 | 1.6 | Ni63 78%, Ni61 8%, Ni65 4% |
| up | 343 | 5.37 | 0.00 | 1.4 | Ni61 84%, Ni63 5%, F18 3% |
| down | 339 | 0.06 | 1.00 | 4.4 | Zn67 35%, F5 27%, F16 16% |
| down | 340 | 5.37 | 0.00 | 2.3 | Ni62 57%, Ni64 34% |
| down | 341 | 5.38 | 0.00 | 2.3 | Ni64 58%, Ni62 32% |
| down | 342 | 5.38 | 0.00 | 2.1 | Ni62 65%, Ni64 25% |
| down | 343 | 5.39 | 0.00 | 2.1 | Ni64 63%, Ni62 27% |

VASP's potentials at the atoms were these, in eV.

```
       1 -82.3245       2 -82.3882       3 -82.3141       4 -81.8629       5 -80.6960
       6 -81.8913       7 -81.9984       8 -82.0278       9 -81.8522      10 -82.1895
      11 -82.1066      12 -81.8245      13 -80.6847      14 -80.3292      15 -81.8447
      16 -80.6778      17 -80.3174      18 -81.9726      19 -82.2623      20 -82.3699
      21 -82.3019      22 -81.9318      23 -82.0225      24 -81.9659      25 -81.9697
      26 -82.0390      27 -80.3244      28 -81.8402      29 -81.5771      30 -82.1828
      31 -81.9894      32 -81.8507      33 -81.9201      34 -81.9943      35 -81.8523
      36 -82.0162      37 -82.2201      38 -81.8158      39 -82.1784      40 -81.9128
      41 -82.0091      42 -81.8527      43 -82.0585      44 -82.1111      45 -81.9114
      46 -81.5243      47 -82.0844      48 -81.5347      49 -81.9785      50 -81.9069
      51 -81.8554      52 -81.9949      53 -81.8603      54 -82.0513      55 -41.8261
      56 -40.8303      57 -41.8911      58 -41.7065      59 -41.7734      60 -41.7094
      61 -95.6909      62 -95.6770      63 -95.7066      64 -95.6734      65 -95.7347
      66 -42.1280      67 -41.1475      68 -42.0254      69 -42.0507      70 -42.1832
      71 -42.0533      72 -53.5959      73 -53.6747      74 -53.9785      75 -53.6172
      76 -53.6164      77 -53.6511      78 -53.6007      79 -53.6678      80 -54.0117
      81 -53.9622      82 -53.6187      83 -53.5936      84 -53.5776      85 -53.8994
      86 -53.6798      87 -53.9422      88 -53.8827      89 -53.6094
```

The point-charge model gives +1.207 eV for the images. Beyond 5.94 Å the 41 far atoms' potentials differ from the model's by +0.081 V, with a scatter of 0.029 V. So E_corr = 1.207 − (−2)(0.081) = +1.368 eV.

E_defect − E_perfect = −992.1210 − (−1008.4808) = 16.360 eV.

With the second sampling of k the same atoms gave this.

```
   1 F= -.99204934E+03 E0= -.99204934E+03  d E =-.242426E-23  mag=    -2.0000
```

There the difference is −992.0493 − (−1008.4069) = 16.358 eV. The error bar is √(0.002² + 0.057² + 0.001²), which is rounded to 0.06 eV.

Against the pure elements, with E_F = 0, E_f = 16.360 + (1.368) + (−10.116) + (−2)(−0.714) = 9.04 ± 0.06 eV. It becomes 9.04 + (−5.81) = 3.23 eV when F-rich and 9.04 + (−0.04) = 9.00 eV when F-poor.

##### Its transition levels

Its lowest states cross where E_F = (9.04 − (8.43))/2 = 0.31 eV, from 0 to −2.

#### The Ni interstitial, from void 8

##### Charge +2

VASP printed this energy after each step of the relaxation, in eV, and then these last iterations.

```
   1 F= -.10178079E+04 E0= -.10178079E+04  d E =-.770736E-37  mag=     2.0000
   1 F= -.10195286E+04 E0= -.10195286E+04  d E =-.101953E+04  mag=     2.0000
   2 F= -.10200092E+04 E0= -.10200092E+04  d E =-.102001E+04  mag=     2.0000
   3 F= -.10202209E+04 E0= -.10202209E+04  d E =-.102022E+04  mag=     2.0000
   4 F= -.10202981E+04 E0= -.10202981E+04  d E =-.102030E+04  mag=     2.0000
   5 F= -.10203238E+04 E0= -.10203238E+04  d E =-.102032E+04  mag=     2.0000
   6 F= -.10203335E+04 E0= -.10203335E+04  d E =-.102033E+04  mag=     2.0000
   7 F= -.10203370E+04 E0= -.10203370E+04  d E =-.102034E+04  mag=     2.0000
   8 F= -.10203370E+04 E0= -.10203370E+04  d E =-.102034E+04  mag=     2.0000
   9 F= -.10203378E+04 E0= -.10203378E+04  d E =-.102034E+04  mag=     2.0000
   1 F= -.10203394E+04 E0= -.10203394E+04  d E =-.491276E-11  mag=     2.0000
   1 F= -.10202493E+04 E0= -.10202493E+04  d E =-.437608E-11  mag=     2.0000
   1 F= -.10203379E+04 E0= -.10203379E+04  d E =-.144566E-11  mag=     2.0000

       N       E                     dE             d eps       ncg     rms          rms(c)
...
DAV:  14    -0.102033855416E+04    0.19182E-02   -0.10202E-02  2055   0.820E-01    0.269E-01
DAV:  15    -0.102033850556E+04    0.48596E-04   -0.85785E-03  1620   0.263E-01    0.245E-01
DAV:  16    -0.102033807667E+04    0.42889E-03   -0.44191E-03  2010   0.220E-01    0.124E-01
DAV:  17    -0.102033781347E+04    0.26320E-03   -0.11724E-03  1620   0.221E-01    0.595E-02
DAV:  18    -0.102033804803E+04   -0.23456E-03   -0.26647E-03  1950   0.153E-01    0.100E-01
DAV:  19    -0.102033793344E+04    0.11459E-03   -0.19946E-04   810   0.802E-02
   1 F= -.10203379E+04 E0= -.10203379E+04  d E =-.144566E-11  mag=     2.0000

  free  energy   TOTEN  =     -1020.33793344 eV
  energy  without entropy=    -1020.33793344  energy(sigma->0) =    -1020.33793344
```

At this charge every ion could keep its nominal one. It started from PET-MAD's structure, slightly shaken. In 13 steps F fell by 2.53 eV, E0 ended at −1020.3379 eV, and the largest force ended at 0.030 eV/Å. The cell's moment is 2.00 μB, against 0.00 without the defect. The relaxation and the second sampling of k took 28 min of wall time on 60 CPU cores.

Its atoms are F 1 to 54, Mg 55 to 60, Ni 61 to 67, Zn 68 to 73 and Cs 74 to 91. These are the relaxed atoms nearest to the defect, and any others that moved far, with the moments that VASP found in their spheres.

| Atom | From the defect (Å) | Offset x, y, z (Å) | Moved (Å) | Moment (μB) |
|---|---|---|---|---|
| Ni67 (the defect's) | 0.00 | 0.00 0.00 0.00 |  | 1.80 |
| F18 | 1.84 | 0.08 1.44 −1.15 | 0.19 | 0.01 |
| F35 | 1.85 | −0.51 −0.20 1.76 | 0.13 | 0.04 |
| F25 | 1.87 | 0.02 −1.58 −0.99 | 0.31 | 0.03 |
| Cs85 | 2.79 | 2.73 −0.13 0.54 | 0.54 | 0.03 |
| Cs76 | 2.89 | −2.78 −0.11 −0.75 | 0.42 | 0.02 |
| Cs81 | 3.54 | −0.84 3.06 1.58 | 0.14 | 0.00 |
| F30 | 3.58 | 1.57 1.34 2.93 | 0.11 | 0.00 |
| F20 | 3.58 | 2.17 2.82 0.41 | 0.12 | 0.00 |
| F46 | 3.71 | 1.59 −1.58 2.96 | 0.07 | 0.00 |
| Mg58 | 3.74 | 0.48 −0.13 3.70 | 0.08 | 0.00 |
| Cs87 | 3.74 | −0.84 −3.28 1.59 | 0.15 | 0.00 |
| Ni63 | 3.74 | −2.22 −0.12 3.01 | 0.03 | 1.81 |
| Ni62 | 3.77 | −0.99 2.91 −2.17 | 0.03 | −1.80 |

These pairs are much closer than any of their kind in the perfect crystal: Cs–Ni at 2.79 Å and Cs–Ni at 2.89 Å.

VASP's levels round the last filled one were these, in eV.

```
 spin component 1
 k-point     1 :       0.1880   -0.2300   -0.2080
  band No.  band energies     occupation
    342      -0.5752      1.00000
    343      -0.5632      1.00000
    344      -0.5424      1.00000
    345      -0.5220      1.00000
    346      -0.4365      1.00000
    347      -0.4324      1.00000
    348       4.1964      0.00000
    349       4.5860      0.00000
    350       4.8086      0.00000
    351       4.8342      0.00000
    352       4.8481      0.00000
    353       5.1117      0.00000
 spin component 2
 k-point     1 :       0.1880   -0.2300   -0.2080
  band No.  band energies     occupation
    340      -0.5356      1.00000
    341      -0.5249      1.00000
    342      -0.4898      1.00000
    343      -0.4829      1.00000
    344      -0.4491      1.00000
    345      -0.4425      1.00000
    346       0.9260      0.00000
    347       1.8076      0.00000
    348       4.4688      0.00000
    349       4.8391      0.00000
    350       5.0367      0.00000
    351       5.0572      0.00000
```

The mean potential at the atoms differs from the perfect cell's so that −0.099 eV is added to each, and the perfect cell's highest filled level, −0.727 eV, is taken away. The shares are from VASP's projections on the atoms.

| Spin | Band | Level (eV) | Filling | Atoms spanned | Largest shares |
|---|---|---|---|---|---|
| up | 345 | 0.11 | 1.00 | 4 | Ni65 43%, F50 18%, F49 15% |
| up | 346 | 0.19 | 1.00 | 1.6 | Ni66 79%, F44 5%, F43 4% |
| up | 347 | 0.20 | 1.00 | 1.6 | Ni66 78%, F54 5%, F24 5% |
| up | 348 | 4.82 | 0.00 | 5.3 | Ni62 29%, Ni64 23%, Ni67 22% |
| up | 349 | 5.21 | 0.00 | 2.3 | Ni64 56%, Ni62 34% |
| down | 341 | 0.10 | 1.00 | 3.7 | Ni66 45%, F24 18%, F54 17% |
| down | 342 | 0.14 | 1.00 | 1.9 | Ni61 71%, Ni65 8%, F17 4% |
| down | 343 | 0.14 | 1.00 | 1.7 | Ni61 77%, F14 4%, F16 4% |
| down | 344 | 0.18 | 1.00 | 1.7 | Ni65 77%, F9 5%, F52 4% |
| down | 345 | 0.19 | 1.00 | 1.9 | Ni65 72%, Ni61 7%, F53 4% |
| down | 346 | 1.55 | 0.00 | 1.2 | Ni67 90%, Cs85 4%, Cs76 3% |
| down | 347 | 2.44 | 0.00 | 1.3 | Ni67 88%, F25 4%, F35 3% |
| down | 348 | 5.10 | 0.00 | 1.5 | Ni63 82%, Ni67 6%, F23 4% |

VASP's potentials at the atoms were these, in eV.

```
       1 -81.8240       2 -81.9253       3 -81.8351       4 -81.5082       5 -81.5287
       6 -81.5159       7 -81.8241       8 -81.7662       9 -81.2581      10 -81.7007
      11 -81.5296      12 -81.7000      13 -81.5096      14 -81.3176      15 -81.5176
      16 -81.6385      17 -81.3225      18 -83.5695      19 -81.8949      20 -82.0232
      21 -81.9651      22 -81.4511      23 -81.6281      24 -81.3078      25 -83.2977
      26 -81.8545      27 -81.3841      28 -81.7273      29 -81.5466      30 -81.8806
      31 -81.6049      32 -81.6370      33 -81.4753      34 -81.6046      35 -83.7543
      36 -81.8329      37 -81.9597      38 -82.0303      39 -81.9315      40 -81.3088
      41 -81.4824      42 -81.4984      43 -81.4516      44 -81.4595      45 -81.5903
      46 -81.8747      47 -81.7732      48 -81.7000      49 -81.6004      50 -81.3066
      51 -81.5258      52 -81.4984      53 -81.2862      54 -81.4528      55 -41.3182
      56 -41.2011      57 -41.2925      58 -41.5546      59 -41.2925      60 -41.1573
      61 -95.1573      62 -95.5113      63 -95.4993      64 -95.5060      65 -95.1178
      66 -95.1096      67 -98.2202      68 -41.8492      69 -41.5845      70 -41.8633
      71 -41.5957      72 -41.5701      73 -41.5858      74 -53.1872      75 -53.2071
      76 -54.1048      77 -53.3066      78 -53.3062      79 -53.2822      80 -53.1913
      81 -53.5991      82 -53.4085      83 -53.3900      84 -53.3221      85 -54.1371
      86 -53.3024      87 -53.4334      88 -53.3958      89 -53.2541      90 -53.2058
      91 -53.2882
```

The point-charge model gives +1.207 eV for the images. Beyond 5.94 Å the 38 far atoms' potentials differ from the model's by −0.077 V, with a scatter of 0.047 V. So E_corr = 1.207 − (+2)(−0.077) = +1.360 eV.

E_defect − E_perfect = −1020.3379 − (−1008.4808) = −11.857 eV.

With the second sampling of k the same atoms gave this.

```
   1 F= -.10202618E+04 E0= -.10202618E+04  d E =-.184906E-34  mag=     2.0000
```

There the difference is −1020.2618 − (−1008.4069) = −11.855 eV. The error bar is √(0.002² + 0.093² + 0.002²), which is rounded to 0.10 eV.

Against the pure elements, with E_F = 0, E_f = −11.857 + (1.360) − (−10.116) + (+2)(−0.714) = −1.81 ± 0.10 eV. It becomes −1.81 − (−5.81) = 4.01 eV when F-rich and −1.81 − (−0.04) = −1.77 eV when F-poor.

##### Charge +1

VASP printed this energy after each step of the relaxation, in eV, and then these last iterations.

```
   1 F= -.10166532E+04 E0= -.10166532E+04  d E =-.859727E-24  mag=     1.0022
   1 F= -.10182440E+04 E0= -.10182440E+04  d E =-.101824E+04  mag=     0.9997
   2 F= -.10186016E+04 E0= -.10186016E+04  d E =-.101860E+04  mag=     1.0002
   3 F= -.10188148E+04 E0= -.10188148E+04  d E =-.101881E+04  mag=     0.9997
   4 F= -.10188520E+04 E0= -.10188520E+04  d E =-.101885E+04  mag=     1.0002
   5 F= -.10188686E+04 E0= -.10188686E+04  d E =-.101887E+04  mag=     1.0001
   6 F= -.10188729E+04 E0= -.10188729E+04  d E =-.101887E+04  mag=     1.0002
   7 F= -.10188739E+04 E0= -.10188739E+04  d E =-.101887E+04  mag=     0.9999
   8 F= -.10188743E+04 E0= -.10188743E+04  d E =-.101887E+04  mag=     1.0000
   1 F= -.10188764E+04 E0= -.10188764E+04  d E =-.149104E-32  mag=     1.0000
   1 F= -.10185701E+04 E0= -.10185701E+04  d E =-.204213E-24  mag=     1.0000
   1 F= -.10188744E+04 E0= -.10188744E+04  d E =-.242022E-35  mag=     1.0000

       N       E                     dE             d eps       ncg     rms          rms(c)
...
DAV:  13    -0.101887642136E+04    0.11937E-01   -0.52531E-02  1935   0.103E+00    0.465E-01
DAV:  14    -0.101887651444E+04   -0.93080E-04   -0.27059E-02  1695   0.447E-01    0.457E-01
DAV:  15    -0.101887544067E+04    0.10738E-02   -0.11512E-02  1560   0.279E-01    0.256E-01
DAV:  16    -0.101887412598E+04    0.13147E-02   -0.76987E-03  2430   0.612E-01    0.110E-01
DAV:  17    -0.101887458696E+04   -0.46098E-03   -0.53414E-03  1740   0.183E-01    0.127E-01
DAV:  18    -0.101887441389E+04    0.17307E-03   -0.14569E-03  1635   0.154E-01
   1 F= -.10188744E+04 E0= -.10188744E+04  d E =-.242022E-35  mag=     1.0000

  free  energy   TOTEN  =     -1018.87441389 eV
  energy  without entropy=    -1018.87441389  energy(sigma->0) =    -1018.87441389
```

It has 1 electron more than the nominal charges would give. It started from PET-MAD's structure, with the bonds round one or two ions bent to hold the extra charge, slightly shaken. In 12 steps F fell by 2.22 eV, E0 ended at −1018.8744 eV, and the largest force ended at 0.040 eV/Å. The cell's moment is 1.00 μB, against 0.00 without the defect. The relaxation and the second sampling of k took 24 min of wall time on 60 CPU cores.

Its atoms are F 1 to 54, Mg 55 to 60, Ni 61 to 67, Zn 68 to 73 and Cs 74 to 91. These are the relaxed atoms nearest to the defect, and any others that moved far, with the moments that VASP found in their spheres.

| Atom | From the defect (Å) | Offset x, y, z (Å) | Moved (Å) | Moment (μB) |
|---|---|---|---|---|
| Ni67 (the defect's) | 0.00 | 0.00 0.00 0.00 |  | 0.98 |
| F35 | 1.92 | −0.49 −0.16 1.85 | 0.07 | 0.03 |
| F18 | 1.93 | 0.16 1.55 −1.14 | 0.10 | −0.01 |
| F25 | 1.98 | 0.11 −1.69 −1.02 | 0.16 | −0.01 |
| Cs85 | 2.81 | 2.75 −0.10 0.56 | 0.51 | −0.01 |
| Cs76 | 2.83 | −2.73 −0.09 −0.74 | 0.41 | −0.01 |
| Cs81 | 3.48 | −0.79 3.01 1.56 | 0.07 | 0.00 |
| Cs87 | 3.65 | −0.78 −3.20 1.57 | 0.08 | 0.00 |
| F30 | 3.68 | 1.62 1.38 3.00 | 0.04 | 0.00 |
| F20 | 3.69 | 2.24 2.90 0.44 | 0.06 | 0.00 |
| Cs77 | 3.69 | 0.45 −0.10 −3.66 | 0.06 | 0.00 |
| Ni63 | 3.72 | −2.18 −0.10 3.02 | 0.02 | 1.80 |
| Mg58 | 3.73 | 0.49 −0.10 3.69 | 0.04 | 0.00 |
| Ni62 | 3.76 | −0.95 2.94 −2.14 | 0.02 | −1.80 |

These pairs are much closer than any of their kind in the perfect crystal: Cs–Ni at 2.81 Å and Cs–Ni at 2.83 Å.

VASP's levels round the last filled one were these, in eV.

```
 spin component 1
 k-point     1 :       0.1880   -0.2300   -0.2080
  band No.  band energies     occupation
    342      -0.5127      1.00000
    343      -0.2440      1.00000
    344       0.5391      1.00000
    345       0.5859      1.00000
    346       0.7742      1.00000
    347       0.8982      1.00000
    348       4.6164      0.00000
    349       4.7256      0.00000
    350       4.8143      0.00000
    351       4.8469      0.00000
    352       5.0231      0.00000
    353       5.0640      0.00000
 spin component 2
 k-point     1 :       0.1880   -0.2300   -0.2080
  band No.  band energies     occupation
    341      -0.5283      1.00000
    342      -0.5229      1.00000
    343       0.8789      1.00000
    344       1.2641      1.00000
    345       1.2919      1.00000
    346       1.9571      1.00000
    347       4.6573      0.00000
    348       4.8282      0.00000
    349       4.9784      0.00000
    350       5.0097      0.00000
    351       5.0192      0.00000
    352       5.0468      0.00000
```

The mean potential at the atoms differs from the perfect cell's so that −0.089 eV is added to each, and the perfect cell's highest filled level, −0.727 eV, is taken away. The shares are from VASP's projections on the atoms.

| Spin | Band | Level (eV) | Filling | Atoms spanned | Largest shares |
|---|---|---|---|---|---|
| up | 342 | 0.13 | 1.00 | 1.6 | Ni66 79%, F44 5%, F51 4% |
| up | 343 | 0.39 | 1.00 | 1.7 | Ni67 77%, F25 6%, F35 5% |
| up | 344 | 1.18 | 1.00 | 1.1 | Ni67 95%, F25 3% |
| up | 345 | 1.22 | 1.00 | 1.1 | Ni67 93%, F35 3% |
| up | 346 | 1.41 | 1.00 | 1.3 | Ni67 88%, F18 4%, F35 3% |
| up | 347 | 1.54 | 1.00 | 1.2 | Ni67 91%, Cs85 3%, Cs76 3% |
| up | 348 | 5.25 | 0.00 | 2.7 | Ni62 48%, Ni64 37%, Ni67 4% |
| up | 349 | 5.36 | 0.00 | 2.4 | Ni64 51%, Ni62 39% |
| down | 341 | 0.11 | 1.00 | 2 | Ni65 71%, Ni61 8%, F52 4% |
| down | 342 | 0.12 | 1.00 | 1.8 | Ni65 74%, F50 5%, Ni61 5% |
| down | 343 | 1.52 | 1.00 | 1.3 | Ni67 89%, F18 4%, F35 3% |
| down | 344 | 1.90 | 1.00 | 1.1 | Ni67 96% |
| down | 345 | 1.93 | 1.00 | 1.1 | Ni67 95% |
| down | 346 | 2.60 | 1.00 | 1.2 | Ni67 92%, Cs85 3%, Cs76 3% |
| down | 347 | 5.30 | 0.00 | 1.3 | Ni63 89%, F23 4% |

VASP's potentials at the atoms were these, in eV.

```
       1 -81.8726       2 -82.0060       3 -81.8876       4 -81.5347       5 -81.5980
       6 -81.5203       7 -81.7496       8 -81.7148       9 -81.3816      10 -81.8056
      11 -81.6381      12 -81.7962      13 -81.5659      14 -81.4138      15 -81.5356
      16 -81.6895      17 -81.4314      18 -82.7493      19 -81.9046      20 -82.0142
      21 -81.9117      22 -81.4804      23 -81.6625      24 -81.3929      25 -82.4643
      26 -81.7660      27 -81.4865      28 -81.8194      29 -81.6488      30 -81.8821
      31 -81.6391      32 -81.6046      33 -81.4956      34 -81.6472      35 -82.8542
      36 -81.7592      37 -81.8963      38 -82.0689      39 -81.9193      40 -81.4026
      41 -81.5610      42 -81.5348      43 -81.5534      44 -81.5857      45 -81.5610
      46 -81.8793      47 -81.7792      48 -81.8208      49 -81.6786      50 -81.4296
      51 -81.5705      52 -81.5477      53 -81.3918      54 -81.5654      55 -41.4143
      56 -41.3032      57 -41.3645      58 -41.5299      59 -41.3502      60 -41.2870
      61 -95.2304      62 -95.4588      63 -95.4594      64 -95.4372      65 -95.2024
      66 -95.1912      67 -92.9064      68 -41.7851      69 -41.6760      70 -41.8187
      71 -41.6696      72 -41.7328      73 -41.6608      74 -53.3135      75 -53.3954
      76 -53.6893      77 -53.4020      78 -53.4276      79 -53.3738      80 -53.2954
      81 -53.6335      82 -53.4813      83 -53.4389      84 -53.4149      85 -53.5336
      86 -53.3488      87 -53.4927      88 -53.5032      89 -53.3449      90 -53.3106
      91 -53.3876
```

The point-charge model gives +0.302 eV for the images. Beyond 5.94 Å the 37 far atoms' potentials differ from the model's by −0.087 V, with a scatter of 0.033 V. So E_corr = 0.302 − (+1)(−0.087) = +0.389 eV.

E_defect − E_perfect = −1018.8744 − (−1008.4808) = −10.394 eV.

With the second sampling of k the same atoms gave this.

```
   1 F= -.10188009E+04 E0= -.10188009E+04  d E =-.163778E-17  mag=     1.0001
```

There the difference is −1018.8009 − (−1008.4069) = −10.394 eV. The error bar is √(0.000² + 0.033² + 0.003²), which is rounded to 0.03 eV.

Against the pure elements, with E_F = 0, E_f = −10.394 + (0.389) − (−10.116) + (+1)(−0.714) = −0.60 ± 0.03 eV. It becomes −0.60 − (−5.81) = 5.21 eV when F-rich and −0.60 − (−0.04) = −0.56 eV when F-poor.

##### Charge 0

VASP printed this energy after each step of the relaxation, in eV, and then these last iterations.

```
   1 F= -.10127952E+04 E0= -.10127897E+04  d E =-.111543E-01  mag=     0.8182
   1 F= -.10138583E+04 E0= -.10138529E+04  d E =-.101386E+04  mag=     0.8992
   2 F= -.10141690E+04 E0= -.10141636E+04  d E =-.101417E+04  mag=     0.9055
   3 F= -.10142728E+04 E0= -.10142672E+04  d E =-.101427E+04  mag=     0.8099
   4 F= -.10143017E+04 E0= -.10142964E+04  d E =-.101430E+04  mag=     0.7735
   5 F= -.10143182E+04 E0= -.10143130E+04  d E =-.101432E+04  mag=     0.6801
   6 F= -.10143299E+04 E0= -.10143249E+04  d E =-.101433E+04  mag=     0.6066
   7 F= -.10143414E+04 E0= -.10143376E+04  d E =-.101434E+04  mag=     0.4030
   8 F= -.10143687E+04 E0= -.10143687E+04  d E =-.101437E+04  mag=     0.0934
   9 F= -.10139788E+04 E0= -.10139788E+04  d E =-.101398E+04  mag=     0.0043
  10 F= -.10143884E+04 E0= -.10143884E+04  d E =-.101439E+04  mag=     0.0039
  11 F= -.10144205E+04 E0= -.10144205E+04  d E =-.101442E+04  mag=    -0.0019
  12 F= -.10143502E+04 E0= -.10143497E+04  d E =-.101435E+04  mag=     0.1462
  13 F= -.10144351E+04 E0= -.10144351E+04  d E =-.101444E+04  mag=     0.0467
  14 F= -.10144399E+04 E0= -.10144399E+04  d E =-.101444E+04  mag=     0.0108
  15 F= -.10144413E+04 E0= -.10144413E+04  d E =-.101444E+04  mag=    -0.0291
  16 F= -.10144431E+04 E0= -.10144431E+04  d E =-.101444E+04  mag=    -0.0057
  17 F= -.10144426E+04 E0= -.10144426E+04  d E =-.101444E+04  mag=    -0.0032
  18 F= -.10144444E+04 E0= -.10144444E+04  d E =-.101444E+04  mag=    -0.0233
  19 F= -.10144422E+04 E0= -.10144422E+04  d E =-.101444E+04  mag=    -0.0446
  20 F= -.10144445E+04 E0= -.10144445E+04  d E =-.101444E+04  mag=    -0.0332
   1 F= -.10144444E+04 E0= -.10144444E+04  d E =-.101787E-18  mag=    -0.0000

       N       E                     dE             d eps       ncg     rms          rms(c)
...
DAV:   5    -0.101444644455E+04   -0.48997E-02   -0.74588E-02  1500   0.600E-01    0.302E-01
DAV:   6    -0.101444615550E+04    0.28905E-03   -0.30516E-03  1665   0.134E-01    0.261E-01
DAV:   7    -0.101444513461E+04    0.10209E-02   -0.20350E-03  1845   0.243E-01    0.148E-01
DAV:   8    -0.101444474481E+04    0.38980E-03   -0.19218E-03  1905   0.167E-01    0.895E-02
DAV:   9    -0.101444452383E+04    0.22098E-03   -0.81215E-04  1290   0.168E-01    0.572E-02
DAV:  10    -0.101444439154E+04    0.13229E-03   -0.78498E-04  1170   0.143E-01
   1 F= -.10144444E+04 E0= -.10144444E+04  d E =-.101787E-18  mag=    -0.0000

  free  energy   TOTEN  =     -1014.44439154 eV
  energy  without entropy=    -1014.44439154  energy(sigma->0) =    -1014.44439154
```

It has 2 electrons more than the nominal charges would give. It started from PET-MAD's structure, with the bonds round one or two ions bent to hold the extra charge, slightly shaken. In 22 steps F fell by 1.65 eV, E0 ended at −1014.4444 eV, and the largest force ended at 0.034 eV/Å. The cell's moment is 0.00 μB, against 0.00 without the defect. The relaxation and the second sampling of k took 35 min of wall time on 60 CPU cores.

Its atoms are F 1 to 54, Mg 55 to 60, Ni 61 to 67, Zn 68 to 73 and Cs 74 to 91. These are the relaxed atoms nearest to the defect, and any others that moved far, with the moments that VASP found in their spheres.

| Atom | From the defect (Å) | Offset x, y, z (Å) | Moved (Å) | Moment (μB) |
|---|---|---|---|---|
| Ni67 (the defect's) | 0.00 | 0.00 0.00 0.00 |  | 0.98 |
| F35 | 1.88 | −0.04 −0.17 1.87 | 0.59 | 0.01 |
| F18 | 1.93 | 0.08 1.61 −1.05 | 0.11 | −0.02 |
| F25 | 1.96 | 0.07 −1.71 −0.97 | 0.08 | −0.01 |
| Cs85 | 2.83 | 2.74 −0.06 0.73 | 0.60 | −0.01 |
| Cs76 | 2.84 | −2.79 −0.05 −0.50 | 0.38 | −0.01 |
| Cs81 | 3.52 | −0.87 2.96 1.71 | 0.07 | 0.00 |
| Cs77 | 3.56 | 0.37 −0.07 −3.54 | 0.08 | 0.00 |
| Cs87 | 3.62 | −0.87 −3.07 1.71 | 0.06 | 0.00 |
| F20 | 3.70 | 2.17 2.94 0.57 | 0.06 | 0.00 |
| F19 | 3.72 | 2.80 1.43 −1.99 | 0.05 | 0.00 |
| Zn68 | 3.74 | 1.71 3.02 −1.40 | 0.08 | 0.00 |
| Ni62 | 3.75 | −1.02 3.00 −2.01 | 0.01 | −1.80 |
| F39 | 3.76 | 2.80 −1.53 −1.99 | 0.05 | 0.00 |
| Ni63 | 3.81 | −2.22 −0.04 3.09 | 0.06 | 1.00 |
| F23 | 6.18 | −4.20 −0.04 4.53 | 0.40 | 0.00 |

These pairs are much closer than any of their kind in the perfect crystal: Cs–Ni at 2.83 Å and Cs–Ni at 2.84 Å.

VASP's levels round the last filled one were these, in eV.

```
 spin component 1
 k-point     1 :       0.1880   -0.2300   -0.2080
  band No.  band energies     occupation
    342       1.0155      1.00000
    343       1.8648      1.00000
    344       2.0871      1.00000
    345       2.4419      1.00000
    346       2.4450      1.00000
    347       2.8758      1.00000
    348       4.6012      0.00000
    349       4.6984      0.00000
    350       4.7540      0.00000
    351       4.7819      0.00000
    352       4.9251      0.00000
    353       4.9664      0.00000
 spin component 2
 k-point     1 :       0.1880   -0.2300   -0.2080
  band No.  band energies     occupation
    342       1.4452      1.00000
    343       2.0560      1.00000
    344       2.2431      1.00000
    345       3.1679      1.00000
    346       3.1746      1.00000
    347       4.0569      1.00000
    348       4.9457      0.00000
    349       4.9663      0.00000
    350       4.9913      0.00000
    351       5.0072      0.00000
    352       5.1961      0.00000
    353       5.4787      0.00000
```

The mean potential at the atoms differs from the perfect cell's so that −0.138 eV is added to each, and the perfect cell's highest filled level, −0.727 eV, is taken away. The shares are from VASP's projections on the atoms.

| Spin | Band | Level (eV) | Filling | Atoms spanned | Largest shares |
|---|---|---|---|---|---|
| up | 342 | 1.60 | 1.00 | 1.3 | Ni67 89%, F35 4% |
| up | 343 | 2.45 | 1.00 | 1.5 | Ni63 80%, F32 5%, F45 5% |
| up | 344 | 2.68 | 1.00 | 1.1 | Ni63 95% |
| up | 345 | 3.03 | 1.00 | 1.1 | Ni63 96% |
| up | 346 | 3.03 | 1.00 | 1.1 | Ni63 97% |
| up | 347 | 3.46 | 1.00 | 1.1 | Ni63 93%, F23 3% |
| up | 348 | 5.19 | 0.00 | 2.6 | Ni62 51%, Ni64 35%, Ni67 3% |
| up | 349 | 5.29 | 0.00 | 2.4 | Ni64 53%, Ni62 37% |
| up | 350 | 5.34 | 0.00 | 1.3 | Ni62 88% |
| up | 351 | 5.37 | 0.00 | 1.3 | Ni64 88%, F6 3%, F36 3% |
| down | 342 | 2.03 | 1.00 | 1.1 | Ni67 94%, F35 4% |
| down | 343 | 2.64 | 1.00 | 1.2 | Ni67 92%, Cs76 3%, Cs85 3% |
| down | 344 | 2.83 | 1.00 | 1.1 | Ni63 95% |
| down | 345 | 3.76 | 1.00 | 1.1 | Ni63 97% |
| down | 346 | 3.76 | 1.00 | 1.1 | Ni63 97% |
| down | 347 | 4.65 | 1.00 | 1.1 | Ni63 94%, F23 3% |
| down | 348 | 5.53 | 0.00 | 1.3 | Ni61 89%, F14 3%, F13 3% |

E_defect − E_perfect = −1014.4444 − (−1008.4808) = −5.964 eV.

With the second sampling of k the same atoms gave this.

```
   1 F= -.10143682E+04 E0= -.10143682E+04  d E =-.425485E-13  mag=    -0.0000
```

There the difference is −1014.3682 − (−1008.4069) = −5.961 eV. The error bar is √(0.002² + 0.001²), which is rounded to 0.01 eV.

Against the pure elements, with E_F = 0, E_f = −5.964 − (−10.116) = 4.15 ± 0.01 eV. It becomes 4.15 − (−5.81) = 9.97 eV when F-rich and 4.15 − (−0.04) = 4.20 eV when F-poor.

##### Its transition levels

Its lowest states cross where E_F = (−0.60 − (−1.81))/1 = 1.21 eV, from +2 to +1 and E_F = (4.15 − (−0.60))/1 = 4.76 eV, from +1 to 0.

#### The Ni-on-Cs antisite, on site Cs4

##### Charge +1

VASP printed this energy after each step of the relaxation, in eV, and then these last iterations.

```
   1 F= -.98743191E+03 E0= -.98742770E+03  d E =-.843350E-02  mag=     2.0000
   1 F= -.98814797E+03 E0= -.98814699E+03  d E =-.988148E+03  mag=     2.0000
   2 F= -.98832374E+03 E0= -.98832371E+03  d E =-.988324E+03  mag=     2.0000
   3 F= -.98857310E+03 E0= -.98857310E+03  d E =-.988573E+03  mag=     2.0000
   4 F= -.98884398E+03 E0= -.98884398E+03  d E =-.988844E+03  mag=     2.0000
   5 F= -.98913899E+03 E0= -.98913899E+03  d E =-.989139E+03  mag=     2.0000
   6 F= -.98934757E+03 E0= -.98934757E+03  d E =-.989348E+03  mag=     2.0000
   7 F= -.98972277E+03 E0= -.98972277E+03  d E =-.989723E+03  mag=     2.0000
   8 F= -.99006872E+03 E0= -.99006872E+03  d E =-.990069E+03  mag=     2.0000
   9 F= -.99021006E+03 E0= -.99021006E+03  d E =-.990210E+03  mag=     2.0000
  10 F= -.99045934E+03 E0= -.99045934E+03  d E =-.990459E+03  mag=     2.0000
  11 F= -.99060217E+03 E0= -.99060217E+03  d E =-.990602E+03  mag=     2.0000
  12 F= -.99065324E+03 E0= -.99065324E+03  d E =-.990653E+03  mag=     2.0000
  13 F= -.99066551E+03 E0= -.99066551E+03  d E =-.990666E+03  mag=     2.0000
  14 F= -.99068266E+03 E0= -.99068266E+03  d E =-.990683E+03  mag=     2.0000
  15 F= -.99068743E+03 E0= -.99068743E+03  d E =-.990687E+03  mag=     2.0000
  16 F= -.99068987E+03 E0= -.99068987E+03  d E =-.990690E+03  mag=     2.0000
  17 F= -.99067438E+03 E0= -.99067438E+03  d E =-.990674E+03  mag=     2.0000
  18 F= -.99069169E+03 E0= -.99069169E+03  d E =-.990692E+03  mag=     2.0000
   1 F= -.99069287E+03 E0= -.99069287E+03  d E =-.936828E-36  mag=     2.0000

       N       E                     dE             d eps       ncg     rms          rms(c)
DAV:   1    -0.990692869350E+03   -0.99069E+03   -0.13429E-04   810   0.525E-02    0.267E-02
DAV:   2    -0.990692872092E+03   -0.27429E-05   -0.35505E-05   810   0.194E-02    0.209E-02
DAV:   3    -0.990692872007E+03    0.84990E-07   -0.66497E-06   720   0.708E-03
   1 F= -.99069287E+03 E0= -.99069287E+03  d E =-.936828E-36  mag=     2.0000

  free  energy   TOTEN  =      -990.69287201 eV
  energy  without entropy=     -990.69287201  energy(sigma->0) =     -990.69287201
```

At this charge every ion could keep its nominal one. It started from the perfect crystal's positions, slightly shaken. In 20 steps F fell by 3.26 eV, E0 ended at −990.6929 eV, and the largest force ended at 0.026 eV/Å. The cell's moment is 2.00 μB, against 0.00 without the defect. The relaxation and the second sampling of k took 64 min of wall time on 60 CPU cores.

Its atoms are F 1 to 54, Mg 55 to 60, Ni 61 to 67, Zn 68 to 73 and Cs 74 to 90. These are the relaxed atoms nearest to the defect, and any others that moved far, with the moments that VASP found in their spheres.

| Atom | From the defect (Å) | Offset x, y, z (Å) | Moved (Å) | Moment (μB) |
|---|---|---|---|---|
| Ni63 (the defect's) | 0.00 | 0.00 0.00 0.00 | 1.22 | 1.82 |
| F54 | 1.95 | −1.54 0.52 −1.08 | 0.35 | 0.03 |
| F2 | 1.96 | 0.48 1.90 0.10 | 0.05 | 0.04 |
| F12 | 1.98 | −0.16 0.19 1.97 | 0.79 | 0.02 |
| F1 | 2.03 | 0.90 0.15 −1.82 | 0.71 | 0.02 |
| Zn72 | 2.81 | −0.03 2.08 −1.90 | 0.17 | 0.00 |
| F17 | 2.99 | −2.33 −1.16 1.46 | 0.12 | 0.03 |
| F31 | 3.05 | 2.49 0.67 1.62 | 0.09 | 0.03 |
| Zn71 | 3.11 | 1.03 2.02 2.13 | 0.09 | 0.00 |
| F7 | 3.57 | −1.64 −2.84 −1.40 | 0.02 | −0.03 |
| Cs75 | 3.60 | −2.69 2.02 1.29 | 0.18 | 0.00 |
| F33 | 3.67 | 3.25 −1.16 −1.24 | 0.08 | −0.03 |
| Mg56 | 3.68 | −1.31 −1.20 3.22 | 0.16 | 0.00 |
| F28 | 3.77 | −0.14 −2.63 2.69 | 0.06 | 0.00 |

VASP's levels round the last filled one were these, in eV.

```
 spin component 1
 k-point     1 :       0.1880   -0.2300   -0.2080
  band No.  band energies     occupation
    338      -0.7456      1.00000
    339      -0.7227      1.00000
    340      -0.6981      1.00000
    341      -0.6591      1.00000
    342      -0.6506      1.00000
    343      -0.6325      1.00000
    344       3.7288      0.00000
    345       4.1269      0.00000
    346       4.3778      0.00000
    347       4.7951      0.00000
    348       4.8536      0.00000
    349       4.8796      0.00000
 spin component 2
 k-point     1 :       0.1880   -0.2300   -0.2080
  band No.  band energies     occupation
    336      -0.7591      1.00000
    337      -0.7402      1.00000
    338      -0.7339      1.00000
    339      -0.7142      1.00000
    340      -0.6251      1.00000
    341      -0.6026      1.00000
    342       1.9817      0.00000
    343       2.1863      0.00000
    344       4.1832      0.00000
    345       4.6177      0.00000
    346       4.6512      0.00000
    347       4.7557      0.00000
```

The mean potential at the atoms differs from the perfect cell's so that +0.073 eV is added to each, and the perfect cell's highest filled level, −0.727 eV, is taken away. The shares are from VASP's projections on the atoms.

| Spin | Band | Level (eV) | Filling | Atoms spanned | Largest shares |
|---|---|---|---|---|---|
| up | 340 | 0.10 | 1.00 | 1.8 | Ni65 73%, Ni62 5%, F33 5% |
| up | 341 | 0.14 | 1.00 | 4.2 | Ni66 42%, F52 17%, F9 13% |
| up | 342 | 0.15 | 1.00 | 2 | Ni62 70%, F8 4%, Ni65 4% |
| up | 343 | 0.17 | 1.00 | 1.9 | Ni62 72%, F7 6%, F4 4% |
| up | 344 | 4.53 | 0.00 | 4.3 | Ni63 34%, Ni67 32%, F12 4% |
| up | 345 | 4.93 | 0.00 | 1.6 | Ni67 79%, Ni63 5%, F24 3% |
| up | 346 | 5.18 | 0.00 | 1.2 | Ni67 89%, F40 3%, F51 3% |
| down | 340 | 0.17 | 1.00 | 1.8 | Ni66 75%, F49 4%, F41 4% |
| down | 341 | 0.20 | 1.00 | 1.7 | Ni66 75%, F52 7%, F41 4% |
| down | 342 | 2.78 | 0.00 | 1.1 | Ni63 93%, F2 3% |
| down | 343 | 2.99 | 0.00 | 1.2 | Ni63 92% |
| down | 344 | 4.98 | 0.00 | 6.2 | Ni63 37%, Zn72 11%, Zn71 7% |

VASP's potentials at the atoms were these, in eV.

```
       1 -83.1769       2 -83.7517       3 -82.6577       4 -81.5298       5 -81.7154
       6 -81.6610       7 -81.4738       8 -81.6147       9 -81.6113      10 -82.3545
      11 -81.8022      12 -83.2159      13 -81.6812      14 -81.7008      15 -81.5163
      16 -81.6905      17 -81.5599      18 -81.6485      19 -81.7733      20 -81.8652
      21 -81.9285      22 -81.6143      23 -82.1321      24 -81.7242      25 -81.6819
      26 -81.6927      27 -81.6429      28 -81.9096      29 -81.7756      30 -81.7155
      31 -81.8723      32 -81.5914      33 -81.4485      34 -81.9793      35 -81.5946
      36 -81.6450      37 -81.9290      38 -82.0168      39 -81.9061      40 -81.7680
      41 -81.5356      42 -81.5967      43 -82.3476      44 -82.5742      45 -81.6011
      46 -81.9337      47 -81.7888      48 -81.9472      49 -81.6264      50 -81.5546
      51 -81.7134      52 -81.4220      53 -81.5133      54 -82.9155      55 -41.4729
      56 -41.7506      57 -41.7240      58 -41.4520      59 -41.6677      60 -41.6330
      61 -95.4428      62 -95.3393      63 -97.8368      64 -95.5825      65 -95.3963
      66 -95.3120      67 -95.9607      68 -41.5610      69 -41.7669      70 -41.7485
      71 -42.3522      72 -42.7210      73 -41.5055      74 -53.7083      75 -53.6608
      76 -53.6281      77 -53.5494      78 -53.4830      79 -53.6533      80 -53.4056
      81 -53.4889      82 -53.6642      83 -53.5973      84 -53.3790      85 -53.4060
      86 -53.4612      87 -53.4849      88 -53.5192      89 -53.5829      90 -53.6839
```

The point-charge model gives +0.302 eV for the images. Beyond 5.94 Å the 34 far atoms' potentials differ from the model's by +0.040 V, with a scatter of 0.085 V. So E_corr = 0.302 − (+1)(0.040) = +0.261 eV.

E_defect − E_perfect = −990.6929 − (−1008.4808) = 17.788 eV.

With the second sampling of k the same atoms gave this.

```
   1 F= -.99062761E+03 E0= -.99062761E+03  d E =-.157059E-34  mag=     2.0000
```

There the difference is −990.6276 − (−1008.4069) = 17.779 eV. The error bar is √(0.009² + 0.085² + 0.001²), which is rounded to 0.09 eV.

Against the pure elements, with E_F = 0, E_f = 17.788 + (0.261) + (−24.564) − (−10.116) + (+1)(−0.714) = 2.89 ± 0.09 eV. It becomes 2.89 + (−5.05) − (−5.81) = 3.66 eV when F-rich and 2.89 + (−1.96) − (−0.04) = 0.97 eV when F-poor.

##### Charge 0

VASP printed this energy after each step of the relaxation, in eV, and then these last iterations.

```
   1 F= -.98494956E+03 E0= -.98494956E+03  d E =-.115564E-05  mag=     0.9992
   1 F= -.98762624E+03 E0= -.98762624E+03  d E =-.987626E+03  mag=     0.9965
   2 F= -.98822766E+03 E0= -.98822766E+03  d E =-.988228E+03  mag=     1.0269
   3 F= -.98850608E+03 E0= -.98850608E+03  d E =-.988506E+03  mag=     0.9899
   4 F= -.98856165E+03 E0= -.98856165E+03  d E =-.988562E+03  mag=     0.9879
   5 F= -.98860181E+03 E0= -.98860181E+03  d E =-.988602E+03  mag=     0.9992
   6 F= -.98862472E+03 E0= -.98862472E+03  d E =-.988625E+03  mag=     0.9997
   7 F= -.98863912E+03 E0= -.98863912E+03  d E =-.988639E+03  mag=     1.0001
   8 F= -.98864773E+03 E0= -.98864773E+03  d E =-.988648E+03  mag=     1.0006
   9 F= -.98865729E+03 E0= -.98865729E+03  d E =-.988657E+03  mag=     1.0000
  10 F= -.98867696E+03 E0= -.98867696E+03  d E =-.988677E+03  mag=     1.0005
  11 F= -.98872029E+03 E0= -.98872029E+03  d E =-.988720E+03  mag=     0.9999
  12 F= -.98874108E+03 E0= -.98874108E+03  d E =-.988741E+03  mag=     0.9999
  13 F= -.98881498E+03 E0= -.98881498E+03  d E =-.988815E+03  mag=     1.0005
  14 F= -.98884386E+03 E0= -.98884386E+03  d E =-.988844E+03  mag=     1.0001
  15 F= -.98886216E+03 E0= -.98886216E+03  d E =-.988862E+03  mag=     1.0000
  16 F= -.98887602E+03 E0= -.98887602E+03  d E =-.988876E+03  mag=     1.0001
  17 F= -.98888044E+03 E0= -.98888044E+03  d E =-.988880E+03  mag=     1.0000
  18 F= -.98888225E+03 E0= -.98888225E+03  d E =-.988882E+03  mag=     1.0000
  19 F= -.98888334E+03 E0= -.98888334E+03  d E =-.988883E+03  mag=     0.9999
   1 F= -.98888503E+03 E0= -.98888503E+03  d E =-.995571E-20  mag=     1.0000

       N       E                     dE             d eps       ncg     rms          rms(c)
DAV:   1    -0.988986078515E+03   -0.98899E+03   -0.57405E+00  1470   0.557E+00    0.160E+00
DAV:   2    -0.988962002677E+03    0.24076E-01   -0.34472E-01  1500   0.144E+00    0.133E+00
DAV:   3    -0.988917495581E+03    0.44507E-01   -0.30202E-02  1545   0.545E-01    0.903E-01
DAV:   4    -0.988880816563E+03    0.36679E-01   -0.13689E-01  1545   0.108E+00    0.162E-01
DAV:   5    -0.988885198159E+03   -0.43816E-02   -0.47370E-02  1500   0.463E-01    0.261E-01
DAV:   6    -0.988885032432E+03    0.16573E-03   -0.12532E-03  1500   0.956E-02
   1 F= -.98888503E+03 E0= -.98888503E+03  d E =-.995571E-20  mag=     1.0000

  free  energy   TOTEN  =      -988.88503243 eV
  energy  without entropy=     -988.88503243  energy(sigma->0) =     -988.88503243
```

It has 1 electron more than the nominal charges would give. It started from PET-MAD's structure, with the bonds round one or two ions bent to hold the extra charge, slightly shaken. In 21 steps F fell by 3.94 eV, E0 ended at −988.8850 eV, and the largest force ended at 0.039 eV/Å. The cell's moment is 1.00 μB, against 0.00 without the defect. The relaxation and the second sampling of k took 30 min of wall time on 60 CPU cores.

Its atoms are F 1 to 54, Mg 55 to 60, Ni 61 to 67, Zn 68 to 73 and Cs 74 to 90. These are the relaxed atoms nearest to the defect, and any others that moved far, with the moments that VASP found in their spheres.

| Atom | From the defect (Å) | Offset x, y, z (Å) | Moved (Å) | Moment (μB) |
|---|---|---|---|---|
| Ni63 (the defect's) | 0.00 | 0.00 0.00 0.00 | 1.93 | 1.01 |
| F33 | 1.97 | 0.81 0.16 −1.79 | 0.11 | −0.02 |
| F52 | 1.97 | 0.18 −1.59 1.16 | 0.08 | 0.03 |
| F31 | 1.99 | 0.23 1.69 1.04 | 0.16 | 0.03 |
| Cs86 | 3.05 | 2.96 0.06 0.74 | 0.27 | −0.01 |
| F20 | 3.51 | −1.84 −2.96 −0.39 | 0.05 | 0.00 |
| F21 | 3.53 | −1.24 −1.42 −2.99 | 0.03 | 0.00 |
| Cs81 | 3.56 | 1.13 −3.02 −1.50 | 0.05 | 0.00 |
| Mg57 | 3.62 | −0.14 0.09 −3.62 | 0.05 | 0.00 |
| Zn73 | 3.64 | −1.39 −2.97 1.57 | 0.05 | 0.00 |
| F28 | 3.64 | −2.49 −1.44 2.23 | 0.04 | 0.00 |
| F1 | 3.65 | −1.26 1.59 −3.04 | 0.04 | 0.00 |
| F2 | 3.67 | −1.86 3.14 −0.42 | 0.03 | 0.00 |
| F12 | 3.68 | −2.49 1.58 2.20 | 0.02 | 0.00 |

These pairs are much closer than any of their kind in the perfect crystal: Ni–Cs at 3.05 Å.

VASP's levels round the last filled one were these, in eV.

```
 spin component 1
 k-point     1 :       0.1880   -0.2300   -0.2080
  band No.  band energies     occupation
    338      -0.6864      1.00000
    339      -0.1289      1.00000
    340       0.7119      1.00000
    341       0.8853      1.00000
    342       1.0853      1.00000
    343       1.2328      1.00000
    344       4.3422      0.00000
    345       4.6075      0.00000
    346       4.7853      0.00000
    347       4.8103      0.00000
    348       4.8209      0.00000
    349       4.8568      0.00000
 spin component 2
 k-point     1 :       0.1880   -0.2300   -0.2080
  band No.  band energies     occupation
    337      -0.7228      1.00000
    338      -0.6964      1.00000
    339       0.9292      1.00000
    340       1.5573      1.00000
    341       1.9135      1.00000
    342       2.2688      1.00000
    343       4.3142      0.00000
    344       4.4410      0.00000
    345       4.6052      0.00000
    346       4.6127      0.00000
    347       4.8169      0.00000
    348       4.8576      0.00000
```

The mean potential at the atoms differs from the perfect cell's so that +0.090 eV is added to each, and the perfect cell's highest filled level, −0.727 eV, is taken away. The shares are from VASP's projections on the atoms.

| Spin | Band | Level (eV) | Filling | Atoms spanned | Largest shares |
|---|---|---|---|---|---|
| up | 338 | 0.13 | 1.00 | 1.8 | Ni67 75%, F54 7%, F24 4% |
| up | 339 | 0.69 | 1.00 | 1.6 | Ni63 80%, F31 7%, F52 4% |
| up | 340 | 1.53 | 1.00 | 1.1 | Ni63 93% |
| up | 341 | 1.70 | 1.00 | 1.1 | Ni63 96% |
| up | 342 | 1.90 | 1.00 | 1.1 | Ni63 97% |
| up | 343 | 2.05 | 1.00 | 1.2 | Ni63 93%, F52 3%, F33 3% |
| up | 344 | 5.16 | 0.00 | 1.4 | Ni65 84%, Ni63 5%, F26 4% |
| down | 338 | 0.12 | 1.00 | 1.6 | Ni61 78%, F17 7%, F5 4% |
| down | 339 | 1.75 | 1.00 | 1.2 | Ni63 92% |
| down | 340 | 2.37 | 1.00 | 1.1 | Ni63 97% |
| down | 341 | 2.73 | 1.00 | 1.1 | Ni63 95% |
| down | 342 | 3.09 | 1.00 | 1.1 | Ni63 97% |
| down | 343 | 5.13 | 0.00 | 2.7 | Ni64 51%, Ni66 33%, Ni63 6% |
| down | 344 | 5.26 | 0.00 | 2.4 | Ni66 53%, Ni64 36% |

E_defect − E_perfect = −988.8850 − (−1008.4808) = 19.596 eV.

With the second sampling of k the same atoms gave this.

```
   1 F= -.98879629E+03 E0= -.98879629E+03  d E =-.540427E-13  mag=     1.0000
```

There the difference is −988.7963 − (−1008.4069) = 19.611 eV. The error bar is √(0.015² + 0.001²), which is rounded to 0.02 eV.

Against the pure elements, with E_F = 0, E_f = 19.596 + (−24.564) − (−10.116) = 5.15 ± 0.02 eV. It becomes 5.15 + (−5.05) − (−5.81) = 5.92 eV when F-rich and 5.15 + (−1.96) − (−0.04) = 3.23 eV when F-poor.

##### Its transition levels

Its lowest states cross where E_F = (5.15 − (2.89))/1 = 2.26 eV, from +1 to 0.

#### The Ni-on-Mg antisite, on site Mg1

##### Charge +1

VASP printed this energy after each step of the relaxation, in eV, and then these last iterations.

```
   1 F= -.10098430E+04 E0= -.10098370E+04  d E =-.118729E-01  mag=     2.7978
   1 F= -.10096481E+04 E0= -.10096441E+04  d E =-.100965E+04  mag=     2.9999
   2 F= -.10096698E+04 E0= -.10096658E+04  d E =-.100967E+04  mag=     2.6436
   3 F= -.10098714E+04 E0= -.10098664E+04  d E =-.100987E+04  mag=     3.0000
   4 F= -.10099017E+04 E0= -.10098960E+04  d E =-.100990E+04  mag=     2.8166
   5 F= -.10093898E+04 E0= -.10093853E+04  d E =-.100939E+04  mag=     2.9957
   6 F= -.10064876E+04 E0= -.10064841E+04  d E =-.100649E+04  mag=     3.0000
   7 F= -.10094877E+04 E0= -.10094816E+04  d E =-.100949E+04  mag=     2.8357
   8 F= -.10093686E+04 E0= -.10093632E+04  d E =-.100937E+04  mag=     3.0000
   9 F= -.10071190E+04 E0= -.10071132E+04  d E =-.100712E+04  mag=     3.0000
  10 F= -.10093598E+04 E0= -.10093538E+04  d E =-.100936E+04  mag=     3.0000
  11 F= -.10095421E+04 E0= -.10095363E+04  d E =-.100954E+04  mag=     3.0000
  12 F= -.10075344E+04 E0= -.10075288E+04  d E =-.100753E+04  mag=     2.9448
   1 F= -.10095724E+04 E0= -.10095668E+04  d E =-.111321E-01  mag=     3.0000
   1 F= -.10099452E+04 E0= -.10099395E+04  d E =-.112756E-01  mag=     2.8169
   1 F= -.10099434E+04 E0= -.10099384E+04  d E =-.100461E-01  mag=     2.8155
   1 F= -.10100308E+04 E0= -.10100247E+04  d E =-.101003E+04  mag=     2.9052
   2 F= -.10100357E+04 E0= -.10100285E+04  d E =-.101004E+04  mag=     2.7516
   3 F= -.10076324E+04 E0= -.10076244E+04  d E =-.100763E+04  mag=     2.3584
   4 F= -.10088507E+04 E0= -.10088428E+04  d E =-.100885E+04  mag=     2.5695
   5 F= -.10099621E+04 E0= -.10099546E+04  d E =-.100996E+04  mag=     2.6456
   6 F= -.10094287E+04 E0= -.10094216E+04  d E =-.100943E+04  mag=     2.7545
   7 F= -.10086280E+04 E0= -.10086198E+04  d E =-.100863E+04  mag=     2.3815
   8 F= -.10094131E+04 E0= -.10094051E+04  d E =-.100941E+04  mag=     2.3574
   9 F= -.10085835E+04 E0= -.10085769E+04  d E =-.100858E+04  mag=     2.8369
  10 F= -.10042599E+04 E0= -.10042531E+04  d E =-.100426E+04  mag=     2.6925
  11 F= -.10081114E+04 E0= -.10081047E+04  d E =-.100811E+04  mag=     2.7616
  12 F= -.10062471E+04 E0= -.10062405E+04  d E =-.100625E+04  mag=     2.8009
   1 F= -.10081517E+04 E0= -.10081453E+04  d E =-.126969E-01  mag=     2.7156
   1 F= -.10100804E+04 E0= -.10100734E+04  d E =-.140188E-01  mag=     2.6967

       N       E                     dE             d eps       ncg     rms          rms(c)
DAV:   1    -0.101008241582E+04   -0.10101E+04   -0.23035E-02   930   0.343E-01    0.242E+00
DAV:   2    -0.101008037458E+04    0.20412E-02   -0.51635E-03   825   0.214E-01    0.114E+00
DAV:   3    -0.101008044674E+04   -0.72155E-04   -0.63428E-03   810   0.104E-01
   1 F= -.10100804E+04 E0= -.10100734E+04  d E =-.140188E-01  mag=     2.6967

  free  energy   TOTEN  =     -1010.08044674 eV
  energy  without entropy=    -1010.06642790  energy(sigma->0) =    -1010.07343732
```

It started from the perfect crystal's positions, with the bonds round one or two ions bent to hold the extra charge, slightly shaken. In 30 steps F fell by 0.24 eV, E0 ended at −1010.0734 eV, and the largest force ended at 0.455 eV/Å. The cell's moment is 2.71 μB, against 0.00 without the defect. The last 15 of those steps, a run of their own, took 205 min of wall time on 60 CPU cores.

Its atoms are F 1 to 54, Mg 55 to 59, Ni 60 to 66, Zn 67 to 72 and Cs 73 to 90. These are the relaxed atoms nearest to the defect, and any others that moved far, with the moments that VASP found in their spheres.

| Atom | From the defect (Å) | Offset x, y, z (Å) | Moved (Å) | Moment (μB) |
|---|---|---|---|---|
| Ni60 (the defect's) | 0.00 | 0.00 0.00 0.00 | 0.03 | 2.05 |
| F3 | 1.94 | −1.17 −1.43 0.59 | 0.07 | 0.05 |
| F37 | 1.95 | −1.17 1.45 0.58 | 0.08 | 0.05 |
| F4 | 1.96 | 1.44 −1.26 −0.42 | 0.04 | 0.03 |
| F42 | 1.96 | 1.41 1.30 −0.42 | 0.07 | 0.03 |
| F15 | 1.98 | 0.93 0.01 1.75 | 0.04 | 0.04 |
| F47 | 1.98 | −0.58 0.00 −1.90 | 0.03 | 0.04 |
| Ni62 | 2.66 | 2.59 0.03 0.62 | 0.04 | −1.75 |
| Cs73 | 3.66 | −0.60 −3.04 −1.95 | 0.03 | 0.00 |
| Cs85 | 3.69 | −0.60 3.08 −1.94 | 0.03 | 0.00 |
| Cs82 | 3.71 | −3.62 0.02 −0.85 | 0.02 | 0.00 |
| Cs90 | 3.72 | −1.83 0.03 3.24 | 0.02 | 0.00 |
| Cs77 | 3.93 | 2.47 0.01 −3.05 | 0.05 | 0.00 |
| Cs75 | 3.94 | 1.21 −3.06 2.16 | 0.04 | 0.00 |

These pairs are much closer than any of their kind in the perfect crystal: Ni–Ni at 2.66 Å.

VASP's levels round the last filled one were these, in eV.

```
 spin component 1
 k-point     1 :       0.1880   -0.2300   -0.2080
  band No.  band energies     occupation
    342      -0.9858      1.00000
    343      -0.9651      1.00000
    344      -0.9166      1.00000
    345      -0.8837      1.00000
    346      -0.7460      0.99243
    347      -0.7272      0.86444
    348       4.2734      0.00000
    349       4.3612      0.00000
    350       4.5060      0.00000
    351       4.5404      0.00000
    352       4.5462      0.00000
    353       4.5776      0.00000
 spin component 2
 k-point     1 :       0.1880   -0.2300   -0.2080
  band No.  band energies     occupation
    339      -0.9199      1.00000
    340      -0.9145      1.00000
    341      -0.8993      1.00000
    342      -0.7651      0.99992
    343      -0.7487      0.99556
    344      -0.7193      0.70576
    345      -0.7096      0.44190
    346       3.4288      0.00000
    347       3.6520      0.00000
    348       4.3093      0.00000
    349       4.3162      0.00000
    350       4.3719      0.00000
```

The mean potential at the atoms differs from the perfect cell's so that +0.034 eV is added to each, and the perfect cell's highest filled level, −0.727 eV, is taken away. The shares are from VASP's projections on the atoms.

| Spin | Band | Level (eV) | Filling | Atoms spanned | Largest shares |
|---|---|---|---|---|---|
| up | 347 | 0.03 | 0.86 | 3.4 | Ni64 40%, Ni66 35%, F25 3% |
| up | 348 | 5.03 | 0.00 | 1.2 | Ni62 90%, F8 3%, F15 3% |
| up | 349 | 5.12 | 0.00 | 1.3 | Ni62 89%, F7 3%, F4 3% |
| up | 350 | 5.27 | 0.00 | 1.3 | Ni64 89%, F22 3%, F25 3% |
| up | 351 | 5.30 | 0.00 | 1.3 | Ni64 86%, Ni66 4%, F6 3% |
| up | 352 | 5.31 | 0.00 | 1.3 | Ni66 87%, Ni64 3% |
| up | 353 | 5.34 | 0.00 | 1.3 | Ni66 88%, F40 3%, F43 3% |
| down | 344 | 0.04 | 0.71 | 6.1 | Ni61 27%, Ni65 25%, Ni63 14% |
| down | 345 | 0.05 | 0.44 | 3.3 | Ni60 53%, Ni62 8%, Ni63 4% |
| down | 346 | 4.19 | 0.00 | 1.4 | Ni60 86%, F4 4%, F37 3% |
| down | 347 | 4.41 | 0.00 | 1.3 | Ni60 88%, F15 4%, F47 3% |
| down | 348 | 5.07 | 0.00 | 2.2 | Ni61 62%, Ni65 27%, F17 3% |
| down | 349 | 5.08 | 0.00 | 2.2 | Ni65 62%, Ni61 27%, F53 3% |
| down | 350 | 5.13 | 0.00 | 1.3 | Ni63 88%, F23 3%, F35 3% |

The orbital that holds the hole, or part of it, spans 6.1 atoms and lies near the valence band's edge, so the hole has gone to the band. From this start the defect doesn't localise that carrier, so this isn't counted as a charge state of its own. The carrier is taken as free, which leaves out any weaker binding.

##### Charge 0

VASP printed this energy after each step of the relaxation, in eV, and then these last iterations.

```
   1 F= -.10093331E+04 E0= -.10093331E+04  d E =-.380741E-33  mag=     2.0000
   1 F= -.10104846E+04 E0= -.10104846E+04  d E =-.101048E+04  mag=     2.0000
   2 F= -.10108609E+04 E0= -.10108609E+04  d E =-.101086E+04  mag=     2.0000
   3 F= -.10109272E+04 E0= -.10109272E+04  d E =-.101093E+04  mag=     2.0000
   4 F= -.10109388E+04 E0= -.10109388E+04  d E =-.101094E+04  mag=     2.0000
   5 F= -.10109457E+04 E0= -.10109457E+04  d E =-.101095E+04  mag=     2.0000
   6 F= -.10109461E+04 E0= -.10109461E+04  d E =-.101095E+04  mag=     2.0000
   7 F= -.10109469E+04 E0= -.10109469E+04  d E =-.101095E+04  mag=     2.0000
   1 F= -.10109480E+04 E0= -.10109480E+04  d E =-.485555E-27  mag=     2.0000

       N       E                     dE             d eps       ncg     rms          rms(c)
DAV:   1    -0.101100798125E+04   -0.10110E+04   -0.33239E+00  1470   0.446E+00    0.125E+00
DAV:   2    -0.101099699080E+04    0.10990E-01   -0.23021E-01  1500   0.118E+00    0.105E+00
DAV:   3    -0.101097147412E+04    0.25517E-01   -0.14766E-02  1515   0.384E-01    0.753E-01
DAV:   4    -0.101094482766E+04    0.26646E-01   -0.91449E-02  1500   0.934E-01    0.119E-01
DAV:   5    -0.101094808950E+04   -0.32618E-02   -0.34295E-02  1500   0.377E-01    0.215E-01
DAV:   6    -0.101094804739E+04    0.42107E-04   -0.92288E-04  1305   0.765E-02
   1 F= -.10109480E+04 E0= -.10109480E+04  d E =-.485555E-27  mag=     2.0000

  free  energy   TOTEN  =     -1010.94804739 eV
  energy  without entropy=    -1010.94804739  energy(sigma->0) =    -1010.94804739
```

At this charge every ion could keep its nominal one. It started from PET-MAD's structure, slightly shaken. In 9 steps F fell by 1.61 eV, E0 ended at −1010.9480 eV, and the largest force ended at 0.026 eV/Å. The cell's moment is 2.00 μB, against 0.00 without the defect. The relaxation and the second sampling of k took 8 min of wall time on 60 CPU cores.

Its atoms are F 1 to 54, Mg 55 to 59, Ni 60 to 66, Zn 67 to 72 and Cs 73 to 90. These are the relaxed atoms nearest to the defect, and any others that moved far, with the moments that VASP found in their spheres.

| Atom | From the defect (Å) | Offset x, y, z (Å) | Moved (Å) | Moment (μB) |
|---|---|---|---|---|
| Ni60 (the defect's) | 0.00 | 0.00 0.00 0.00 | 0.02 | 1.82 |
| F3 | 2.02 | −1.19 −1.51 0.62 | 0.02 | 0.02 |
| F4 | 2.02 | 1.49 −1.30 −0.41 | 0.02 | 0.00 |
| F42 | 2.02 | 1.49 1.31 −0.40 | 0.01 | 0.00 |
| F37 | 2.03 | −1.19 1.52 0.62 | 0.02 | 0.02 |
| F47 | 2.03 | −0.58 0.01 −1.95 | 0.02 | 0.02 |
| F15 | 2.03 | 0.96 0.00 1.79 | 0.02 | 0.00 |
| Ni62 | 2.68 | 2.60 0.01 0.64 | 0.01 | −1.80 |
| Cs73 | 3.63 | −0.58 −3.03 −1.93 | 0.02 | 0.00 |
| Cs85 | 3.65 | −0.58 3.05 −1.92 | 0.02 | 0.00 |
| Cs82 | 3.67 | −3.58 0.01 −0.83 | 0.03 | 0.00 |
| Cs90 | 3.67 | −1.80 0.01 3.20 | 0.01 | 0.00 |
| Cs77 | 3.90 | 2.45 0.01 −3.03 | 0.01 | 0.00 |
| Cs75 | 3.90 | 1.19 −3.05 2.12 | 0.01 | 0.00 |

These pairs are much closer than any of their kind in the perfect crystal: Ni–Ni at 2.68 Å.

VASP's levels round the last filled one were these, in eV.

```
 spin component 1
 k-point     1 :       0.1880   -0.2300   -0.2080
  band No.  band energies     occupation
    342      -0.7552      1.00000
    343      -0.7412      1.00000
    344      -0.7170      1.00000
    345      -0.7067      1.00000
    346      -0.6892      1.00000
    347      -0.6664      1.00000
    348       4.7532      0.00000
    349       4.7579      0.00000
    350       4.8256      0.00000
    351       4.8269      0.00000
    352       4.8500      0.00000
    353       4.8540      0.00000
 spin component 2
 k-point     1 :       0.1880   -0.2300   -0.2080
  band No.  band energies     occupation
    340      -0.7515      1.00000
    341      -0.7355      1.00000
    342      -0.7332      1.00000
    343      -0.7185      1.00000
    344      -0.7130      1.00000
    345      -0.7018      1.00000
    346       4.4103      0.00000
    347       4.4367      0.00000
    348       4.7973      0.00000
    349       4.8013      0.00000
    350       4.8136      0.00000
    351       4.8188      0.00000
```

The mean potential at the atoms differs from the perfect cell's so that −0.025 eV is added to each, and the perfect cell's highest filled level, −0.727 eV, is taken away. The shares are from VASP's projections on the atoms.

| Spin | Band | Level (eV) | Filling | Atoms spanned | Largest shares |
|---|---|---|---|---|---|
| up | 347 | 0.04 | 1.00 | 4.3 | Ni64 44%, Ni66 17%, Ni62 10% |
| up | 348 | 5.46 | 0.00 | 1.2 | Ni62 90%, F8 3%, F15 3% |
| down | 345 | 0.00 | 1.00 | 4.7 | Ni65 32%, Ni63 29%, Ni61 14% |
| down | 346 | 5.11 | 0.00 | 1.3 | Ni60 89%, F4 3% |
| down | 347 | 5.14 | 0.00 | 1.2 | Ni60 90%, F15 3% |

E_defect − E_perfect = −1010.9480 − (−1008.4808) = −2.467 eV.

With the second sampling of k the same atoms gave this.

```
   1 F= -.10108735E+04 E0= -.10108735E+04  d E =-.162590E-24  mag=     2.0000
```

There the difference is −1010.8735 − (−1008.4069) = −2.467 eV. The error bar is √(0.001² + 0.001²), which is rounded to 0.01 eV.

Against the pure elements, with E_F = 0, E_f = −2.467 + (−4.028) − (−10.116) = 3.62 ± 0.01 eV. It becomes 3.62 + (−9.39) − (−5.81) = 0.05 eV when F-rich and 3.62 + (−3.62) − (−0.04) = 0.04 eV when F-poor.

##### Charge −1

VASP printed this energy after each step of the relaxation, in eV, and then these last iterations.

```
   1 F= -.10062204E+04 E0= -.10062134E+04  d E =-.139436E-01  mag=     1.2756
   1 F= -.10063790E+04 E0= -.10063739E+04  d E =-.100638E+04  mag=     1.1611
   2 F= -.10062313E+04 E0= -.10062257E+04  d E =-.100623E+04  mag=     1.2692
   3 F= -.10041116E+04 E0= -.10041053E+04  d E =-.100411E+04  mag=     1.0882
   4 F= -.10052607E+04 E0= -.10052537E+04  d E =-.100526E+04  mag=     1.4998
   5 F= -.10063009E+04 E0= -.10062950E+04  d E =-.100630E+04  mag=     1.1313
   6 F= -.10061902E+04 E0= -.10061844E+04  d E =-.100619E+04  mag=     1.0000
   7 F= -.10048459E+04 E0= -.10048413E+04  d E =-.100485E+04  mag=     1.1368
   8 F= -.10010200E+04 E0= -.10010136E+04  d E =-.100102E+04  mag=     1.0000
   9 F= -.10032314E+04 E0= -.10032252E+04  d E =-.100323E+04  mag=     1.0367
  10 F= -.10050037E+04 E0= -.10049988E+04  d E =-.100500E+04  mag=     1.0000
  11 F= -.10051286E+04 E0= -.10051252E+04  d E =-.100513E+04  mag=     1.0000
  12 F= -.10043544E+04 E0= -.10043539E+04  d E =-.100435E+04  mag=     1.0000
   1 F= -.10053051E+04 E0= -.10053010E+04  d E =-.806793E-02  mag=     1.0000
   1 F= -.10063998E+04 E0= -.10063953E+04  d E =-.883888E-02  mag=     1.1302

       N       E                     dE             d eps       ncg     rms          rms(c)
DAV:   1    -0.100640055415E+04   -0.10064E+04   -0.21853E-02  1170   0.312E-01    0.116E+00
DAV:   2    -0.100639993642E+04    0.61773E-03   -0.10798E-03   855   0.106E-01    0.748E-01
DAV:   3    -0.100639975764E+04    0.17878E-03   -0.46553E-04   825   0.566E-02
   1 F= -.10063998E+04 E0= -.10063953E+04  d E =-.883888E-02  mag=     1.1302

  free  energy   TOTEN  =     -1006.39975764 eV
  energy  without entropy=    -1006.39091875  energy(sigma->0) =    -1006.39533820
```

It has 1 electron more than the nominal charges would give. It started from the perfect crystal's positions, with the bonds round one or two ions bent to hold the extra charge, slightly shaken. In 15 steps F fell by 0.18 eV, E0 ended at −1006.3953 eV, and the largest force ended at 0.415 eV/Å. The relaxation hadn't ended, with about 0.08 eV still to gain, so the energy is an upper bound. The cell's moment is 1.10 μB, against 0.00 without the defect. The relaxation and the second sampling of k took 129 min of wall time on 60 CPU cores.

Its atoms are F 1 to 54, Mg 55 to 59, Ni 60 to 66, Zn 67 to 72 and Cs 73 to 90. These are the relaxed atoms nearest to the defect, and any others that moved far, with the moments that VASP found in their spheres.

| Atom | From the defect (Å) | Offset x, y, z (Å) | Moved (Å) | Moment (μB) |
|---|---|---|---|---|
| Ni60 (the defect's) | 0.00 | 0.00 0.00 0.00 | 0.03 | 1.16 |
| F3 | 2.09 | −1.21 −1.57 0.67 | 0.12 | 0.01 |
| F42 | 2.12 | 1.57 1.36 −0.41 | 0.09 | −0.02 |
| F37 | 2.15 | −1.22 1.64 0.67 | 0.14 | 0.01 |
| F4 | 2.15 | 1.62 −1.35 −0.41 | 0.16 | −0.03 |
| F47 | 2.17 | −0.56 0.02 −2.09 | 0.15 | 0.01 |
| F15 | 2.17 | 1.07 0.01 1.89 | 0.16 | −0.03 |
| Ni62 | 2.69 | 2.62 0.01 0.64 | 0.02 | −1.80 |
| Cs73 | 3.51 | −0.55 −2.92 −1.88 | 0.12 | 0.00 |
| Cs82 | 3.53 | −3.44 0.04 −0.82 | 0.17 | 0.00 |
| Cs85 | 3.55 | −0.55 2.96 −1.87 | 0.14 | 0.00 |
| Cs90 | 3.56 | −1.74 0.04 3.10 | 0.11 | 0.00 |
| Cs75 | 3.82 | 1.18 −2.98 2.08 | 0.06 | 0.00 |
| Cs77 | 3.83 | 2.40 0.02 −2.98 | 0.08 | 0.00 |

These pairs are much closer than any of their kind in the perfect crystal: Ni–Ni at 2.69 Å.

VASP's levels round the last filled one were these, in eV.

```
 spin component 1
 k-point     1 :       0.1880   -0.2300   -0.2080
  band No.  band energies     occupation
    342      -0.4701      1.00000
    343       1.1133      1.00000
    344       1.7236      1.00000
    345       1.7667      1.00000
    346       2.2364      1.00000
    347       2.6198      1.00000
    348       4.6778      0.05221
    349       4.7233      0.00000
    350       4.8042      0.00000
    351       4.8362      0.00000
    352       5.0798      0.00000
    353       5.0928      0.00000
 spin component 2
 k-point     1 :       0.1880   -0.2300   -0.2080
  band No.  band energies     occupation
    341      -0.5777      1.00000
    342      -0.5333      1.00000
    343       2.1172      1.00000
    344       2.2027      1.00000
    345       3.1735      1.00000
    346       4.6418      0.82126
    347       4.6747      0.07988
    348       4.6808      0.03306
    349       4.6861      0.01359
    350       4.8002      0.00000
    351       4.8509      0.00000
    352       4.8781      0.00000
```

The mean potential at the atoms differs from the perfect cell's so that −0.038 eV is added to each, and the perfect cell's highest filled level, −0.727 eV, is taken away. The shares are from VASP's projections on the atoms.

| Spin | Band | Level (eV) | Filling | Atoms spanned | Largest shares |
|---|---|---|---|---|---|
| up | 342 | 0.22 | 1.00 | 1.6 | Ni62 78%, F4 6%, F15 5% |
| up | 343 | 1.80 | 1.00 | 1.5 | Ni60 80%, F42 7%, F3 4% |
| up | 344 | 2.41 | 1.00 | 1.1 | Ni60 95% |
| up | 345 | 2.46 | 1.00 | 1.1 | Ni60 95% |
| up | 346 | 2.93 | 1.00 | 1.1 | Ni60 96% |
| up | 347 | 3.31 | 1.00 | 1.3 | Ni60 89%, F15 3%, F4 3% |
| up | 348 | 5.37 | 0.05 | 1.2 | Ni66 90%, F51 3%, F44 3% |
| down | 341 | 0.11 | 1.00 | 3.7 | Ni62 45%, F42 19%, F18 15% |
| down | 342 | 0.16 | 1.00 | 3.7 | Ni62 45%, F4 17%, F15 15% |
| down | 343 | 2.81 | 1.00 | 1.1 | Ni60 96% |
| down | 344 | 2.89 | 1.00 | 1.1 | Ni60 96% |
| down | 345 | 3.86 | 1.00 | 1.1 | Ni60 97% |
| down | 346 | 5.33 | 0.82 | 1.2 | Ni60 91% |
| down | 347 | 5.36 | 0.08 | 2 | Ni61 68%, Ni65 20% |
| down | 348 | 5.37 | 0.03 | 2 | Ni65 69%, Ni61 19%, Ni63 3% |
| down | 349 | 5.38 | 0.01 | 1.4 | Ni63 85%, Ni61 3%, F23 3% |

Some of these orbitals are only partly filled, so a further distortion or another spin state could lower the energy.

VASP's potentials at the atoms were these, in eV.

```
       1 -81.9815       2 -82.1052       3 -81.8491       4 -81.1758       5 -81.8152
       6 -81.6860       7 -81.6284       8 -81.6643       9 -81.5938      10 -81.9529
      11 -81.7987      12 -81.9789      13 -81.7548      14 -81.6060      15 -81.1411
      16 -81.7405      17 -81.6073      18 -81.6543      19 -81.9673      20 -82.0732
      21 -81.9567      22 -81.6350      23 -81.7691      24 -81.6019      25 -81.8200
      26 -81.8408      27 -81.6466      28 -81.9392      29 -81.8005      30 -81.9845
      31 -81.7514      32 -81.7076      33 -81.6503      34 -81.8013      35 -81.6423
      36 -81.7698      37 -81.6617      38 -82.0742      39 -81.9443      40 -81.6979
      41 -81.8191      42 -81.3062      43 -81.7744      44 -81.8073      45 -81.6794
      46 -81.9656      47 -81.3514      48 -81.8865      49 -81.7023      50 -81.5876
      51 -81.6189      52 -81.7447      53 -81.5926      54 -81.8230      55 -41.5286
      56 -41.5448      57 -41.3806      58 -41.5398      59 -41.4978      60 -91.4360
      61 -95.2944      62 -95.1380      63 -95.3889      64 -95.3665      65 -95.2568
      66 -95.3203      67 -41.7378      68 -41.7652      69 -41.7076      70 -41.8162
      71 -41.7723      72 -41.7945      73 -53.4933      74 -53.6663      75 -53.5727
      76 -53.5379      77 -53.5487      78 -53.5528      79 -53.5204      80 -53.5709
      81 -53.6648      82 -53.7080      83 -53.6528      84 -53.5344      85 -53.5242
      86 -53.6451      87 -53.6137      88 -53.5857      89 -53.6421      90 -53.5127
```

The point-charge model gives +0.302 eV for the images. Beyond 5.94 Å the 44 far atoms' potentials differ from the model's by −0.113 V, with a scatter of 0.061 V. So E_corr = 0.302 − (−1)(−0.113) = +0.188 eV.

E_defect − E_perfect = −1006.3953 − (−1008.4808) = 2.085 eV.

With the second sampling of k the same atoms gave this.

```
   1 F= -.10063167E+04 E0= -.10063131E+04  d E =-.722758E-02  mag=     1.0000
```

There the difference is −1006.3131 − (−1008.4069) = 2.094 eV. The error bar is √(0.008² + 0.061² + 0.085²), which is rounded to 0.11 eV.

Against the pure elements, with E_F = 0, E_f = 2.085 + (0.188) + (−4.028) − (−10.116) + (−1)(−0.714) = 9.08 ± 0.11 eV. It becomes 9.08 + (−9.39) − (−5.81) = 5.50 eV when F-rich and 9.08 + (−3.62) − (−0.04) = 5.49 eV when F-poor.

##### Its transition levels

Its lowest states cross where E_F = (9.08 − (3.62))/1 = 5.46 eV, from 0 to −1.

#### The Ni-on-Zn antisite, on site Zn1

##### Charge 0

VASP printed this energy after each step of the relaxation, in eV, and then these last iterations.

```
   1 F= -.10085013E+04 E0= -.10085013E+04  d E =-.305041E-24  mag=     2.0000
   1 F= -.10096317E+04 E0= -.10096317E+04  d E =-.100963E+04  mag=     2.0000
   2 F= -.10100252E+04 E0= -.10100252E+04  d E =-.101003E+04  mag=     2.0000
   3 F= -.10100846E+04 E0= -.10100846E+04  d E =-.101008E+04  mag=     2.0000
   4 F= -.10100979E+04 E0= -.10100979E+04  d E =-.101010E+04  mag=     2.0000
   5 F= -.10101020E+04 E0= -.10101020E+04  d E =-.101010E+04  mag=     2.0000
   6 F= -.10101022E+04 E0= -.10101022E+04  d E =-.101010E+04  mag=     2.0000
   7 F= -.10101023E+04 E0= -.10101023E+04  d E =-.101010E+04  mag=     2.0000
   1 F= -.10101029E+04 E0= -.10101029E+04  d E =-.385217E-23  mag=     2.0000

       N       E                     dE             d eps       ncg     rms          rms(c)
...
DAV:   5    -0.101010506027E+04   -0.57365E-02   -0.62330E-02  1500   0.506E-01    0.305E-01
DAV:   6    -0.101010483030E+04    0.22997E-03   -0.15079E-03  1590   0.939E-02    0.275E-01
DAV:   7    -0.101010345039E+04    0.13799E-02   -0.60411E-03  2025   0.311E-01    0.104E-01
DAV:   8    -0.101010344741E+04    0.29768E-05   -0.23301E-03  1515   0.116E-01    0.121E-01
DAV:   9    -0.101010294378E+04    0.50363E-03   -0.15087E-03  1545   0.187E-01    0.512E-02
DAV:  10    -0.101010288750E+04    0.56277E-04   -0.17095E-03  1800   0.169E-01
   1 F= -.10101029E+04 E0= -.10101029E+04  d E =-.385217E-23  mag=     2.0000

  free  energy   TOTEN  =     -1010.10288750 eV
  energy  without entropy=    -1010.10288750  energy(sigma->0) =    -1010.10288750
```

At this charge every ion could keep its nominal one. It started from PET-MAD's structure, slightly shaken. In 9 steps F fell by 1.60 eV, E0 ended at −1010.1029 eV, and the largest force ended at 0.024 eV/Å. The cell's moment is 2.00 μB, against 0.00 without the defect. The relaxation and the second sampling of k took 9 min of wall time on 60 CPU cores.

Its atoms are F 1 to 54, Mg 55 to 60, Ni 61 to 67, Zn 68 to 72 and Cs 73 to 90. These are the relaxed atoms nearest to the defect, and any others that moved far, with the moments that VASP found in their spheres.

| Atom | From the defect (Å) | Offset x, y, z (Å) | Moved (Å) | Moment (μB) |
|---|---|---|---|---|
| Ni63 (the defect's) | 0.00 | 0.00 0.00 0.00 | 0.02 | 1.83 |
| F8 | 2.02 | −0.98 0.00 −1.77 | 0.04 | 0.00 |
| F19 | 2.03 | 1.18 −1.54 −0.61 | 0.03 | 0.02 |
| F20 | 2.03 | 0.57 0.00 1.95 | 0.02 | 0.02 |
| F7 | 2.03 | −1.50 1.30 0.43 | 0.04 | 0.00 |
| F21 | 2.03 | 1.18 1.54 −0.62 | 0.02 | 0.02 |
| F18 | 2.04 | −1.50 −1.31 0.43 | 0.04 | 0.00 |
| Ni62 | 2.69 | −2.62 0.00 −0.60 | 0.01 | −1.80 |
| Cs79 | 3.63 | 1.79 −0.01 −3.16 | 0.01 | 0.00 |
| Cs81 | 3.65 | 3.55 −0.01 0.88 | 0.02 | 0.00 |
| Cs78 | 3.67 | 0.56 3.04 1.97 | 0.01 | 0.00 |
| Cs84 | 3.67 | 0.56 −3.05 1.97 | 0.01 | 0.00 |
| Cs88 | 3.89 | −1.24 3.05 −2.07 | 0.01 | 0.00 |
| Cs76 | 3.90 | −1.24 −3.06 −2.07 | 0.00 | 0.00 |

These pairs are much closer than any of their kind in the perfect crystal: Ni–Ni at 2.69 Å.

VASP's levels round the last filled one were these, in eV.

```
 spin component 1
 k-point     1 :       0.1880   -0.2300   -0.2080
  band No.  band energies     occupation
    337      -0.7701      1.00000
    338      -0.7635      1.00000
    339      -0.7183      1.00000
    340      -0.7043      1.00000
    341      -0.6928      1.00000
    342      -0.6869      1.00000
    343       4.7334      0.00000
    344       4.7430      0.00000
    345       4.8294      0.00000
    346       4.8361      0.00000
    347       4.8425      0.00000
    348       4.8509      0.00000
 spin component 2
 k-point     1 :       0.1880   -0.2300   -0.2080
  band No.  band energies     occupation
    335      -0.7264      1.00000
    336      -0.7118      1.00000
    337      -0.7098      1.00000
    338      -0.7014      1.00000
    339      -0.6963      1.00000
    340      -0.6786      1.00000
    341       4.3917      0.00000
    342       4.4268      0.00000
    343       4.8258      0.00000
    344       4.8291      0.00000
    345       4.8350      0.00000
    346       4.8404      0.00000
```

The mean potential at the atoms differs from the perfect cell's so that −0.045 eV is added to each, and the perfect cell's highest filled level, −0.727 eV, is taken away. The shares are from VASP's projections on the atoms.

| Spin | Band | Level (eV) | Filling | Atoms spanned | Largest shares |
|---|---|---|---|---|---|
| up | 342 | −0.01 | 1.00 | 3.3 | Ni67 48%, Ni65 26%, F51 3% |
| up | 343 | 5.41 | 0.00 | 1.2 | Ni62 90%, F4 3%, F7 3% |
| down | 340 | 0.00 | 1.00 | 4.6 | Ni66 37%, Ni61 21%, Ni64 18% |
| down | 341 | 5.07 | 0.00 | 1.2 | Ni63 90%, F8 3% |
| down | 342 | 5.11 | 0.00 | 1.2 | Ni63 91%, F7 3% |

E_defect − E_perfect = −1010.1029 − (−1008.4808) = −1.622 eV.

With the second sampling of k the same atoms gave this.

```
   1 F= -.10100300E+04 E0= -.10100300E+04  d E =-.468358E-21  mag=     2.0000
```

There the difference is −1010.0299 − (−1008.4069) = −1.623 eV. The error bar is √(0.001² + 0.001²), which is rounded to 0.01 eV.

Against the pure elements, with E_F = 0, E_f = −1.622 + (−8.562) − (−10.116) = −0.07 ± 0.01 eV. It becomes −0.07 + (−5.66) − (−5.81) = 0.09 eV when F-rich and −0.07 + (0.00) − (−0.04) = −0.03 eV when F-poor.

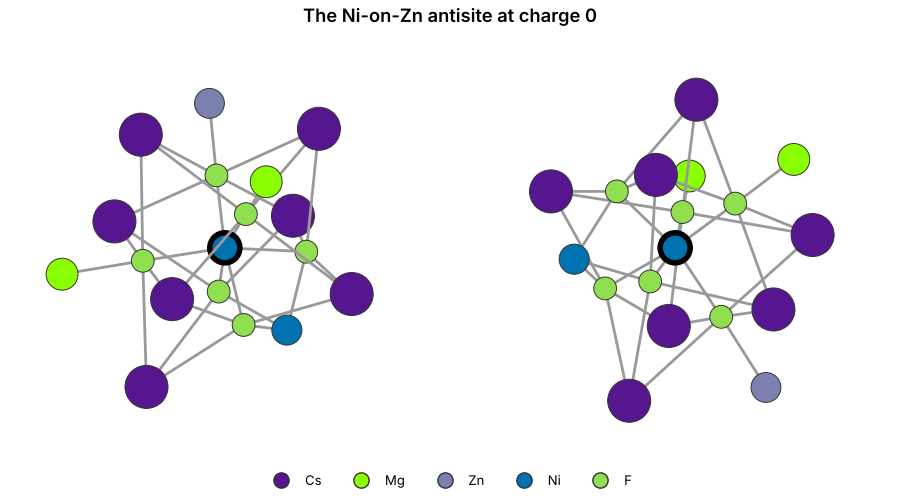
The relaxed atoms within 4.1 Å of the Ni-on-Zn antisite at charge 0, in two views. The defect's own atom has a thick black ring. No atom here has moved over 0.1 Å.

##### Charge −1

VASP printed this energy after each step of the relaxation, in eV, and then these last iterations.

```
   1 F= -.10053889E+04 E0= -.10053830E+04  d E =-.117707E-01  mag=     1.1683
   1 F= -.10055116E+04 E0= -.10055082E+04  d E =-.100551E+04  mag=     1.1729
   2 F= -.10052137E+04 E0= -.10052137E+04  d E =-.100521E+04  mag=     1.0000
   3 F= -.10056298E+04 E0= -.10056276E+04  d E =-.100563E+04  mag=     1.0016
   4 F= -.10056547E+04 E0= -.10056535E+04  d E =-.100565E+04  mag=     1.0000
   5 F= -.10049536E+04 E0= -.10049536E+04  d E =-.100495E+04  mag=     1.0000
   6 F= -.10056712E+04 E0= -.10056712E+04  d E =-.100567E+04  mag=     1.0000
   7 F= -.10056788E+04 E0= -.10056788E+04  d E =-.100568E+04  mag=     1.0000
   8 F= -.10056863E+04 E0= -.10056863E+04  d E =-.100569E+04  mag=     1.0000
   9 F= -.10056870E+04 E0= -.10056870E+04  d E =-.100569E+04  mag=     1.0000
  10 F= -.10056874E+04 E0= -.10056874E+04  d E =-.100569E+04  mag=     1.0000
  11 F= -.10054642E+04 E0= -.10054642E+04  d E =-.100546E+04  mag=     1.0000
  12 F= -.10056874E+04 E0= -.10056874E+04  d E =-.100569E+04  mag=     1.0000
   1 F= -.10056878E+04 E0= -.10056878E+04  d E =-.448402E-18  mag=     1.0000

       N       E                     dE             d eps       ncg     rms          rms(c)
DAV:   1    -0.100568777294E+04   -0.10057E+04   -0.22999E-04   885   0.313E-02    0.210E-02
DAV:   2    -0.100568777554E+04   -0.26028E-05   -0.22130E-05   810   0.141E-02    0.182E-02
DAV:   3    -0.100568777422E+04    0.13239E-05   -0.56856E-06   810   0.773E-03    0.140E-02
DAV:   4    -0.100568777400E+04    0.21369E-06   -0.15460E-05   825   0.120E-02
   1 F= -.10056878E+04 E0= -.10056878E+04  d E =-.448402E-18  mag=     1.0000

  free  energy   TOTEN  =     -1005.68777400 eV
  energy  without entropy=    -1005.68777400  energy(sigma->0) =    -1005.68777400
```

It has 1 electron more than the nominal charges would give. It started from the perfect crystal's positions, with the bonds round one or two ions bent to hold the extra charge, slightly shaken. In 14 steps F fell by 0.30 eV, E0 ended at −1005.6878 eV, and the largest force ended at 0.023 eV/Å. The cell's moment is 1.00 μB, against 0.00 without the defect. The relaxation and the second sampling of k took 70 min of wall time on 60 CPU cores.

Its atoms are F 1 to 54, Mg 55 to 60, Ni 61 to 67, Zn 68 to 72 and Cs 73 to 90. These are the relaxed atoms nearest to the defect, and any others that moved far, with the moments that VASP found in their spheres.

| Atom | From the defect (Å) | Offset x, y, z (Å) | Moved (Å) | Moment (μB) |
|---|---|---|---|---|
| Ni63 (the defect's) | 0.00 | 0.00 0.00 0.00 | 0.04 | 0.98 |
| F20 | 2.10 | 0.48 0.00 2.04 | 0.10 | 0.00 |
| F8 | 2.11 | −1.10 0.00 −1.80 | 0.03 | −0.02 |
| F19 | 2.22 | 1.11 −1.77 −0.74 | 0.23 | 0.00 |
| F21 | 2.22 | 1.12 1.77 −0.74 | 0.24 | 0.00 |
| F7 | 2.34 | −1.80 1.42 0.48 | 0.24 | −0.03 |
| F18 | 2.35 | −1.81 −1.42 0.48 | 0.24 | −0.03 |
| Ni62 | 2.73 | −2.67 0.00 −0.57 | 0.06 | −1.80 |
| Cs81 | 3.43 | 3.34 0.00 0.79 | 0.18 | 0.00 |
| Cs79 | 3.50 | 1.66 0.00 −3.09 | 0.12 | 0.00 |
| Cs84 | 3.55 | 0.44 −2.99 1.88 | 0.11 | 0.00 |
| Cs78 | 3.55 | 0.44 2.98 1.88 | 0.11 | 0.00 |
| Cs76 | 3.85 | −1.28 −2.99 −2.04 | 0.09 | 0.00 |
| Cs88 | 3.85 | −1.28 3.00 −2.05 | 0.07 | 0.00 |

These pairs are much closer than any of their kind in the perfect crystal: Ni–Ni at 2.73 Å.

VASP's levels round the last filled one were these, in eV.

```
 spin component 1
 k-point     1 :       0.1880   -0.2300   -0.2080
  band No.  band energies     occupation
    337      -0.2539      1.00000
    338       1.6425      1.00000
    339       2.4318      1.00000
    340       2.4988      1.00000
    341       3.0142      1.00000
    342       3.4208      1.00000
    343       4.7556      0.00000
    344       4.7678      0.00000
    345       4.7897      0.00000
    346       4.7961      0.00000
    347       5.2110      0.00000
    348       5.2385      0.00000
 spin component 2
 k-point     1 :       0.1880   -0.2300   -0.2080
  band No.  band energies     occupation
    336      -0.4564      1.00000
    337      -0.3557      1.00000
    338       2.6769      1.00000
    339       2.8353      1.00000
    340       3.9763      1.00000
    341       4.3233      1.00000
    342       4.7018      0.00000
    343       4.7071      0.00000
    344       4.7201      0.00000
    345       4.7288      0.00000
    346       4.7385      0.00000
    347       4.7574      0.00000
```

The mean potential at the atoms differs from the perfect cell's so that −0.045 eV is added to each, and the perfect cell's highest filled level, −0.727 eV, is taken away. The shares are from VASP's projections on the atoms.

| Spin | Band | Level (eV) | Filling | Atoms spanned | Largest shares |
|---|---|---|---|---|---|
| up | 337 | 0.43 | 1.00 | 1.6 | Ni62 77%, F7 8%, F18 8% |
| up | 338 | 2.32 | 1.00 | 1.4 | Ni63 85%, F8 5%, F20 3% |
| up | 339 | 3.11 | 1.00 | 1.1 | Ni63 97% |
| up | 340 | 3.18 | 1.00 | 1.1 | Ni63 96% |
| up | 341 | 3.70 | 1.00 | 1.1 | Ni63 97% |
| up | 342 | 4.10 | 1.00 | 1.1 | Ni63 94% |
| up | 343 | 5.44 | 0.00 | 2.2 | Ni67 58%, Ni65 32% |
| down | 336 | 0.23 | 1.00 | 3.6 | Ni62 45%, F8 19%, F15 16% |
| down | 337 | 0.33 | 1.00 | 3.6 | Ni62 44%, F18 18%, F7 16% |
| down | 338 | 3.36 | 1.00 | 1.1 | Ni63 97% |
| down | 339 | 3.52 | 1.00 | 1.1 | Ni63 96% |
| down | 340 | 4.66 | 1.00 | 1.1 | Ni63 97% |
| down | 341 | 5.01 | 1.00 | 1.1 | Ni63 95% |
| down | 342 | 5.38 | 0.00 | 1.6 | Ni64 79%, Ni61 9% |
| down | 343 | 5.39 | 0.00 | 1.3 | Ni64 87%, F35 3%, F23 3% |
| down | 344 | 5.40 | 0.00 | 1.6 | Ni61 79%, Ni64 10%, F14 3% |

VASP's potentials at the atoms were these, in eV.

```
       1 -82.0106       2 -82.1620       3 -82.0025       4 -81.4181       5 -81.8186
       6 -81.6950       7 -80.8550       8 -81.2327       9 -81.6887      10 -82.0401
      11 -81.8338      12 -82.0156      13 -81.8046      14 -81.6689      15 -81.3932
      16 -81.7900      17 -81.6439      18 -80.8402      19 -81.0979      20 -81.7047
      21 -81.0794      22 -81.6425      23 -81.8224      24 -81.6485      25 -81.7865
      26 -81.8080      27 -81.6468      28 -81.9762      29 -81.8183      30 -81.9889
      31 -81.7948      32 -81.7121      33 -81.5950      34 -81.8145      35 -81.6682
      36 -81.7771      37 -82.0291      38 -82.1708      39 -82.0078      40 -81.6965
      41 -81.8631      42 -81.4181      43 -81.7781      44 -81.8079      45 -81.7243
      46 -82.0655      47 -81.8824      48 -82.0751      49 -81.7333      50 -81.6743
      51 -81.5950      52 -81.7458      53 -81.6490      54 -81.8127      55 -41.4149
      56 -41.5245      57 -41.2728      58 -41.5984      59 -41.2715      60 -41.5743
      61 -95.5044      62 -94.9789      63 -90.6578      64 -95.5244      65 -95.4563
      66 -95.4849      67 -95.4602      68 -41.8846      69 -41.8632      70 -41.8726
      71 -41.8665      72 -41.7546      73 -53.5835      74 -53.7017      75 -53.4960
      76 -53.4400      77 -53.6107      78 -53.4977      79 -53.4919      80 -53.5121
      81 -53.7024      82 -53.6512      83 -53.6344      84 -53.4906      85 -53.5701
      86 -53.7129      87 -53.4972      88 -53.4593      89 -53.6237      90 -53.6330
```

The point-charge model gives +0.302 eV for the images. Beyond 5.94 Å the 44 far atoms' potentials differ from the model's by −0.050 V, with a scatter of 0.026 V. So E_corr = 0.302 − (−1)(−0.050) = +0.252 eV.

E_defect − E_perfect = −1005.6878 − (−1008.4808) = 2.793 eV.

With the second sampling of k the same atoms gave this.

```
   1 F= -.10056130E+04 E0= -.10056130E+04  d E =-.402647E-33  mag=     1.0000
```

There the difference is −1005.6130 − (−1008.4069) = 2.794 eV. The error bar is √(0.001² + 0.026² + 0.000²), which is rounded to 0.03 eV.

Against the pure elements, with E_F = 0, E_f = 2.793 + (0.252) + (−8.562) − (−10.116) + (−1)(−0.714) = 5.31 ± 0.03 eV. It becomes 5.31 + (−5.66) − (−5.81) = 5.47 eV when F-rich and 5.31 + (0.00) − (−0.04) = 5.36 eV when F-poor.

##### Its transition levels

Its lowest states cross where E_F = (5.31 − (−0.07))/1 = 5.38 eV, from 0 to −1. This leaves out charge +1, for which no run reached a usable energy, and which could add a level or replace one.

#### The F vacancy, on site F5

##### Charge +1

VASP printed this energy after each step of the relaxation, in eV, and then these last iterations.

```
   1 F= -.10022497E+04 E0= -.10022497E+04  d E =-.923450E-33  mag=     0.0000
   1 F= -.10028301E+04 E0= -.10028301E+04  d E =-.100283E+04  mag=     0.0000
   2 F= -.10030266E+04 E0= -.10030266E+04  d E =-.100303E+04  mag=    -0.0000
   3 F= -.10030564E+04 E0= -.10030564E+04  d E =-.100306E+04  mag=     0.0000
   4 F= -.10030634E+04 E0= -.10030634E+04  d E =-.100306E+04  mag=     0.0000
   5 F= -.10030644E+04 E0= -.10030644E+04  d E =-.100306E+04  mag=     0.0000
   6 F= -.10030651E+04 E0= -.10030651E+04  d E =-.100307E+04  mag=     0.0000
   1 F= -.10030658E+04 E0= -.10030658E+04  d E =-.178197E-12  mag=     0.0000

       N       E                     dE             d eps       ncg     rms          rms(c)
...
DAV:   7    -0.100306682910E+04    0.18131E-02   -0.10601E-02  2295   0.672E-01    0.128E-01
DAV:   8    -0.100306694041E+04   -0.11131E-03   -0.36718E-03  1965   0.175E-01    0.176E-01
DAV:   9    -0.100306613465E+04    0.80576E-03   -0.34968E-03  2040   0.257E-01    0.515E-02
DAV:  10    -0.100306580905E+04    0.32560E-03   -0.62828E-04  1170   0.304E-01    0.419E-02
DAV:  11    -0.100306585695E+04   -0.47901E-04   -0.18052E-03  1725   0.136E-01    0.647E-02
DAV:  12    -0.100306581428E+04    0.42667E-04   -0.35351E-04   870   0.802E-02
   1 F= -.10030658E+04 E0= -.10030658E+04  d E =-.178197E-12  mag=     0.0000

  free  energy   TOTEN  =     -1003.06581428 eV
  energy  without entropy=    -1003.06581428  energy(sigma->0) =    -1003.06581428
```

At this charge every ion could keep its nominal one. It started from the perfect crystal's positions, slightly shaken. In 8 steps F fell by 0.82 eV, E0 ended at −1003.0658 eV, and the largest force ended at 0.033 eV/Å. The cell's moment is 0.00 μB, against 0.00 without the defect. The relaxation and the second sampling of k took 8 min of wall time on 60 CPU cores.

Its atoms are F 1 to 53, Mg 54 to 59, Ni 60 to 65, Zn 66 to 71 and Cs 72 to 89. These are the relaxed atoms nearest to the defect, and any others that moved far, with the moments that VASP found in their spheres.

| Atom | From the defect (Å) | Offset x, y, z (Å) | Moved (Å) | Moment (μB) |
|---|---|---|---|---|
| Ni61 | 2.12 | −1.16 −1.39 −1.11 | 0.12 | −1.79 |
| Zn66 | 2.29 | 1.74 −1.41 −0.44 | 0.21 | 0.00 |
| F17 | 2.37 | 0.02 −2.37 0.09 | 0.29 | −0.03 |
| F7 | 2.39 | 0.53 −1.12 −2.05 | 0.27 | −0.03 |
| F19 | 2.83 | 2.05 −1.24 1.50 | 0.09 | 0.00 |
| F20 | 2.86 | 2.67 0.25 −1.01 | 0.08 | 0.00 |
| F14 | 3.00 | −2.70 −1.32 0.08 | 0.04 | −0.04 |
| F41 | 3.01 | −2.18 −0.04 −2.07 | 0.03 | −0.04 |
| Cs86 | 3.13 | −2.54 1.77 0.46 | 0.07 | 0.00 |
| Cs87 | 3.16 | 0.30 1.81 −2.57 | 0.10 | 0.00 |
| Cs79 | 3.17 | −0.95 −1.32 2.72 | 0.11 | 0.00 |
| Cs77 | 3.24 | 2.18 1.79 1.59 | 0.12 | 0.00 |
| F53 | 3.44 | 0.00 3.44 −0.01 | 0.03 | −0.03 |
| F16 | 3.48 | −0.66 1.72 2.95 | 0.02 | 0.03 |

VASP's levels round the last filled one were these, in eV.

```
 spin component 1
 k-point     1 :       0.1880   -0.2300   -0.2080
  band No.  band energies     occupation
    333      -0.7606      1.00000
    334      -0.7420      1.00000
    335      -0.7155      1.00000
    336      -0.7034      1.00000
    337      -0.6917      1.00000
    338      -0.6840      1.00000
    339       3.1569      0.00000
    340       4.2303      0.00000
    341       4.7559      0.00000
    342       4.8337      0.00000
    343       4.8389      0.00000
    344       4.8468      0.00000
 spin component 2
 k-point     1 :       0.1880   -0.2300   -0.2080
  band No.  band energies     occupation
    333      -0.7206      1.00000
    334      -0.7118      1.00000
    335      -0.7025      1.00000
    336      -0.6975      1.00000
    337      -0.6674      1.00000
    338      -0.6594      1.00000
    339       4.4571      0.00000
    340       4.8299      0.00000
    341       4.8309      0.00000
    342       4.8420      0.00000
    343       4.8505      0.00000
    344       4.8720      0.00000
```

The mean potential at the atoms differs from the perfect cell's so that +0.027 eV is added to each, and the perfect cell's highest filled level, −0.727 eV, is taken away. The shares are from VASP's projections on the atoms.

| Spin | Band | Level (eV) | Filling | Atoms spanned | Largest shares |
|---|---|---|---|---|---|
| up | 338 | 0.07 | 1.00 | 2.6 | Ni63 58%, Ni65 19%, F35 4% |
| up | 339 | 3.91 | 0.00 | 1.3 | Ni61 88%, F4 5% |
| up | 340 | 4.98 | 0.00 | 1.3 | Ni61 88%, F14 3%, F41 3% |
| down | 338 | 0.09 | 1.00 | 2.5 | Ni62 61%, Ni64 10%, Ni60 6% |
| down | 339 | 5.21 | 0.00 | 8.7 | Zn66 27%, Ni61 14%, F7 7% |

VASP's potentials at the atoms were these, in eV.

```
       1 -81.9495       2 -82.0466       3 -81.9532       4 -82.0432       5 -81.6988
       6 -81.5576       7 -82.6532       8 -81.5513       9 -81.9124      10 -81.7720
      11 -81.9246      12 -81.6853      13 -81.5847      14 -81.9603      15 -81.6976
      16 -81.5833      17 -82.6296      18 -82.5160      19 -82.4274      20 -82.3382
      21 -81.5647      22 -81.6930      23 -81.5544      24 -81.6760      25 -81.6932
      26 -81.5964      27 -81.9679      28 -81.7829      29 -81.9614      30 -81.6862
      31 -81.5625      32 -81.5492      33 -81.6657      34 -81.5257      35 -81.6957
      36 -81.9932      37 -82.0462      38 -81.9632      39 -81.6278      40 -81.7282
      41 -81.9946      42 -81.6918      43 -81.7118      44 -81.5202      45 -81.9101
      46 -81.8293      47 -81.8858      48 -81.7169      49 -81.5753      50 -81.5547
      51 -81.6981      52 -81.5209      53 -81.6794      54 -41.7080      55 -41.4685
      56 -41.5341      57 -41.4513      58 -41.4522      59 -41.4431      60 -95.3909
      61 -96.2053      62 -95.3515      63 -95.3763      64 -95.3835      65 -95.3873
      66 -42.5107      67 -41.7384      68 -41.7387      69 -41.7306      70 -41.7356
      71 -41.8147      72 -53.3985      73 -53.5113      74 -53.6505      75 -53.7532
      76 -53.6155      77 -53.6121      78 -53.5571      79 -53.7309      80 -53.6247
      81 -53.4673      82 -53.4653      83 -53.5963      84 -53.4428      85 -53.4927
      86 -53.8417      87 -53.6771      88 -53.4639      89 -53.4376
```

The point-charge model gives +0.302 eV for the images. Beyond 5.94 Å the 34 far atoms' potentials differ from the model's by +0.029 V, with a scatter of 0.022 V. So E_corr = 0.302 − (+1)(0.029) = +0.272 eV.

E_defect − E_perfect = −1003.0658 − (−1008.4808) = 5.415 eV.

With the second sampling of k the same atoms gave this.

```
   1 F= -.10029931E+04 E0= -.10029931E+04  d E =-.628592E-13  mag=    -0.0000
```

There the difference is −1002.9931 − (−1008.4069) = 5.414 eV. The error bar is √(0.001² + 0.022² + 0.001²), which is rounded to 0.02 eV.

Against the pure elements, with E_F = 0, E_f = 5.415 + (0.272) + (−2.857) + (+1)(−0.714) = 2.12 ± 0.02 eV. It becomes 2.12 + (−1.11) = 1.01 eV when F-rich and 2.12 + (−4.05) = −1.93 eV when F-poor.

##### Charge 0, from the atoms of charge −1

VASP printed this energy after each step of the relaxation, in eV, and then these last iterations.

```
   1 F= -.99842890E+03 E0= -.99842890E+03  d E =-.172445E-34  mag=     1.0003
   1 F= -.99921064E+03 E0= -.99921064E+03  d E =-.999211E+03  mag=     1.0000
   2 F= -.99963928E+03 E0= -.99963928E+03  d E =-.999639E+03  mag=     1.0000
   3 F= -.99984583E+03 E0= -.99984583E+03  d E =-.999846E+03  mag=     1.0000
   4 F= -.99996441E+03 E0= -.99996441E+03  d E =-.999964E+03  mag=     1.0000
   5 F= -.99986368E+03 E0= -.99986368E+03  d E =-.999864E+03  mag=     1.0000
   6 F= -.10000389E+04 E0= -.10000389E+04  d E =-.100004E+04  mag=     1.0000
   7 F= -.10000704E+04 E0= -.10000704E+04  d E =-.100007E+04  mag=     1.0000
   8 F= -.10000831E+04 E0= -.10000831E+04  d E =-.100008E+04  mag=     1.0000
   9 F= -.10000863E+04 E0= -.10000863E+04  d E =-.100009E+04  mag=     1.0000
  10 F= -.10000866E+04 E0= -.10000866E+04  d E =-.100009E+04  mag=     1.0000
  11 F= -.10000870E+04 E0= -.10000870E+04  d E =-.100009E+04  mag=     1.0000
  12 F= -.10000871E+04 E0= -.10000871E+04  d E =-.100009E+04  mag=     1.0000
   1 F= -.10000879E+04 E0= -.10000879E+04  d E =-.297515E-28  mag=     1.0000

       N       E                     dE             d eps       ncg     rms          rms(c)
...
DAV:   3    -0.100011734926E+04    0.28354E-01   -0.17094E-02  1590   0.401E-01    0.777E-01
DAV:   4    -0.100008593843E+04    0.31411E-01   -0.11135E-01  1785   0.106E+00    0.142E-01
DAV:   5    -0.100008959143E+04   -0.36530E-02   -0.42274E-02  1530   0.418E-01    0.250E-01
DAV:   6    -0.100008934239E+04    0.24904E-03   -0.10195E-03  1425   0.786E-02    0.219E-01
DAV:   7    -0.100008801393E+04    0.13285E-02   -0.62581E-03  2085   0.362E-01    0.964E-02
DAV:   8    -0.100008794371E+04    0.70224E-04   -0.17313E-03  1515   0.990E-02
   1 F= -.10000879E+04 E0= -.10000879E+04  d E =-.297515E-28  mag=     1.0000

  free  energy   TOTEN  =     -1000.08794371 eV
  energy  without entropy=    -1000.08794371  energy(sigma->0) =    -1000.08794371
```

It has 1 electron more than the nominal charges would give. It started from an earlier relaxed structure of charge −1, whose atoms had ended in other places. In 14 steps F fell by 1.66 eV, E0 ended at −1000.0879 eV, and the largest force ended at 0.033 eV/Å. The cell's moment is 1.00 μB, against 0.00 without the defect. The relaxation and the second sampling of k took 11 min of wall time on 60 CPU cores.

Its atoms are F 1 to 53, Mg 54 to 59, Ni 60 to 65, Zn 66 to 71 and Cs 72 to 89. These are the relaxed atoms nearest to the defect, and any others that moved far, with the moments that VASP found in their spheres.

| Atom | From the defect (Å) | Offset x, y, z (Å) | Moved (Å) | Moment (μB) |
|---|---|---|---|---|
| Ni61 | 1.91 | −1.00 −1.29 −1.00 | 0.11 | −1.37 |
| Zn66 | 2.07 | 1.54 −1.32 −0.44 | 0.02 | 0.07 |
| F17 | 2.65 | 0.03 −2.65 0.03 | 0.05 | 0.00 |
| F7 | 2.66 | 0.57 −1.30 −2.24 | 0.05 | 0.00 |
| F19 | 2.85 | 2.05 −1.27 1.53 | 0.06 | 0.01 |
| F20 | 2.88 | 2.67 0.26 −1.05 | 0.05 | 0.01 |
| F41 | 2.98 | −2.15 −0.01 −2.06 | 0.06 | −0.02 |
| F14 | 2.99 | −2.68 −1.31 0.11 | 0.06 | −0.02 |
| Cs86 | 3.08 | −2.51 1.73 0.43 | 0.03 | 0.01 |
| Cs79 | 3.08 | −0.93 −1.33 2.62 | 0.03 | 0.01 |
| Cs87 | 3.08 | 0.28 1.74 −2.53 | 0.02 | 0.01 |
| Cs77 | 3.19 | 2.15 1.77 1.56 | 0.07 | 0.00 |
| F53 | 3.45 | 0.00 3.45 −0.01 | 0.02 | −0.03 |
| F16 | 3.48 | −0.66 1.72 2.95 | 0.02 | 0.03 |

VASP's levels round the last filled one were these, in eV.

```
 spin component 1
 k-point     1 :       0.1880   -0.2300   -0.2080
  band No.  band energies     occupation
    334      -0.7902      1.00000
    335      -0.7871      1.00000
    336       0.3734      1.00000
    337       0.6631      1.00000
    338       0.6934      1.00000
    339       2.6317      1.00000
    340       4.6561      0.00000
    341       4.7257      0.00000
    342       4.7306      0.00000
    343       4.7441      0.00000
    344       4.7561      0.00000
    345       5.4673      0.00000
 spin component 2
 k-point     1 :       0.1880   -0.2300   -0.2080
  band No.  band energies     occupation
    333      -0.7664      1.00000
    334      -0.1851      1.00000
    335      -0.1226      1.00000
    336      -0.0985      1.00000
    337      -0.0935      1.00000
    338       0.1436      1.00000
    339       4.4891      0.00000
    340       4.7239      0.00000
    341       4.7297      0.00000
    342       4.7528      0.00000
    343       4.7580      0.00000
    344       4.7594      0.00000
```

The mean potential at the atoms differs from the perfect cell's so that +0.011 eV is added to each, and the perfect cell's highest filled level, −0.727 eV, is taken away. The shares are from VASP's projections on the atoms.

| Spin | Band | Level (eV) | Filling | Atoms spanned | Largest shares |
|---|---|---|---|---|---|
| up | 336 | 1.11 | 1.00 | 1.2 | Ni61 90% |
| up | 337 | 1.40 | 1.00 | 1.2 | Ni61 92% |
| up | 338 | 1.43 | 1.00 | 1.1 | Ni61 94% |
| up | 339 | 3.37 | 1.00 | 1.9 | Ni61 71%, Zn66 11%, F4 4% |
| up | 340 | 5.39 | 0.00 | 3.1 | Ni61 55%, Zn66 15%, Ni65 5% |
| down | 334 | 0.55 | 1.00 | 1.3 | Ni61 87%, F7 3%, F17 3% |
| down | 335 | 0.61 | 1.00 | 1.3 | Ni61 88%, F7 3% |
| down | 336 | 0.64 | 1.00 | 1.3 | Ni61 89%, F17 3%, F41 3% |
| down | 337 | 0.64 | 1.00 | 1.7 | Ni61 76%, F4 16% |
| down | 338 | 0.88 | 1.00 | 2.3 | Ni61 64%, F14 9%, F41 9% |
| down | 339 | 5.23 | 0.00 | 6.5 | Zn66 34%, Ni61 14%, F17 7% |

E_defect − E_perfect = −1000.0879 − (−1008.4808) = 8.393 eV.

With the second sampling of k the same atoms gave this.

```
   1 F= -.10000132E+04 E0= -.10000132E+04  d E =-.101911E-17  mag=     1.0000
```

There the difference is −1000.0132 − (−1008.4069) = 8.394 eV. The error bar is √(0.001² + 0.001²), which is rounded to 0.01 eV.

Against the pure elements, with E_F = 0, E_f = 8.393 + (−2.857) = 5.54 ± 0.01 eV. It becomes 5.54 + (−1.11) = 4.43 eV when F-rich and 5.54 + (−4.05) = 1.49 eV when F-poor.

Another start ended at nearly the same energy, in 11 min of wall time on 60 CPU cores.

```
1 F= -.10000817E+04 E0= -.10000817E+04  d E =-.160549E-15  mag=     1.0000
```

##### Charge −1

VASP printed this energy after each step of the relaxation, in eV, and then these last iterations.

```
   1 F= -.99525921E+03 E0= -.99525357E+03  d E =-.112688E-01  mag=     0.9110
   1 F= -.99564353E+03 E0= -.99563833E+03  d E =-.995644E+03  mag=     0.6387
   2 F= -.99602641E+03 E0= -.99602641E+03  d E =-.996026E+03  mag=     0.2745
   3 F= -.99624752E+03 E0= -.99624752E+03  d E =-.996248E+03  mag=    -0.0001
   4 F= -.99634830E+03 E0= -.99634830E+03  d E =-.996348E+03  mag=    -0.0707
   5 F= -.99639461E+03 E0= -.99639461E+03  d E =-.996395E+03  mag=    -0.1634
   6 F= -.99641631E+03 E0= -.99641631E+03  d E =-.996416E+03  mag=     0.0009
   7 F= -.99649542E+03 E0= -.99649542E+03  d E =-.996495E+03  mag=     0.0001
   8 F= -.99652951E+03 E0= -.99652951E+03  d E =-.996530E+03  mag=     0.0002
   9 F= -.99656045E+03 E0= -.99656045E+03  d E =-.996560E+03  mag=     0.0002
  10 F= -.99660445E+03 E0= -.99660445E+03  d E =-.996604E+03  mag=    -0.0000
  11 F= -.99664489E+03 E0= -.99664489E+03  d E =-.996645E+03  mag=    -0.0000
  12 F= -.99668006E+03 E0= -.99668006E+03  d E =-.996680E+03  mag=    -0.0001
  13 F= -.99669600E+03 E0= -.99669600E+03  d E =-.996696E+03  mag=    -0.0003
  14 F= -.99670471E+03 E0= -.99670471E+03  d E =-.996705E+03  mag=    -0.0007
  15 F= -.99670945E+03 E0= -.99670945E+03  d E =-.996709E+03  mag=     0.0006
  16 F= -.99671115E+03 E0= -.99671115E+03  d E =-.996711E+03  mag=     0.0004
  17 F= -.99671312E+03 E0= -.99671312E+03  d E =-.996713E+03  mag=     0.0005
  18 F= -.99671371E+03 E0= -.99671371E+03  d E =-.996714E+03  mag=     0.0001
   1 F= -.99671441E+03 E0= -.99671441E+03  d E =-.709285E-18  mag=     0.0000

       N       E                     dE             d eps       ncg     rms          rms(c)
...
DAV:   6    -0.996716364559E+03    0.24985E-03   -0.13332E-03  1470   0.952E-02    0.244E-01
DAV:   7    -0.996715115751E+03    0.12488E-02   -0.57760E-03  2190   0.400E-01    0.939E-02
DAV:   8    -0.996715126909E+03   -0.11158E-04   -0.24067E-03  1950   0.150E-01    0.136E-01
DAV:   9    -0.996714620496E+03    0.50641E-03   -0.16434E-03  1590   0.184E-01    0.473E-02
DAV:  10    -0.996714363903E+03    0.25659E-03   -0.71918E-04  1305   0.226E-01    0.350E-02
DAV:  11    -0.996714412245E+03   -0.48342E-04   -0.14177E-03  1515   0.112E-01
   1 F= -.99671441E+03 E0= -.99671441E+03  d E =-.709285E-18  mag=     0.0000

  free  energy   TOTEN  =      -996.71441224 eV
  energy  without entropy=     -996.71441224  energy(sigma->0) =     -996.71441224
```

It has 2 electrons more than the nominal charges would give. It started from the perfect crystal's positions, with the bonds round one or two ions bent to hold the extra charge, slightly shaken. In 20 steps F fell by 1.46 eV, E0 ended at −996.7144 eV, and the largest force ended at 0.041 eV/Å. The cell's moment is 0.00 μB, against 0.00 without the defect. The relaxation and the second sampling of k took 46 min of wall time on 60 CPU cores.

Its atoms are F 1 to 53, Mg 54 to 59, Ni 60 to 65, Zn 66 to 71 and Cs 72 to 89. These are the relaxed atoms nearest to the defect, and any others that moved far, with the moments that VASP found in their spheres.

| Atom | From the defect (Å) | Offset x, y, z (Å) | Moved (Å) | Moment (μB) |
|---|---|---|---|---|
| Zn66 | 1.09 | 0.97 −0.48 −0.12 | 1.08 | −0.06 |
| Ni61 | 2.03 | −1.00 −1.41 −1.07 | 0.12 | −1.68 |
| F7 | 2.88 | 0.38 −1.39 −2.49 | 0.31 | −0.03 |
| F17 | 2.88 | −0.23 −2.87 0.01 | 0.34 | −0.04 |
| F19 | 2.89 | 2.06 −1.20 1.64 | 0.17 | −0.01 |
| F20 | 2.92 | 2.70 0.41 −1.04 | 0.18 | −0.01 |
| Cs86 | 2.99 | −2.44 1.67 0.43 | 0.07 | 0.00 |
| F14 | 3.03 | −2.72 −1.34 0.10 | 0.01 | −0.02 |
| F41 | 3.03 | −2.19 −0.04 −2.10 | 0.02 | −0.02 |
| Cs79 | 3.10 | −0.94 −1.37 2.62 | 0.07 | 0.00 |
| Cs87 | 3.13 | 0.28 1.72 −2.60 | 0.08 | 0.00 |
| Cs77 | 3.37 | 2.28 1.86 1.65 | 0.25 | −0.01 |
| F53 | 3.43 | 0.06 3.43 0.01 | 0.06 | −0.03 |
| F16 | 3.48 | −0.63 1.73 2.96 | 0.02 | 0.03 |

VASP's levels round the last filled one were these, in eV.

```
 spin component 1
 k-point     1 :       0.1880   -0.2300   -0.2080
  band No.  band energies     occupation
    334      -0.8401      1.00000
    335      -0.7991      1.00000
    336      -0.1220      1.00000
    337      -0.0567      1.00000
    338       0.0522      1.00000
    339       1.7250      1.00000
    340       4.6670      0.00000
    341       4.6760      0.00000
    342       4.6903      0.00000
    343       4.7011      0.00000
    344       4.7404      0.00000
    345       5.4001      0.00000
 spin component 2
 k-point     1 :       0.1880   -0.2300   -0.2080
  band No.  band energies     occupation
    334      -0.8511      1.00000
    335      -0.7879      1.00000
    336      -0.7511      1.00000
    337      -0.5509      1.00000
    338      -0.1865      1.00000
    339       2.2763      1.00000
    340       4.6056      0.00000
    341       4.6309      0.00000
    342       4.6445      0.00000
    343       4.6515      0.00000
    344       4.6673      0.00000
    345       4.6923      0.00000
```

The mean potential at the atoms differs from the perfect cell's so that +0.012 eV is added to each, and the perfect cell's highest filled level, −0.727 eV, is taken away. The shares are from VASP's projections on the atoms.

| Spin | Band | Level (eV) | Filling | Atoms spanned | Largest shares |
|---|---|---|---|---|---|
| up | 336 | 0.62 | 1.00 | 1.4 | Ni61 84%, F7 6%, F17 5% |
| up | 337 | 0.68 | 1.00 | 1.5 | Ni61 82%, F17 8%, F7 6% |
| up | 338 | 0.79 | 1.00 | 1.6 | Ni61 77%, F17 10%, F7 9% |
| up | 339 | 2.46 | 1.00 | 3.6 | Zn66 42%, Ni61 31%, F7 6% |
| up | 340 | 5.41 | 0.00 | 3.4 | Ni61 48%, Ni65 17%, Ni63 16% |
| down | 337 | 0.19 | 1.00 | 2.4 | Ni61 60%, F17 17%, F7 16% |
| down | 338 | 0.55 | 1.00 | 3.4 | Ni61 47%, F17 17%, F7 16% |
| down | 339 | 3.01 | 1.00 | 3.6 | Zn66 49%, Ni61 15%, F7 7% |
| down | 340 | 5.34 | 0.00 | 1.3 | Ni62 89%, F44 3%, F33 3% |
| down | 341 | 5.37 | 0.00 | 1.3 | Ni62 86%, Ni60 3%, F31 3% |
| down | 342 | 5.38 | 0.00 | 2.2 | Ni60 62%, Ni64 26% |
| down | 343 | 5.39 | 0.00 | 2.2 | Ni64 61%, Ni60 28% |
| down | 344 | 5.41 | 0.00 | 1.5 | Ni60 83%, Ni64 5% |

VASP's potentials at the atoms were these, in eV.

```
       1 -82.1278       2 -82.2907       3 -82.0444       4 -81.2574       5 -81.8596
       6 -81.7583       7 -80.6658       8 -81.7589       9 -82.2041      10 -81.9578
      11 -82.1547      12 -81.8581      13 -81.7181      14 -81.3363      15 -81.8251
      16 -81.6972      17 -80.6299      18 -80.5155      19 -81.8557      20 -81.6869
      21 -81.7239      22 -81.9318      23 -81.6497      24 -81.8145      25 -81.8770
      26 -81.7193      27 -82.0495      28 -81.8303      29 -82.0651      30 -82.0031
      31 -81.8170      32 -81.7453      33 -81.9531      34 -81.7561      35 -81.8240
      36 -82.0804      37 -82.2663      38 -82.0174      39 -81.7785      40 -82.0019
      41 -81.3320      42 -81.8771      43 -81.8741      44 -81.8010      45 -82.1231
      46 -81.8867      47 -82.1314      48 -81.8177      49 -81.8110      50 -81.6063
      51 -81.8154      52 -81.6995      53 -81.8794      54 -41.3971      55 -41.5774
      56 -41.5180      57 -41.6928      58 -41.1825      59 -41.6722      60 -95.5688
      61 -94.5880      62 -95.6157      63 -95.5446      64 -95.5633      65 -95.5231
      66 -41.3423      67 -41.9523      68 -41.9039      69 -42.0171      70 -41.9789
      71 -41.8170      72 -53.6365      73 -53.7606      74 -53.5364      75 -53.3338
      76 -53.4675      77 -53.7603      78 -53.4597      79 -53.7094      80 -53.7047
      81 -53.7107      82 -53.7330      83 -53.4743      84 -53.6297      85 -53.7939
      86 -53.7303      87 -53.6519      88 -53.7330      89 -53.7143
```

The point-charge model gives +0.302 eV for the images. Beyond 5.94 Å the 33 far atoms' potentials differ from the model's by +0.009 V, with a scatter of 0.092 V. So E_corr = 0.302 − (−1)(0.009) = +0.310 eV.

E_defect − E_perfect = −996.7144 − (−1008.4808) = 11.766 eV.

With the second sampling of k the same atoms gave this.

```
   1 F= -.99663765E+03 E0= -.99663765E+03  d E =-.807940E-28  mag=    -0.0000
```

There the difference is −996.6377 − (−1008.4069) = 11.769 eV. The error bar is √(0.003² + 0.092² + 0.001²), which is rounded to 0.09 eV.

Against the pure elements, with E_F = 0, E_f = 11.766 + (0.310) + (−2.857) + (−1)(−0.714) = 9.93 ± 0.09 eV. It becomes 9.93 + (−1.11) = 8.83 eV when F-rich and 9.93 + (−4.05) = 5.89 eV when F-poor.

##### Its transition levels

Its lowest states cross where E_F = (5.54 − (2.12))/1 = 3.42 eV, from +1 to 0 and E_F = (9.93 − (5.54))/1 = 4.40 eV, from 0 to −1.

#### The F interstitial, from void 3

##### Charge +1

VASP printed this energy after each step of the relaxation, in eV, and then these last iterations.

```
   1 F= -.98946557E+03 E0= -.98945924E+03  d E =-.126746E-01  mag=    -1.7001
   1 F= -.99704373E+03 E0= -.99703868E+03  d E =-.997044E+03  mag=    -2.0000
   2 F= -.10008631E+04 E0= -.10008583E+04  d E =-.100086E+04  mag=    -1.8738
   3 F= -.10022083E+04 E0= -.10022036E+04  d E =-.100221E+04  mag=    -1.9595
   4 F= -.10036933E+04 E0= -.10036869E+04  d E =-.100369E+04  mag=    -1.8614
   5 F= -.10040210E+04 E0= -.10040119E+04  d E =-.100402E+04  mag=    -1.7634
   6 F= -.10037366E+04 E0= -.10037298E+04  d E =-.100374E+04  mag=    -1.6313
   7 F= -.10051178E+04 E0= -.10051104E+04  d E =-.100512E+04  mag=    -1.6890
   8 F= -.10058324E+04 E0= -.10058260E+04  d E =-.100583E+04  mag=    -1.9056
   9 F= -.10055855E+04 E0= -.10055785E+04  d E =-.100559E+04  mag=    -2.0000
  10 F= -.10065660E+04 E0= -.10065600E+04  d E =-.100657E+04  mag=    -2.0000
  11 F= -.10072087E+04 E0= -.10072032E+04  d E =-.100721E+04  mag=    -2.0000
  12 F= -.10067190E+04 E0= -.10067137E+04  d E =-.100672E+04  mag=    -2.0000
  13 F= -.10078725E+04 E0= -.10078671E+04  d E =-.100787E+04  mag=    -2.0000
  14 F= -.10083708E+04 E0= -.10083652E+04  d E =-.100837E+04  mag=    -1.9858
  15 F= -.10087971E+04 E0= -.10087912E+04  d E =-.100880E+04  mag=    -1.9064
  16 F= -.10083468E+04 E0= -.10083402E+04  d E =-.100835E+04  mag=    -1.7802
  17 F= -.10091453E+04 E0= -.10091387E+04  d E =-.100915E+04  mag=    -1.7548
  18 F= -.10087613E+04 E0= -.10087551E+04  d E =-.100876E+04  mag=    -1.9208
  19 F= -.10074964E+04 E0= -.10074891E+04  d E =-.100750E+04  mag=    -1.6642
  20 F= -.10084511E+04 E0= -.10084436E+04  d E =-.100845E+04  mag=    -1.5848
  21 F= -.10083728E+04 E0= -.10083663E+04  d E =-.100837E+04  mag=    -1.5737
  22 F= -.10088998E+04 E0= -.10088932E+04  d E =-.100890E+04  mag=    -1.6973
  23 F= -.10093158E+04 E0= -.10093084E+04  d E =-.100932E+04  mag=    -1.6734
  24 F= -.10090443E+04 E0= -.10090370E+04  d E =-.100904E+04  mag=    -1.6599
  25 F= -.10082950E+04 E0= -.10082878E+04  d E =-.100830E+04  mag=    -1.3304
  26 F= -.10057453E+04 E0= -.10057364E+04  d E =-.100575E+04  mag=    -0.9113
  27 F= -.10033020E+04 E0= -.10032917E+04  d E =-.100330E+04  mag=    -1.3387
  28 F= -.10029705E+04 E0= -.10029619E+04  d E =-.100297E+04  mag=    -1.7776
  29 F= -.10011629E+04 E0= -.10011567E+04  d E =-.100116E+04  mag=    -2.0000
  30 F= -.10045600E+04 E0= -.10045539E+04  d E =-.100456E+04  mag=    -1.9877
   1 F= -.10046914E+04 E0= -.10046860E+04  d E =-.107575E-01  mag=    -2.0000
   1 F= -.10093409E+04 E0= -.10093334E+04  d E =-.150697E-01  mag=     1.0800

       N       E                     dE             d eps       ncg     rms          rms(c)
DAV:   1    -0.100935491480E+04   -0.10094E+04   -0.81203E-02  1200   0.399E-01    0.742E+00
DAV:   2    -0.100933492547E+04    0.19989E-01   -0.50177E-02  1305   0.674E-01    0.218E+00
DAV:   3    -0.100934076075E+04   -0.58353E-02   -0.24841E-02   990   0.259E-01    0.159E+00
DAV:   4    -0.100934089344E+04   -0.13269E-03   -0.23704E-03   960   0.202E-01
   1 F= -.10093409E+04 E0= -.10093334E+04  d E =-.150697E-01  mag=     1.0800

  free  energy   TOTEN  =     -1009.34089344 eV
  energy  without entropy=    -1009.32582370  energy(sigma->0) =    -1009.33335857
```

It started from PET-MAD's structure, with the bonds round one or two ions bent to hold the extra charge, slightly shaken. In 33 steps F fell by 19.88 eV, E0 ended at −1009.3334 eV, and the largest force ended at 1.290 eV/Å. The relaxation hadn't ended, with about 0.14 eV still to gain, so the energy is an upper bound. The cell's moment is 0.94 μB, against 0.00 without the defect. The relaxation and the second sampling of k took 272 min of wall time on 60 CPU cores.

Its atoms are F 1 to 55, Mg 56 to 61, Ni 62 to 67, Zn 68 to 73 and Cs 74 to 91. These are the relaxed atoms nearest to the defect, and any others that moved far, with the moments that VASP found in their spheres.

| Atom | From the defect (Å) | Offset x, y, z (Å) | Moved (Å) | Moment (μB) |
|---|---|---|---|---|
| F55 (the defect's) | 0.00 | 0.00 0.00 0.00 |  | 0.45 |
| Mg60 | 1.94 | 1.50 −1.21 0.09 | 0.33 | 0.00 |
| F19 | 1.95 | 0.40 1.18 1.50 | 0.91 | 0.42 |
| F29 | 2.51 | 1.13 −1.20 −1.89 | 0.44 | 0.03 |
| Cs77 | 2.79 | −2.51 −1.04 −0.64 | 0.33 | 0.01 |
| F39 | 2.80 | 0.30 −2.66 0.83 | 0.22 | 0.00 |
| Cs80 | 2.87 | 0.84 2.18 −1.67 | 0.07 | 0.00 |
| F24 | 2.92 | 2.91 0.19 −0.15 | 0.16 | −0.04 |
| Zn68 | 3.12 | −1.11 2.43 1.62 | 0.39 | 0.01 |
| F8 | 3.13 | −2.03 2.35 −0.39 | 0.27 | −0.07 |
| F18 | 3.19 | −2.50 0.92 1.74 | 0.23 | −0.05 |
| F51 | 3.26 | 2.34 −1.09 1.98 | 0.15 | −0.04 |
| F14 | 3.45 | −1.18 0.33 −3.22 | 0.06 | 0.04 |
| Cs85 | 3.57 | −0.40 −0.92 3.42 | 0.05 | 0.00 |
| F20 | 4.30 | −0.63 2.33 3.56 | 0.33 | 0.02 |
| Ni65 | 5.54 | −3.61 −4.07 1.02 | 0.15 | −1.57 |

These pairs are much closer than any of their kind in the perfect crystal: F–F at 1.95 Å.

VASP's levels round the last filled one were these, in eV.

```
 spin component 1
 k-point     1 :       0.1880   -0.2300   -0.2080
  band No.  band energies     occupation
    340      -0.9155      1.00000
    341      -0.9022      1.00000
    342      -0.8845      1.00000
    343      -0.8713      1.00000
    344      -0.8087      1.00000
    345      -0.7100      0.92465
    346      -0.6913      0.54600
    347       3.5813      0.00000
    348       3.6828      0.00000
    349       3.8029      0.00000
    350       4.0617      0.00000
    351       4.3882      0.00000
 spin component 2
 k-point     1 :       0.1880   -0.2300   -0.2080
  band No.  band energies     occupation
    340      -0.8873      1.00000
    341      -0.8060      1.00000
    342      -0.7347      0.99926
    343      -0.7283      0.99681
    344      -0.7110      0.93384
    345      -0.6933      0.59943
    346      -0.2858      0.00000
    347       4.5139      0.00000
    348       4.5292      0.00000
    349       4.5414      0.00000
    350       4.5891      0.00000
    351       4.6938      0.00000
```

The mean potential at the atoms differs from the perfect cell's so that +0.045 eV is added to each, and the perfect cell's highest filled level, −0.727 eV, is taken away. The shares are from VASP's projections on the atoms.

| Spin | Band | Level (eV) | Filling | Atoms spanned | Largest shares |
|---|---|---|---|---|---|
| up | 345 | 0.06 | 0.92 | 1.7 | Ni67 76%, F54 5%, F51 4% |
| up | 346 | 0.08 | 0.55 | 1.6 | Ni63 78%, F42 5%, F4 4% |
| up | 347 | 4.35 | 0.00 | 1.3 | Ni63 86%, F4 5%, F7 4% |
| up | 348 | 4.46 | 0.00 | 1.3 | Ni63 86%, F8 4%, F15 4% |
| up | 349 | 4.58 | 0.00 | 1.3 | Ni65 87%, F33 3%, F26 3% |
| up | 350 | 4.83 | 0.00 | 1.3 | Ni65 88%, F6 4%, F36 4% |
| up | 351 | 5.16 | 0.00 | 1.3 | Ni67 89%, F51 4%, F44 3% |
| down | 345 | 0.08 | 0.60 | 3.6 | Ni65 47%, F33 14%, F26 13% |
| down | 346 | 0.49 | 0.00 | 2.5 | F55 46%, F19 44%, F29 3% |
| down | 347 | 5.29 | 0.00 | 1.3 | Ni64 88%, F31 3%, F32 3% |
| down | 348 | 5.30 | 0.00 | 1.9 | Ni62 71%, Ni64 19%, F14 3% |
| down | 349 | 5.31 | 0.00 | 1.8 | Ni64 72%, Ni62 18%, F34 3% |
| down | 350 | 5.36 | 0.00 | 1.3 | Ni62 89%, F16 3%, F27 3% |

The orbital that holds the hole, or part of it, spans 3.6 atoms and lies near the valence band's edge, so the hole has gone to the band. From this start the defect doesn't localise that carrier, so this isn't counted as a charge state of its own. The carrier is taken as free, which leaves out any weaker binding.

##### Charge 0

VASP printed this energy after each step of the relaxation, in eV, and then these last iterations.

```
   1 F= -.99080772E+03 E0= -.99080355E+03  d E =-.833095E-02  mag=    -0.5737
   1 F= -.99981285E+03 E0= -.99980939E+03  d E =-.999813E+03  mag=    -0.6765
   2 F= -.10027603E+04 E0= -.10027576E+04  d E =-.100276E+04  mag=    -0.7741
   3 F= -.10049042E+04 E0= -.10049009E+04  d E =-.100490E+04  mag=    -0.6973
   4 F= -.10066979E+04 E0= -.10066963E+04  d E =-.100670E+04  mag=    -0.8862
   5 F= -.10072005E+04 E0= -.10072004E+04  d E =-.100720E+04  mag=    -1.0000
   6 F= -.10084366E+04 E0= -.10084366E+04  d E =-.100844E+04  mag=    -1.0000
   7 F= -.10090121E+04 E0= -.10090121E+04  d E =-.100901E+04  mag=    -1.0000
   8 F= -.10094789E+04 E0= -.10094789E+04  d E =-.100948E+04  mag=    -1.0000
   9 F= -.10096209E+04 E0= -.10096209E+04  d E =-.100962E+04  mag=    -1.0000
  10 F= -.10098250E+04 E0= -.10098250E+04  d E =-.100983E+04  mag=    -1.0000
  11 F= -.10098923E+04 E0= -.10098923E+04  d E =-.100989E+04  mag=    -1.0000
  12 F= -.10099690E+04 E0= -.10099690E+04  d E =-.100997E+04  mag=    -1.0000
  13 F= -.10100162E+04 E0= -.10100162E+04  d E =-.101002E+04  mag=    -1.0000
  14 F= -.10100367E+04 E0= -.10100367E+04  d E =-.101004E+04  mag=    -1.0000
  15 F= -.10100429E+04 E0= -.10100429E+04  d E =-.101004E+04  mag=    -1.0000
  16 F= -.10100750E+04 E0= -.10100750E+04  d E =-.101008E+04  mag=    -1.0000
  17 F= -.10100933E+04 E0= -.10100933E+04  d E =-.101009E+04  mag=    -1.0000
  18 F= -.10101171E+04 E0= -.10101171E+04  d E =-.101012E+04  mag=    -1.0000
  19 F= -.10101168E+04 E0= -.10101168E+04  d E =-.101012E+04  mag=    -1.0000
  20 F= -.10093241E+04 E0= -.10093241E+04  d E =-.100932E+04  mag=    -1.0000
  21 F= -.10101044E+04 E0= -.10101044E+04  d E =-.101010E+04  mag=    -1.0000
  22 F= -.10101157E+04 E0= -.10101157E+04  d E =-.101012E+04  mag=    -1.0000
  23 F= -.10101341E+04 E0= -.10101341E+04  d E =-.101013E+04  mag=    -1.0000
  24 F= -.10101568E+04 E0= -.10101568E+04  d E =-.101016E+04  mag=    -1.0000
  25 F= -.10101738E+04 E0= -.10101738E+04  d E =-.101017E+04  mag=    -1.0000
  26 F= -.10101953E+04 E0= -.10101953E+04  d E =-.101020E+04  mag=    -1.0000
  27 F= -.10102168E+04 E0= -.10102168E+04  d E =-.101022E+04  mag=    -1.0000
  28 F= -.10102207E+04 E0= -.10102207E+04  d E =-.101022E+04  mag=    -1.0000
  29 F= -.10100074E+04 E0= -.10100074E+04  d E =-.101001E+04  mag=    -1.0000
  30 F= -.10102276E+04 E0= -.10102276E+04  d E =-.101023E+04  mag=    -1.0000
  31 F= -.10102282E+04 E0= -.10102282E+04  d E =-.101023E+04  mag=    -1.0000
  32 F= -.10102495E+04 E0= -.10102495E+04  d E =-.101025E+04  mag=    -1.0000
  33 F= -.10102637E+04 E0= -.10102637E+04  d E =-.101026E+04  mag=    -1.0000
  34 F= -.10102760E+04 E0= -.10102760E+04  d E =-.101028E+04  mag=    -1.0000
  35 F= -.10102337E+04 E0= -.10102337E+04  d E =-.101023E+04  mag=    -1.0000
  36 F= -.10102875E+04 E0= -.10102875E+04  d E =-.101029E+04  mag=    -1.0000
  37 F= -.10102796E+04 E0= -.10102796E+04  d E =-.101028E+04  mag=    -1.0000
  38 F= -.10102948E+04 E0= -.10102948E+04  d E =-.101029E+04  mag=    -1.0000
  39 F= -.10102982E+04 E0= -.10102982E+04  d E =-.101030E+04  mag=    -1.0000
  40 F= -.10102945E+04 E0= -.10102945E+04  d E =-.101029E+04  mag=    -1.0000
  41 F= -.10102997E+04 E0= -.10102997E+04  d E =-.101030E+04  mag=    -1.0000
  42 F= -.10092058E+04 E0= -.10092058E+04  d E =-.100921E+04  mag=    -1.0000
  43 F= -.10102515E+04 E0= -.10102515E+04  d E =-.101025E+04  mag=    -1.0000
  44 F= -.10102965E+04 E0= -.10102965E+04  d E =-.101030E+04  mag=    -1.0000
  45 F= -.10102990E+04 E0= -.10102990E+04  d E =-.101030E+04  mag=    -1.0000
   1 F= -.10102997E+04 E0= -.10102997E+04  d E =-.181038E-13  mag=    -1.0000

       N       E                     dE             d eps       ncg     rms          rms(c)
DAV:   1    -0.101029964310E+04   -0.10103E+04   -0.19509E-04   810   0.590E-02    0.440E-02
DAV:   2    -0.101029964990E+04   -0.67992E-05   -0.86731E-05   810   0.233E-02    0.414E-02
DAV:   3    -0.101029965234E+04   -0.24348E-05   -0.15107E-05   810   0.950E-03
   1 F= -.10102997E+04 E0= -.10102997E+04  d E =-.181038E-13  mag=    -1.0000

  free  energy   TOTEN  =     -1010.29965234 eV
  energy  without entropy=    -1010.29965234  energy(sigma->0) =    -1010.29965234
```

It has 1 hole more than the nominal charges would give. It started from PET-MAD's structure, with the bonds round one or two ions bent to hold the extra charge, slightly shaken. In 47 steps F fell by 19.49 eV, E0 ended at −1010.2997 eV, and the largest force ended at 0.113 eV/Å. The cell's moment is −1.00 μB, against 0.00 without the defect. The relaxation and the second sampling of k took 119 min of wall time on 60 CPU cores.

Its atoms are F 1 to 55, Mg 56 to 61, Ni 62 to 67, Zn 68 to 73 and Cs 74 to 91. These are the relaxed atoms nearest to the defect, and any others that moved far, with the moments that VASP found in their spheres.

| Atom | From the defect (Å) | Offset x, y, z (Å) | Moved (Å) | Moment (μB) |
|---|---|---|---|---|
| F55 (the defect's) | 0.00 | 0.00 0.00 0.00 |  | −0.43 |
| F18 | 1.93 | −1.81 0.50 0.45 | 0.73 | −0.39 |
| Zn68 | 1.99 | 0.57 1.90 −0.18 | 0.13 | 0.00 |
| F19 | 2.25 | 2.01 0.51 −0.88 | 0.46 | −0.07 |
| Cs85 | 2.68 | 1.25 −1.29 1.99 | 0.32 | 0.00 |
| F8 | 2.70 | −0.65 1.82 −1.88 | 0.10 | −0.04 |
| Cs77 | 2.78 | −0.88 −1.26 −2.31 | 0.11 | 0.00 |
| F20 | 2.79 | 1.00 1.86 1.81 | 0.02 | 0.00 |
| Ni63 | 3.05 | −2.28 1.88 −0.74 | 0.11 | −1.86 |
| F25 | 3.15 | −1.12 −2.93 0.27 | 0.02 | −0.03 |
| F39 | 3.20 | 1.63 −2.64 −0.78 | 0.07 | 0.00 |
| F7 | 3.27 | −1.08 3.08 0.30 | 0.09 | −0.03 |
| Mg60 | 3.40 | 2.85 −1.18 −1.43 | 0.08 | 0.00 |
| F4 | 3.88 | −3.38 0.60 −1.80 | 0.09 | −0.04 |

These pairs are much closer than any of their kind in the perfect crystal: F–F at 1.93 Å.

VASP's levels round the last filled one were these, in eV.

```
 spin component 1
 k-point     1 :       0.1880   -0.2300   -0.2080
  band No.  band energies     occupation
    340      -0.7736      1.00000
    341      -0.7622      1.00000
    342      -0.7158      1.00000
    343      -0.7110      1.00000
    344      -0.6460      1.00000
    345      -0.6102      1.00000
    346       0.3153      0.00000
    347       4.3169      0.00000
    348       4.4999      0.00000
    349       4.8200      0.00000
    350       4.8253      0.00000
    351       4.8955      0.00000
 spin component 2
 k-point     1 :       0.1880   -0.2300   -0.2080
  band No.  band energies     occupation
    341      -0.7393      1.00000
    342      -0.7275      1.00000
    343      -0.7197      1.00000
    344      -0.7021      1.00000
    345      -0.6966      1.00000
    346      -0.6700      1.00000
    347       4.7772      0.00000
    348       4.8145      0.00000
    349       4.8201      0.00000
    350       4.8288      0.00000
    351       4.8324      0.00000
    352       4.8518      0.00000
```

The mean potential at the atoms differs from the perfect cell's so that −0.017 eV is added to each, and the perfect cell's highest filled level, −0.727 eV, is taken away. The shares are from VASP's projections on the atoms.

| Spin | Band | Level (eV) | Filling | Atoms spanned | Largest shares |
|---|---|---|---|---|---|
| up | 345 | 0.10 | 1.00 | 1.7 | Ni67 76%, F24 6%, F54 5% |
| up | 346 | 1.02 | 0.00 | 3.1 | F55 43%, F18 35%, Ni63 11% |
| up | 347 | 5.03 | 0.00 | 1.3 | Ni63 89%, F15 4%, F8 3% |
| up | 348 | 5.21 | 0.00 | 1.3 | Ni63 89%, F4 4%, F7 3% |
| down | 346 | 0.04 | 1.00 | 3.7 | Ni67 45%, F24 18%, F54 14% |
| down | 347 | 5.49 | 0.00 | 1.3 | Ni62 89%, F17 3%, F5 3% |

E_defect − E_perfect = −1010.2997 − (−1008.4808) = −1.819 eV.

With the second sampling of k the same atoms gave this.

```
   1 F= -.10102278E+04 E0= -.10102278E+04  d E =-.359809E-20  mag=    -1.0000
```

There the difference is −1010.2278 − (−1008.4069) = −1.821 eV. The error bar is √(0.002² + 0.006²), which is rounded to 0.01 eV.

Against the pure elements, with E_F = 0, E_f = −1.819 − (−2.857) = 1.04 ± 0.01 eV. It becomes 1.04 − (−1.11) = 2.15 eV when F-rich and 1.04 − (−4.05) = 5.08 eV when F-poor.

##### Charge −1

VASP printed this energy after each step of the relaxation, in eV, and then these last iterations.

```
   1 F= -.10088688E+04 E0= -.10088688E+04  d E =-.353819E-36  mag=    -0.0000
   1 F= -.10103286E+04 E0= -.10103286E+04  d E =-.101033E+04  mag=    -0.0000
   2 F= -.10106721E+04 E0= -.10106721E+04  d E =-.101067E+04  mag=     0.0000
   3 F= -.10107422E+04 E0= -.10107422E+04  d E =-.101074E+04  mag=     0.0000
   4 F= -.10107597E+04 E0= -.10107597E+04  d E =-.101076E+04  mag=     0.0000
   5 F= -.10107646E+04 E0= -.10107646E+04  d E =-.101076E+04  mag=     0.0000
   6 F= -.10107661E+04 E0= -.10107661E+04  d E =-.101077E+04  mag=     0.0000
   7 F= -.10107655E+04 E0= -.10107655E+04  d E =-.101077E+04  mag=     0.0000
   8 F= -.10107667E+04 E0= -.10107667E+04  d E =-.101077E+04  mag=    -0.0000
   9 F= -.10107667E+04 E0= -.10107667E+04  d E =-.101077E+04  mag=    -0.0000
  10 F= -.10107672E+04 E0= -.10107672E+04  d E =-.101077E+04  mag=    -0.0000
   1 F= -.10107686E+04 E0= -.10107686E+04  d E =-.189262E-22  mag=    -0.0000

       N       E                     dE             d eps       ncg     rms          rms(c)
DAV:   1    -0.101085217223E+04   -0.10109E+04   -0.42970E+00  1440   0.501E+00    0.146E+00
DAV:   2    -0.101083573743E+04    0.16435E-01   -0.30072E-01  1500   0.139E+00    0.120E+00
DAV:   3    -0.101079849743E+04    0.37240E-01   -0.23766E-02  1545   0.457E-01    0.836E-01
DAV:   4    -0.101076482979E+04    0.33668E-01   -0.12771E-01  1695   0.106E+00    0.142E-01
DAV:   5    -0.101076878132E+04   -0.39515E-02   -0.43542E-02  1500   0.416E-01    0.243E-01
DAV:   6    -0.101076864406E+04    0.13725E-03   -0.11557E-03  1470   0.827E-02
   1 F= -.10107686E+04 E0= -.10107686E+04  d E =-.189262E-22  mag=    -0.0000

  free  energy   TOTEN  =     -1010.76864406 eV
  energy  without entropy=    -1010.76864406  energy(sigma->0) =    -1010.76864406
```

At this charge every ion could keep its nominal one. It started from PET-MAD's structure, slightly shaken. In 12 steps F fell by 1.90 eV, E0 ended at −1010.7686 eV, and the largest force ended at 0.047 eV/Å. The cell's moment is 0.00 μB, against 0.00 without the defect. The relaxation and the second sampling of k took 10 min of wall time on 60 CPU cores.

Its atoms are F 1 to 55, Mg 56 to 61, Ni 62 to 67, Zn 68 to 73 and Cs 74 to 91. These are the relaxed atoms nearest to the defect, and any others that moved far, with the moments that VASP found in their spheres.

| Atom | From the defect (Å) | Offset x, y, z (Å) | Moved (Å) | Moment (μB) |
|---|---|---|---|---|
| F55 (the defect's) | 0.00 | 0.00 0.00 0.00 |  | 0.00 |
| Mg60 | 1.85 | 1.79 −0.09 −0.46 | 0.05 | 0.00 |
| F19 | 2.41 | 1.07 2.13 0.33 | 0.83 | 0.00 |
| F39 | 2.42 | 1.06 −2.16 0.28 | 0.76 | 0.00 |
| Cs77 | 2.54 | −2.08 −0.05 −1.44 | 0.33 | 0.00 |
| Cs85 | 2.71 | 0.05 −0.03 2.71 | 0.06 | 0.00 |
| F29 | 2.81 | 1.35 −0.06 −2.46 | 0.13 | 0.00 |
| F18 | 2.98 | −2.09 1.73 1.23 | 0.05 | −0.03 |
| F25 | 3.02 | −2.08 −1.82 1.22 | 0.03 | −0.03 |
| F51 | 3.10 | 2.80 −0.06 1.31 | 0.03 | −0.03 |
| Zn68 | 3.20 | −0.51 3.06 0.79 | 0.06 | 0.00 |
| Zn70 | 3.27 | −0.50 −3.14 0.77 | 0.04 | 0.00 |
| F8 | 3.56 | −1.59 3.02 −1.02 | 0.04 | −0.03 |
| F26 | 3.63 | −1.58 −3.10 −1.03 | 0.03 | −0.03 |

VASP's levels round the last filled one were these, in eV.

```
 spin component 1
 k-point     1 :       0.1880   -0.2300   -0.2080
  band No.  band energies     occupation
    341      -0.6989      1.00000
    342      -0.6707      1.00000
    343      -0.6264      1.00000
    344      -0.5960      1.00000
    345      -0.5753      1.00000
    346      -0.2024      1.00000
    347       4.7561      0.00000
    348       4.7624      0.00000
    349       4.8147      0.00000
    350       4.8316      0.00000
    351       4.8974      0.00000
    352       4.9087      0.00000
 spin component 2
 k-point     1 :       0.1880   -0.2300   -0.2080
  band No.  band energies     occupation
    341      -0.7534      1.00000
    342      -0.7312      1.00000
    343      -0.7020      1.00000
    344      -0.6756      1.00000
    345      -0.5829      1.00000
    346      -0.2032      1.00000
    347       4.6177      0.00000
    348       4.6334      0.00000
    349       4.6379      0.00000
    350       4.6748      0.00000
    351       4.6768      0.00000
    352       4.7059      0.00000
```

The mean potential at the atoms differs from the perfect cell's so that −0.035 eV is added to each, and the perfect cell's highest filled level, −0.727 eV, is taken away. The shares are from VASP's projections on the atoms.

| Spin | Band | Level (eV) | Filling | Atoms spanned | Largest shares |
|---|---|---|---|---|---|
| up | 345 | 0.12 | 1.00 | 2.6 | F55 61%, Cs77 9%, Ni67 6% |
| up | 346 | 0.49 | 1.00 | 2.3 | F55 61%, F19 20%, F39 13% |
| up | 347 | 5.45 | 0.00 | 2.3 | Ni63 58%, Ni65 32% |
| down | 345 | 0.11 | 1.00 | 2.1 | F55 68%, Cs77 10%, F39 5% |
| down | 346 | 0.49 | 1.00 | 2.3 | F55 61%, F19 20%, F39 13% |
| down | 347 | 5.31 | 0.00 | 1.3 | Ni62 87%, Ni64 3%, F17 3% |
| down | 348 | 5.33 | 0.00 | 1.3 | Ni64 86%, Ni62 3%, F35 3% |
| down | 349 | 5.33 | 0.00 | 1.3 | Ni64 87%, F31 3%, F32 3% |
| down | 350 | 5.37 | 0.00 | 1.7 | Ni66 75%, Ni62 14%, F53 3% |
| down | 351 | 5.37 | 0.00 | 1.9 | Ni62 71%, Ni66 17% |
| down | 352 | 5.40 | 0.00 | 1.3 | Ni66 87%, Ni62 3% |

VASP's potentials at the atoms were these, in eV.

```
       1 -82.0300       2 -82.2071       3 -82.0267       4 -81.7439       5 -81.9832
       6 -81.7562       7 -81.7834       8 -81.6220       9 -81.7310      10 -82.1107
      11 -81.8975      12 -82.0595      13 -81.7721      14 -81.6974      15 -81.6227
      16 -81.7818      17 -81.7043      18 -81.5157      19 -80.9101      20 -81.8969
      21 -81.5788      22 -81.6298      23 -81.9350      24 -81.3555      25 -81.5519
      26 -81.6705      27 -81.6965      28 -81.9649      29 -81.5161      30 -82.0205
      31 -81.8824      32 -81.7730      33 -81.6311      34 -81.8983      35 -81.7387
      36 -81.7811      37 -81.6589      38 -82.0757      39 -81.1076      40 -81.4106
      41 -81.8806      42 -81.6338      43 -81.7902      44 -81.7803      45 -81.7691
      46 -82.0366      47 -81.8877      48 -82.0208      49 -81.8005      50 -81.7475
      51 -81.4244      52 -81.7886      53 -81.7448      54 -81.7944      55 -79.8605
      56 -41.4257      57 -41.4833      58 -41.3822      59 -41.6210      60 -41.0438
      61 -41.5928      62 -95.5790      63 -95.4332      64 -95.5982      65 -95.4415
      66 -95.5417      67 -95.3294      68 -41.4089      69 -41.8309      70 -41.4870
      71 -41.9529      72 -41.8141      73 -41.7867      74 -53.6589      75 -53.7590
      76 -53.7623      77 -53.0085      78 -53.7390      79 -53.5549      80 -53.4022
      81 -53.7077      82 -53.3084      83 -53.6105      84 -53.7665      85 -53.2192
      86 -53.4134      87 -53.7450      88 -53.3354      89 -53.5501      90 -53.5754
      91 -53.6150
```

The point-charge model gives +0.302 eV for the images. Beyond 5.94 Å the 34 far atoms' potentials differ from the model's by −0.039 V, with a scatter of 0.069 V. So E_corr = 0.302 − (−1)(−0.039) = +0.263 eV.

E_defect − E_perfect = −1010.7686 − (−1008.4808) = −2.288 eV.

With the second sampling of k the same atoms gave this.

```
   1 F= -.10107020E+04 E0= -.10107020E+04  d E =-.167310E-35  mag=     0.0000
```

There the difference is −1010.7020 − (−1008.4069) = −2.295 eV. The error bar is √(0.007² + 0.069² + 0.001²), which is rounded to 0.07 eV.

Against the pure elements, with E_F = 0, E_f = −2.288 + (0.263) − (−2.857) + (−1)(−0.714) = 1.55 ± 0.07 eV. It becomes 1.55 − (−1.11) = 2.65 eV when F-rich and 1.55 − (−4.05) = 5.59 eV when F-poor.

##### Charge −1, another start, from the atoms of charge 0

VASP printed this energy after each step of the relaxation, in eV, and then these last iterations.

```
   1 F= -.10073236E+04 E0= -.10073165E+04  d E =-.142825E-01  mag=     1.0000
   1 F= -.10077829E+04 E0= -.10077763E+04  d E =-.100778E+04  mag=     1.0000
   2 F= -.10080968E+04 E0= -.10080910E+04  d E =-.100810E+04  mag=     1.0000
   3 F= -.10081269E+04 E0= -.10081213E+04  d E =-.100813E+04  mag=     1.0000
   4 F= -.10082661E+04 E0= -.10082605E+04  d E =-.100827E+04  mag=     1.0000
   5 F= -.10082952E+04 E0= -.10082896E+04  d E =-.100830E+04  mag=     1.0000
   6 F= -.10083293E+04 E0= -.10083237E+04  d E =-.100833E+04  mag=     1.0000
   7 F= -.10083581E+04 E0= -.10083524E+04  d E =-.100836E+04  mag=     1.0000
   8 F= -.10083990E+04 E0= -.10083934E+04  d E =-.100840E+04  mag=     1.0000
   9 F= -.10085177E+04 E0= -.10085121E+04  d E =-.100852E+04  mag=     1.0000
  10 F= -.10086622E+04 E0= -.10086565E+04  d E =-.100866E+04  mag=     1.0000
  11 F= -.10087521E+04 E0= -.10087465E+04  d E =-.100875E+04  mag=     1.0000
  12 F= -.10087076E+04 E0= -.10087020E+04  d E =-.100871E+04  mag=     1.0000
  13 F= -.10088321E+04 E0= -.10088265E+04  d E =-.100883E+04  mag=     1.0000
  14 F= -.10088526E+04 E0= -.10088470E+04  d E =-.100885E+04  mag=     1.0000
  15 F= -.10088752E+04 E0= -.10088695E+04  d E =-.100888E+04  mag=     1.0000
  16 F= -.10088855E+04 E0= -.10088799E+04  d E =-.100889E+04  mag=     1.0000
  17 F= -.10088923E+04 E0= -.10088867E+04  d E =-.100889E+04  mag=     1.0000
  18 F= -.10088999E+04 E0= -.10088943E+04  d E =-.100890E+04  mag=     1.0000
  19 F= -.10089067E+04 E0= -.10089010E+04  d E =-.100891E+04  mag=     1.0000
  20 F= -.10089111E+04 E0= -.10089055E+04  d E =-.100891E+04  mag=     1.0000
  21 F= -.10089155E+04 E0= -.10089099E+04  d E =-.100892E+04  mag=     1.0000
  22 F= -.10089192E+04 E0= -.10089136E+04  d E =-.100892E+04  mag=     1.0000
  23 F= -.10089197E+04 E0= -.10089141E+04  d E =-.100892E+04  mag=     1.0000
  24 F= -.10078710E+04 E0= -.10078654E+04  d E =-.100787E+04  mag=     1.0000
  25 F= -.10089014E+04 E0= -.10088958E+04  d E =-.100890E+04  mag=     1.0000
  26 F= -.10089180E+04 E0= -.10089124E+04  d E =-.100892E+04  mag=     1.0000
  27 F= -.10089006E+04 E0= -.10088950E+04  d E =-.100890E+04  mag=     1.0000
  28 F= -.10089323E+04 E0= -.10089267E+04  d E =-.100893E+04  mag=     1.0000
  29 F= -.10089331E+04 E0= -.10089275E+04  d E =-.100893E+04  mag=     1.0000
  30 F= -.10084900E+04 E0= -.10084843E+04  d E =-.100849E+04  mag=     1.0000
  31 F= -.10089155E+04 E0= -.10089099E+04  d E =-.100892E+04  mag=     1.0000
  32 F= -.10089343E+04 E0= -.10089286E+04  d E =-.100893E+04  mag=     1.0000
  33 F= -.10089462E+04 E0= -.10089406E+04  d E =-.100895E+04  mag=     1.0000
  34 F= -.10089584E+04 E0= -.10089528E+04  d E =-.100896E+04  mag=     1.0000
  35 F= -.10089647E+04 E0= -.10089590E+04  d E =-.100896E+04  mag=     1.0000
  36 F= -.10089724E+04 E0= -.10089668E+04  d E =-.100897E+04  mag=     1.0000
  37 F= -.10089644E+04 E0= -.10089588E+04  d E =-.100896E+04  mag=     1.0000
  38 F= -.10089958E+04 E0= -.10089902E+04  d E =-.100900E+04  mag=     1.0000
  39 F= -.10090107E+04 E0= -.10090050E+04  d E =-.100901E+04  mag=     1.0000
  40 F= -.10090221E+04 E0= -.10090164E+04  d E =-.100902E+04  mag=     1.0000
  41 F= -.10090323E+04 E0= -.10090267E+04  d E =-.100903E+04  mag=     1.0000
  42 F= -.10090330E+04 E0= -.10090274E+04  d E =-.100903E+04  mag=     1.0000
  43 F= -.10090391E+04 E0= -.10090335E+04  d E =-.100904E+04  mag=     1.0000
  44 F= -.10090387E+04 E0= -.10090330E+04  d E =-.100904E+04  mag=     1.0000
  45 F= -.10086537E+04 E0= -.10086480E+04  d E =-.100865E+04  mag=     1.0000
  46 F= -.10090209E+04 E0= -.10090152E+04  d E =-.100902E+04  mag=     1.0000
  47 F= -.10090394E+04 E0= -.10090337E+04  d E =-.100904E+04  mag=     1.0000
  48 F= -.10090361E+04 E0= -.10090304E+04  d E =-.100904E+04  mag=     1.0000
  49 F= -.10090535E+04 E0= -.10090479E+04  d E =-.100905E+04  mag=     1.0000
  50 F= -.10090527E+04 E0= -.10090470E+04  d E =-.100905E+04  mag=     1.0000
  51 F= -.10090545E+04 E0= -.10090489E+04  d E =-.100905E+04  mag=     1.0000
  52 F= -.10084416E+04 E0= -.10084360E+04  d E =-.100844E+04  mag=     1.0000
  53 F= -.10090306E+04 E0= -.10090249E+04  d E =-.100903E+04  mag=     1.0000
  54 F= -.10090519E+04 E0= -.10090462E+04  d E =-.100905E+04  mag=     1.0000
  55 F= -.10090530E+04 E0= -.10090473E+04  d E =-.100905E+04  mag=     1.0000
  56 F= -.10088954E+04 E0= -.10088898E+04  d E =-.100890E+04  mag=     1.0000
   1 F= -.10090545E+04 E0= -.10090488E+04  d E =-.112838E-01  mag=     1.0000

       N       E                     dE             d eps       ncg     rms          rms(c)
DAV:   1    -0.100905447645E+04   -0.10091E+04   -0.16606E-04   810   0.392E-02    0.297E-02
DAV:   2    -0.100905447852E+04   -0.20734E-05   -0.30628E-05   810   0.159E-02    0.276E-02
DAV:   3    -0.100905448015E+04   -0.16242E-05   -0.72779E-06   810   0.671E-03
   1 F= -.10090545E+04 E0= -.10090488E+04  d E =-.112838E-01  mag=     1.0000

  free  energy   TOTEN  =     -1009.05448015 eV
  energy  without entropy=    -1009.04319635  energy(sigma->0) =    -1009.04883825
```

At this charge every ion could keep its nominal one. It started from an earlier relaxed structure of charge 0, whose atoms had ended in other places. In 58 steps F fell by 1.73 eV, E0 ended at −1009.0488 eV, and the largest force ended at 0.076 eV/Å. The cell's moment is 1.00 μB, against 0.00 without the defect. The relaxation and the second sampling of k took 103 min of wall time on 60 CPU cores.

Its atoms are F 1 to 55, Mg 56 to 61, Ni 62 to 67, Zn 68 to 73 and Cs 74 to 91. These are the relaxed atoms nearest to the defect, and any others that moved far, with the moments that VASP found in their spheres.

| Atom | From the defect (Å) | Offset x, y, z (Å) | Moved (Å) | Moment (μB) |
|---|---|---|---|---|
| F55 (the defect's) | 0.00 | 0.00 0.00 0.00 |  | 0.00 |
| Mg60 | 1.85 | 1.67 −0.70 −0.39 | 0.16 | 0.00 |
| F19 | 2.38 | 1.05 2.04 0.64 | 1.27 | 0.00 |
| F39 | 2.56 | 0.76 −2.43 0.31 | 0.46 | 0.00 |
| Cs77 | 2.58 | −2.16 −0.58 −1.27 | 0.26 | 0.00 |
| F29 | 2.75 | 1.23 −0.65 −2.38 | 0.20 | 0.00 |
| Cs85 | 2.81 | −0.08 −0.47 2.77 | 0.14 | 0.00 |
| Zn68 | 2.87 | −0.68 2.63 0.95 | 0.13 | 0.00 |
| F18 | 2.91 | −2.25 1.25 1.37 | 0.07 | −0.03 |
| F51 | 3.08 | 2.66 −0.60 1.42 | 0.06 | −0.03 |
| F8 | 3.20 | −1.74 2.54 −0.87 | 0.06 | −0.03 |
| F24 | 3.33 | 3.16 0.68 −0.78 | 0.08 | −0.03 |
| Cs80 | 3.41 | 1.05 2.44 −2.14 | 0.15 | 0.00 |
| F25 | 3.44 | −2.19 −2.29 1.34 | 0.02 | −0.03 |
| F21 | 4.45 | 0.24 4.44 0.23 | 0.46 | 0.00 |
| Cs82 | 4.51 | 3.18 2.54 1.95 | 0.34 | 0.00 |
| Ni65 | 4.90 | −3.32 −3.59 0.31 | 0.01 | −0.94 |

VASP's levels round the last filled one were these, in eV.

```
 spin component 1
 k-point     1 :       0.1880   -0.2300   -0.2080
  band No.  band energies     occupation
    341      -0.6939      1.00000
    342      -0.6768      1.00000
    343      -0.5354      1.00000
    344      -0.4801      1.00000
    345      -0.2484      1.00000
    346      -0.1396      1.00000
    347       2.3058      0.50000
    348       4.7220      0.00000
    349       4.7926      0.00000
    350       4.8061      0.00000
    351       4.8566      0.00000
    352       4.8823      0.00000
 spin component 2
 k-point     1 :       0.1880   -0.2300   -0.2080
  band No.  band energies     occupation
    341      -0.7217      1.00000
    342      -0.6823      1.00000
    343      -0.6179      1.00000
    344      -0.3489      1.00000
    345      -0.1406      1.00000
    346       1.2387      0.50000
    347       4.6366      0.00000
    348       4.6506      0.00000
    349       4.6599      0.00000
    350       4.6649      0.00000
    351       4.6879      0.00000
    352       4.6985      0.00000
```

The mean potential at the atoms differs from the perfect cell's so that −0.036 eV is added to each, and the perfect cell's highest filled level, −0.727 eV, is taken away. The shares are from VASP's projections on the atoms.

| Spin | Band | Level (eV) | Filling | Atoms spanned | Largest shares |
|---|---|---|---|---|---|
| up | 343 | 0.16 | 1.00 | 5.9 | Ni63 31%, Zn68 20%, F19 16% |
| up | 344 | 0.21 | 1.00 | 1.5 | Ni65 82%, F25 4%, F22 4% |
| up | 345 | 0.44 | 1.00 | 1.3 | Ni65 87%, F26 3%, F33 3% |
| up | 346 | 0.55 | 1.00 | 2.6 | F55 47%, F19 40%, Cs77 3% |
| up | 347 | 3.00 | 0.50 | 1.4 | Ni65 83%, F33 5%, F26 5% |
| down | 344 | 0.34 | 1.00 | 2.8 | Ni65 55%, F22 14%, F25 13% |
| down | 345 | 0.55 | 1.00 | 2.6 | F55 47%, F19 40%, Cs77 3% |
| down | 346 | 1.93 | 0.50 | 1.7 | Ni65 76%, F33 7%, F26 7% |
| down | 347 | 5.33 | 0.00 | 1.3 | Ni66 87%, F53 3%, Ni62 3% |
| down | 348 | 5.34 | 0.00 | 1.6 | Ni62 78%, Ni64 11%, F17 3% |
| down | 349 | 5.35 | 0.00 | 1.6 | Ni64 78%, Ni62 10%, Ni66 3% |
| down | 350 | 5.36 | 0.00 | 1.5 | Ni64 82%, Ni66 4%, Ni62 4% |
| down | 351 | 5.38 | 0.00 | 2.6 | Ni66 56%, Ni62 26%, Ni64 9% |
| down | 352 | 5.39 | 0.00 | 2.2 | Ni62 61%, Ni66 29% |

But the nominal charges don't describe this state. The highest filled orbital is led by Ni65, where an electron's potential energy has changed by +0.5 eV, so that ion has been reduced.

Some of these orbitals are only partly filled, so a further distortion or another spin state could lower the energy.

VASP's potentials at the atoms were these, in eV.

```
       1 -81.9787       2 -82.1687       3 -82.0250       4 -81.7143       5 -81.9654
       6 -81.7580       7 -81.7684       8 -81.5616       9 -81.7012      10 -82.0829
      11 -81.8503      12 -82.0338      13 -81.8076      14 -81.6870      15 -81.6358
      16 -81.7768      17 -81.6985      18 -81.4955      19 -80.5075      20 -81.7773
      21 -81.2402      22 -81.5298      23 -81.9028      24 -81.4083      25 -81.6457
      26 -81.9179      27 -81.6931      28 -81.9274      29 -81.5416      30 -81.9683
      31 -81.8653      32 -81.7802      33 -81.8056      34 -81.8884      35 -81.7249
      36 -81.9319      37 -81.8825      38 -82.1648      39 -81.6766      40 -81.5939
      41 -81.9204      42 -81.6652      43 -81.8833      44 -81.7898      45 -81.7738
      46 -82.0731      47 -81.9031      48 -82.0073      49 -81.7675      50 -81.7381
      51 -81.4503      52 -81.7718      53 -81.7813      54 -81.7669      55 -79.9997
      56 -41.4791      57 -41.4571      58 -41.2729      59 -41.6079      60 -40.9794
      61 -41.5476      62 -95.5559      63 -95.3883      64 -95.5716      65 -94.8752
      66 -95.5652      67 -95.4046      68 -41.3104      69 -41.8521      70 -41.6726
      71 -41.9109      72 -41.7925      73 -41.7340      74 -53.6298      75 -53.7741
      76 -53.7087      77 -53.0946      78 -53.7014      79 -53.5248      80 -53.3186
      81 -53.6166      82 -53.1503      83 -53.7090      84 -53.7539      85 -53.3261
      86 -53.5239      87 -53.7990      88 -53.5096      89 -53.4108      90 -53.5916
      91 -53.6865
```

The point-charge model gives +0.302 eV for the images. Beyond 5.94 Å the 35 far atoms' potentials differ from the model's by −0.029 V, with a scatter of 0.081 V. So E_corr = 0.302 − (−1)(−0.029) = +0.273 eV.

E_defect − E_perfect = −1009.0488 − (−1008.4808) = −0.568 eV.

With the second sampling of k the same atoms gave this.

```
   1 F= -.10089715E+04 E0= -.10089659E+04  d E =-.112838E-01  mag=     1.0000
```

There the difference is −1008.9659 − (−1008.4069) = −0.559 eV. The error bar is √(0.009² + 0.081² + 0.004²), which is rounded to 0.08 eV.

Against the pure elements, with E_F = 0, E_f = −0.568 + (0.273) − (−2.857) + (−1)(−0.714) = 3.28 ± 0.08 eV. It becomes 3.28 − (−1.11) = 4.38 eV when F-rich and 3.28 − (−4.05) = 7.32 eV when F-poor. The first start shown for this charge has a formation energy lower by 1.730 eV, and that one counts.

##### Its transition levels

Its lowest states cross where E_F = (1.55 − (1.04))/1 = 0.51 eV, from 0 to −1.

### Self-trapping

A carrier can trap itself in the perfect crystal, if the ions' relaxation pays for its confinement. To test that, it's added to the perfect supercell and started on one ion of the kind that makes up its band's edge, which needn't be the best site.

#### An added hole

VASP printed this energy after each step of the relaxation, in eV, and then these last iterations.

```
   1 F= -.10075695E+04 E0= -.10075640E+04  d E =-.110797E-01  mag=     0.4570
   1 F= -.10072528E+04 E0= -.10072479E+04  d E =-.100725E+04  mag=     0.4408
   2 F= -.10074810E+04 E0= -.10074771E+04  d E =-.100748E+04  mag=     0.8752
   3 F= -.10074940E+04 E0= -.10074875E+04  d E =-.100749E+04  mag=     0.5527
   4 F= -.10075042E+04 E0= -.10075000E+04  d E =-.100750E+04  mag=     0.5620
   5 F= -.10073504E+04 E0= -.10073464E+04  d E =-.100735E+04  mag=     0.7599
   6 F= -.10075311E+04 E0= -.10075265E+04  d E =-.100753E+04  mag=     0.8854
   7 F= -.10075879E+04 E0= -.10075846E+04  d E =-.100759E+04  mag=     0.7026
   8 F= -.10068874E+04 E0= -.10068838E+04  d E =-.100689E+04  mag=     0.8282
   9 F= -.10049028E+04 E0= -.10049028E+04  d E =-.100490E+04  mag=     1.0000
  10 F= -.10071067E+04 E0= -.10071067E+04  d E =-.100711E+04  mag=     1.0000
  11 F= -.10072503E+04 E0= -.10072503E+04  d E =-.100725E+04  mag=     1.0000
  12 F= -.10073067E+04 E0= -.10073067E+04  d E =-.100731E+04  mag=     1.0000
  13 F= -.10073487E+04 E0= -.10073487E+04  d E =-.100735E+04  mag=     1.0000
  14 F= -.10073948E+04 E0= -.10073948E+04  d E =-.100739E+04  mag=     1.0000
   1 F= -.10073952E+04 E0= -.10073952E+04  d E =-.549776E-11  mag=     1.0000
   1 F= -.10076449E+04 E0= -.10076431E+04  d E =-.354168E-02  mag=     0.9375

       N       E                     dE             d eps       ncg     rms          rms(c)
DAV:   1    -0.100764731851E+04   -0.10076E+04   -0.64845E-03   900   0.299E-01    0.300E+00
DAV:   2    -0.100764434237E+04    0.29761E-02   -0.22237E-03   900   0.258E-01    0.550E-01
DAV:   3    -0.100764488579E+04   -0.54341E-03   -0.88346E-04   840   0.938E-02
   1 F= -.10076449E+04 E0= -.10076431E+04  d E =-.354168E-02  mag=     0.9375

  free  energy   TOTEN  =     -1007.64488579 eV
  energy  without entropy=    -1007.64134411  energy(sigma->0) =    -1007.64311495
```

It started from the perfect crystal's positions, with the bonds round one or two ions bent to hold the extra charge, slightly shaken. In 17 steps F fell by 0.08 eV, E0 ended at −1007.6431 eV, and the largest force ended at 0.257 eV/Å. The relaxation hadn't ended, with about 0.10 eV still to gain, so the energy is an upper bound. The cell's moment is 0.94 μB, against 0.00 without the defect. The relaxation took 100 min of wall time on 60 CPU cores.

Its atoms are F 1 to 54, Mg 55 to 60, Ni 61 to 66, Zn 67 to 72 and Cs 73 to 90. These are the relaxed atoms nearest to the carrier, which is placed at the centre of the change in the moments, and any others that moved far, with the moments that VASP found in their spheres.

| Atom | From the carrier (Å) | Offset x, y, z (Å) | Moved (Å) | Moment (μB) |
|---|---|---|---|---|
| Ni61 | 0.02 | 0.01 0.02 0.01 | 0.05 | 2.24 |
| F13 | 1.86 | −0.98 −1.25 −0.97 | 0.09 | 0.12 |
| F27 | 1.90 | 1.04 −1.24 1.00 | 0.15 | 0.11 |
| F16 | 1.90 | −0.98 1.30 −0.98 | 0.09 | 0.12 |
| F5 | 1.91 | −1.51 0.03 1.17 | 0.10 | 0.09 |
| F14 | 1.93 | 1.03 1.28 1.01 | 0.15 | 0.11 |
| F17 | 1.94 | 1.59 0.02 −1.12 | 0.09 | 0.09 |
| Mg56 | 2.74 | 2.65 0.02 0.67 | 0.03 | 0.00 |
| Zn68 | 2.74 | −2.68 0.02 −0.58 | 0.07 | 0.00 |
| Cs83 | 3.70 | −1.38 −3.08 1.53 | 0.06 | 0.00 |
| Cs87 | 3.72 | −0.13 0.04 −3.72 | 0.12 | 0.00 |
| Cs80 | 3.73 | 1.46 −3.10 −1.49 | 0.10 | 0.00 |
| Cs77 | 3.76 | −1.39 3.12 1.57 | 0.08 | 0.00 |
| Cs76 | 3.76 | 0.17 0.07 3.76 | 0.07 | 0.00 |

VASP's levels round the last filled one were these, in eV.

```
 spin component 1
 k-point     1 :       0.1880   -0.2300   -0.2080
  band No.  band energies     occupation
    337      -0.6752      1.00000
    338      -0.6699      1.00000
    339      -0.6467      1.00000
    340      -0.6268      1.00000
    341      -0.6079      0.99999
    342      -0.5750      0.97202
    343       4.8431      0.00000
    344       4.8485      0.00000
    345       4.9130      0.00000
    346       4.9153      0.00000
    347       4.9225      0.00000
    348       4.9296      0.00000
 spin component 2
 k-point     1 :       0.1880   -0.2300   -0.2080
  band No.  band energies     occupation
    336      -0.7030      1.00000
    337      -0.6891      1.00000
    338      -0.6807      1.00000
    339      -0.6524      1.00000
    340      -0.6080      0.99999
    341      -0.5744      0.96939
    342      -0.5258      0.05861
    343       1.1141      0.00000
    344       1.5599      0.00000
    345       4.8353      0.00000
    346       4.8645      0.00000
    347       4.8716      0.00000
```

The mean potential at the atoms differs from the perfect cell's so that +0.071 eV is added to each, and the perfect cell's highest filled level, −0.727 eV, is taken away. The shares are from VASP's projections on the atoms.

| Spin | Band | Level (eV) | Filling | Atoms spanned | Largest shares |
|---|---|---|---|---|---|
| up | 337 | 0.12 | 1.00 | 1.7 | Ni64 76%, F25 4%, F36 4% |
| up | 338 | 0.13 | 1.00 | 1.9 | Ni64 72%, F33 5%, F26 5% |
| up | 339 | 0.15 | 1.00 | 1.8 | Ni66 74%, F43 4%, F40 4% |
| up | 340 | 0.17 | 1.00 | 2 | Ni62 70%, Ni66 6%, F7 5% |
| up | 341 | 0.19 | 1.00 | 2.5 | Ni66 60%, Ni62 17%, F44 4% |
| up | 342 | 0.22 | 0.97 | 2.4 | Ni62 64%, Ni66 12%, F15 4% |
| up | 343 | 5.64 | 0.00 | 1.2 | Ni64 90%, F22 3%, F25 3% |
| down | 337 | 0.11 | 1.00 | 6.8 | Ni62 30%, Ni66 15%, F15 12% |
| down | 338 | 0.12 | 1.00 | 3.2 | Ni63 45%, Ni65 34%, F35 3% |
| down | 339 | 0.15 | 1.00 | 3.3 | Ni65 44%, Ni63 33%, F53 3% |
| down | 340 | 0.19 | 1.00 | 1.6 | Ni65 78%, F52 4%, F49 4% |
| down | 341 | 0.22 | 0.97 | 1.6 | Ni63 78%, F31 4%, F34 4% |
| down | 342 | 0.27 | 0.06 | 1.4 | Ni61 85%, F13 3%, F16 3% |
| down | 343 | 1.91 | 0.00 | 1.8 | Ni61 73%, F13 7%, F14 7% |
| down | 344 | 2.36 | 0.00 | 1.7 | Ni61 77%, F5 8%, F17 8% |

VASP's potentials at the atoms were these, in eV.

```
       1 -81.9870       2 -82.1072       3 -81.9692       4 -81.5443       5 -82.6653
       6 -81.4292       7 -81.6480       8 -81.6788       9 -81.4922      10 -81.9455
      11 -81.7720      12 -82.1458      13 -82.8858      14 -82.8052      15 -81.5125
      16 -82.7817      17 -82.4759      18 -81.6779      19 -81.9958      20 -82.0542
      21 -81.9462      22 -81.4323      23 -81.6783      24 -81.5962      25 -81.5277
      26 -81.5579      27 -82.7893      28 -82.0993      29 -82.0527      30 -81.9233
      31 -81.6370      32 -81.4633      33 -81.4075      34 -81.6227      35 -81.4413
      36 -81.5585      37 -81.9370      38 -82.2921      39 -81.9781      40 -81.6070
      41 -81.6797      42 -81.5557      43 -81.7069      44 -81.7464      45 -81.5089
      46 -82.1692      47 -81.7909      48 -82.2213      49 -81.6159      50 -81.5301
      51 -81.5552      52 -81.6403      53 -81.5052      54 -81.6988      55 -41.4541
      56 -42.0867      57 -41.4337      58 -41.4486      59 -41.5476      60 -41.4689
      61 -99.1481      62 -95.3283      63 -95.3989      64 -95.3577      65 -95.3682
      66 -95.3267      67 -41.7663      68 -42.3289      69 -41.7581      70 -41.7970
      71 -41.7880      72 -41.7520      73 -53.4852      74 -53.5916      75 -53.4583
      76 -53.5733      77 -53.5055      78 -53.5299      79 -53.5138      80 -53.5236
      81 -53.5268      82 -53.4342      83 -53.5048      84 -53.5122      85 -53.5089
      86 -53.5009      87 -53.5807      88 -53.4508      89 -53.4917      90 -53.5258
```

The point-charge model gives +0.302 eV for the images. Beyond 5.94 Å the 39 far atoms' potentials differ from the model's by +0.019 V, with a scatter of 0.055 V. So E_corr = 0.302 − (+1)(0.019) = +0.282 eV.

E_defect − E_perfect = −1007.6431 − (−1008.4808) = 0.838 eV.

The error bar lacks the part for the sampling of k, which wasn't measured. The error bar is √(0.000² + 0.055² + 0.101²), which is rounded to 0.12 eV.

Against a free hole at the band's edge its energy is 0.838 + 0.282 + (+1)(−0.714) = +0.41 ± 0.12 eV. A negative value means that it traps itself.

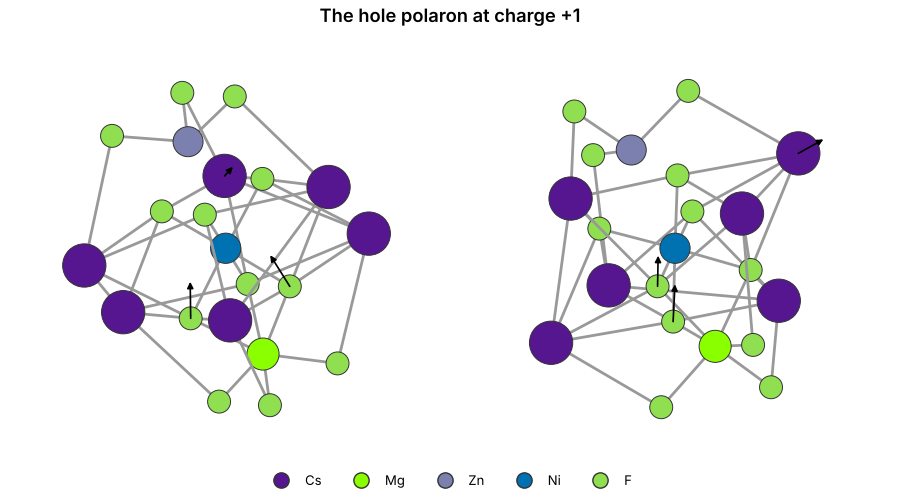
The relaxed atoms within 4.1 Å of the hole polaron at charge +1, in two views. An arrow starts at an atom's new place and shows the move that brought it there, 6 times enlarged, where that is over 0.1 Å.

#### An added electron

VASP printed this energy after each step of the relaxation, in eV, and then these last iterations.

```
   1 F= -.10036380E+04 E0= -.10036297E+04  d E =-.166400E-01  mag=    -0.4977
   1 F= -.10037619E+04 E0= -.10037549E+04  d E =-.100376E+04  mag=    -0.5977
   2 F= -.10037718E+04 E0= -.10037647E+04  d E =-.100377E+04  mag=    -0.5659
   3 F= -.10037571E+04 E0= -.10037509E+04  d E =-.100376E+04  mag=    -0.5957
   4 F= -.10038102E+04 E0= -.10038046E+04  d E =-.100381E+04  mag=    -0.6302
   5 F= -.10038346E+04 E0= -.10038304E+04  d E =-.100383E+04  mag=    -0.6874
   6 F= -.10036699E+04 E0= -.10036699E+04  d E =-.100367E+04  mag=    -0.9997
   7 F= -.10038461E+04 E0= -.10038447E+04  d E =-.100385E+04  mag=    -0.9078
   8 F= -.10038267E+04 E0= -.10038267E+04  d E =-.100383E+04  mag=    -1.0000
   9 F= -.10038796E+04 E0= -.10038794E+04  d E =-.100388E+04  mag=    -0.9865
  10 F= -.10039031E+04 E0= -.10039031E+04  d E =-.100390E+04  mag=    -1.0000
  11 F= -.10039162E+04 E0= -.10039162E+04  d E =-.100392E+04  mag=    -1.0000
  12 F= -.10039256E+04 E0= -.10039256E+04  d E =-.100393E+04  mag=    -1.0000
  13 F= -.10039311E+04 E0= -.10039311E+04  d E =-.100393E+04  mag=    -1.0000
  14 F= -.10039351E+04 E0= -.10039351E+04  d E =-.100394E+04  mag=    -1.0000
  15 F= -.10039360E+04 E0= -.10039360E+04  d E =-.100394E+04  mag=    -1.0000
   1 F= -.10039366E+04 E0= -.10039366E+04  d E =-.114220E-30  mag=    -1.0000

       N       E                     dE             d eps       ncg     rms          rms(c)
DAV:   1    -0.100393655872E+04   -0.10039E+04   -0.14767E-04   870   0.390E-02    0.214E-02
DAV:   2    -0.100393656066E+04   -0.19404E-05   -0.21978E-05   810   0.166E-02    0.174E-02
DAV:   3    -0.100393656327E+04   -0.26072E-05   -0.46908E-06   810   0.638E-03    0.164E-02
DAV:   4    -0.100393656661E+04   -0.33345E-05   -0.12052E-06   810   0.871E-03
   1 F= -.10039366E+04 E0= -.10039366E+04  d E =-.114220E-30  mag=    -1.0000

  free  energy   TOTEN  =     -1003.93656661 eV
  energy  without entropy=    -1003.93656661  energy(sigma->0) =    -1003.93656661
```

It started from the perfect crystal's positions, with the bonds round one or two ions bent to hold the extra charge, slightly shaken. In 17 steps F fell by 0.30 eV, E0 ended at −1003.9366 eV, and the largest force ended at 0.021 eV/Å. The cell's moment is −1.00 μB, against 0.00 without the defect. The relaxation and the second sampling of k took 77 min of wall time on 60 CPU cores.

Its atoms are F 1 to 54, Mg 55 to 60, Ni 61 to 66, Zn 67 to 72 and Cs 73 to 90. These are the relaxed atoms nearest to the carrier, which is placed at the centre of the change in the moments, and any others that moved far, with the moments that VASP found in their spheres.

| Atom | From the carrier (Å) | Offset x, y, z (Å) | Moved (Å) | Moment (μB) |
|---|---|---|---|---|
| Ni61 | 0.00 | 0.00 0.00 0.00 | 0.04 | 0.99 |
| F16 | 2.06 | −1.19 1.36 −1.00 | 0.11 | 0.01 |
| F13 | 2.07 | −1.19 −1.36 −1.00 | 0.11 | 0.01 |
| F27 | 2.07 | 1.21 −1.33 1.03 | 0.11 | 0.01 |
| F14 | 2.08 | 1.22 1.32 1.03 | 0.11 | 0.01 |
| F17 | 2.40 | 2.04 0.00 −1.27 | 0.43 | 0.00 |
| F5 | 2.47 | −2.01 0.00 1.43 | 0.45 | 0.00 |
| Zn68 | 2.66 | −2.62 0.00 −0.46 | 0.11 | 0.00 |
| Mg56 | 2.69 | 2.62 −0.01 0.60 | 0.09 | 0.00 |
| Cs87 | 3.51 | −0.15 0.00 −3.50 | 0.12 | 0.00 |
| Cs76 | 3.56 | 0.12 −0.01 3.56 | 0.14 | 0.00 |
| Cs74 | 3.57 | 1.39 2.96 −1.43 | 0.10 | 0.00 |
| Cs80 | 3.58 | 1.39 −2.97 −1.43 | 0.09 | 0.00 |
| Cs77 | 3.58 | −1.37 2.96 1.49 | 0.09 | 0.00 |

VASP's levels round the last filled one were these, in eV.

```
 spin component 1
 k-point     1 :       0.1880   -0.2300   -0.2080
  band No.  band energies     occupation
    337      -0.8087      1.00000
    338       1.8651      1.00000
    339       2.1293      1.00000
    340       2.5354      1.00000
    341       2.5590      1.00000
    342       3.0883      1.00000
    343       4.6826      0.00000
    344       4.6867      0.00000
    345       4.6926      0.00000
    346       4.7029      0.00000
    347       4.7110      0.00000
    348       4.7169      0.00000
 spin component 2
 k-point     1 :       0.1880   -0.2300   -0.2080
  band No.  band energies     occupation
    338      -0.8013      1.00000
    339      -0.7796      1.00000
    340       2.2641      1.00000
    341       3.2485      1.00000
    342       3.2916      1.00000
    343       4.1871      1.00000
    344       4.7356      0.00000
    345       4.7444      0.00000
    346       4.7521      0.00000
    347       4.7575      0.00000
    348       5.3051      0.00000
    349       5.8333      0.00000
```

The mean potential at the atoms differs from the perfect cell's so that −0.051 eV is added to each, and the perfect cell's highest filled level, −0.727 eV, is taken away. The shares are from VASP's projections on the atoms.

| Spin | Band | Level (eV) | Filling | Atoms spanned | Largest shares |
|---|---|---|---|---|---|
| up | 338 | 2.54 | 1.00 | 1.5 | Ni61 81%, F27 5%, F16 5% |
| up | 339 | 2.80 | 1.00 | 1.1 | Ni61 95% |
| up | 340 | 3.21 | 1.00 | 1.1 | Ni61 96% |
| up | 341 | 3.23 | 1.00 | 1.1 | Ni61 97% |
| up | 342 | 3.76 | 1.00 | 1.2 | Ni61 93%, F17 3%, F5 3% |
| up | 343 | 5.36 | 0.00 | 1.7 | Ni66 76%, Ni64 9%, Ni62 5% |
| up | 344 | 5.36 | 0.00 | 2.2 | Ni62 61%, Ni66 28% |
| up | 345 | 5.37 | 0.00 | 2.5 | Ni66 57%, Ni62 25%, Ni64 8% |
| up | 346 | 5.38 | 0.00 | 2.1 | Ni64 67%, Ni66 14%, Ni62 9% |
| up | 347 | 5.39 | 0.00 | 1.8 | Ni64 74%, Ni62 11%, Ni66 4% |
| up | 348 | 5.39 | 0.00 | 2 | Ni62 68%, Ni64 20% |
| down | 340 | 2.94 | 1.00 | 1.1 | Ni61 95% |
| down | 341 | 3.92 | 1.00 | 1.1 | Ni61 96% |
| down | 342 | 3.97 | 1.00 | 1.1 | Ni61 97% |
| down | 343 | 4.86 | 1.00 | 1.1 | Ni61 94%, F17 3%, F5 3% |
| down | 344 | 5.41 | 0.00 | 2.2 | Ni63 59%, Ni65 31% |

VASP's potentials at the atoms were these, in eV.

```
       1 -82.0980       2 -82.2069       3 -82.1012       4 -81.6736       5 -80.7252
       6 -81.6859       7 -81.8214       8 -81.8520       9 -81.6997      10 -82.0684
      11 -81.9311      12 -81.9163      13 -81.3053      14 -81.1314      15 -81.6853
      16 -81.3250      17 -80.4451      18 -81.8105      19 -82.0835      20 -82.1946
      21 -82.0836      22 -81.7300      23 -81.8253      24 -81.7555      25 -81.8176
      26 -81.8539      27 -81.1360      28 -81.9168      29 -81.6744      30 -82.0698
      31 -81.8278      32 -81.7142      33 -81.7392      34 -81.8271      35 -81.6632
      36 -81.8510      37 -82.0639      38 -81.8687      39 -82.0424      40 -81.7270
      41 -81.8183      42 -81.6899      43 -81.8503      44 -81.9253      45 -81.7533
      46 -81.7877      47 -81.9176      48 -81.7713      49 -81.8305      50 -81.7407
      51 -81.7026      52 -81.8407      53 -81.6663      54 -81.8455      55 -41.6435
      56 -41.0644      57 -41.6782      58 -41.5710      59 -41.6333      60 -41.5662
      61 -90.8975      62 -95.5284      63 -95.4925      64 -95.5276      65 -95.4900
      66 -95.5459      67 -41.9322      68 -41.4034      69 -41.8909      70 -41.8846
      71 -41.9743      72 -41.8854      73 -53.3738      74 -53.6270      75 -53.7526
      76 -53.6272      77 -53.5749      78 -53.4101      79 -53.5543      80 -53.6237
      81 -53.7801      82 -53.7271      83 -53.5793      84 -53.5535      85 -53.5430
      86 -53.7359      87 -53.6765      88 -53.7058      89 -53.6902      90 -53.5602
```

The point-charge model gives +0.302 eV for the images. Beyond 5.94 Å the 39 far atoms' potentials differ from the model's by −0.003 V, with a scatter of 0.022 V. So E_corr = 0.302 − (−1)(−0.003) = +0.299 eV.

E_defect − E_perfect = −1003.9366 − (−1008.4808) = 4.544 eV.

With the second sampling of k the same atoms gave this.

```
   1 F= -.10038641E+04 E0= -.10038641E+04  d E =-.940454E-13  mag=    -1.0000
```

There the difference is −1003.8641 − (−1008.4069) = 4.543 eV. The error bar is √(0.001² + 0.022² + 0.000²), which is rounded to 0.02 eV.

Against a free electron at the band's edge its energy is 4.544 + 0.299 + (−1)(4.767) = +0.08 ± 0.02 eV. A negative value means that it traps itself.

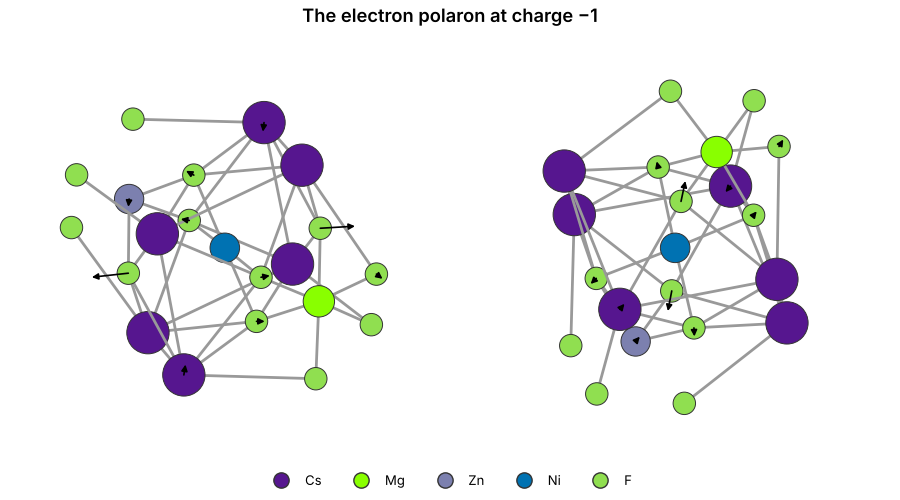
The relaxed atoms within 4.2 Å of the electron polaron at charge −1, in two views. An arrow starts at an atom's new place and shows the move that brought it there, 2 times enlarged, where that is over 0.1 Å.

### All the formation energies

| Defect | Charge | F-rich (eV) | F-poor (eV) | Error bar (eV) |
|---|---|---|---|---|
| Cs vacancy | −1 | 1.86 | 4.94 | 0.02 |
| Cs interstitial | +1 | 4.23 | 1.14 | 0.12 |
| Cs-on-Mg antisite | +1 | 2.72 | 5.39 | 0.41 |
| Cs-on-Mg antisite | 0 | 2.48 | 5.16 | 0.01 |
| Cs-on-Mg antisite | −1 | 3.41 | 6.09 | 0.11 |
| Cs-on-Zn antisite | 0 | 2.49 | 5.06 | 0.01 |
| Cs-on-Zn antisite | −1 | 3.44 | 6.02 | 0.10 |
| Cs-on-Ni antisite | 0 | 4.21 | 6.89 | 0.01 |
| Cs-on-Ni antisite | −1 | 4.81 | 7.49 | 0.07 |
| Mg vacancy | 0 | 1.38 | 7.14 | 0.07 |
| Mg vacancy | −1 | 1.51 | 7.27 | 0.08 |
| Mg vacancy | −2 | 3.19 | 8.95 | 0.14 |
| Mg interstitial | +2 | 3.81 | −1.95 | 0.07 |
| Mg interstitial | 0 | 12.62 | 6.86 | 0.01 |
| Mg-on-Cs antisite | +1 | 3.02 | 0.34 | 0.08 |
| Mg-on-Zn antisite | 0 | 0.04 | −0.07 | 0.01 |
| Mg-on-Ni antisite | 0 | 0.11 | 0.12 | 0.01 |
| Mg-on-Ni antisite | −1 | 5.57 | 5.58 | 0.32 |
| Zn vacancy | −1 | 1.55 | 7.21 | 0.06 |
| Zn vacancy | −2 | 3.28 | 8.94 | 0.12 |
| Zn interstitial | +2 | 3.24 | −2.42 | 0.08 |
| Zn interstitial | +1 | 6.22 | 0.56 | 0.05 |
| Zn interstitial | 0 | 9.96 | 4.31 | 0.01 |
| Zn-on-Cs antisite | +1 | 2.83 | 0.26 | 0.08 |
| Zn-on-Cs antisite | 0 | 5.54 | 2.96 | 0.02 |
| Zn-on-Mg antisite | 0 | −0.03 | 0.07 | 0.01 |
| Zn-on-Ni antisite | 0 | 0.05 | 0.16 | 0.01 |
| Zn-on-Ni antisite | −1 | 5.54 | 5.66 | 0.30 |
| Ni vacancy | +1 | 2.77 | 8.54 | 0.25 |
| Ni vacancy | 0 | 2.61 | 8.38 | 0.14 |
| Ni vacancy | −2 | 3.23 | 9.00 | 0.06 |
| Ni interstitial | +2 | 4.01 | −1.77 | 0.10 |
| Ni interstitial | +1 | 5.21 | −0.56 | 0.03 |
| Ni interstitial | 0 | 9.97 | 4.20 | 0.01 |
| Ni-on-Cs antisite | +1 | 3.66 | 0.97 | 0.09 |
| Ni-on-Cs antisite | 0 | 5.92 | 3.23 | 0.02 |
| Ni-on-Mg antisite | 0 | 0.05 | 0.04 | 0.01 |
| Ni-on-Mg antisite | −1 | 5.50 | 5.49 | 0.11 |
| Ni-on-Zn antisite | 0 | 0.09 | −0.03 | 0.01 |
| Ni-on-Zn antisite | −1 | 5.47 | 5.36 | 0.03 |
| F vacancy | +1 | 1.01 | −1.93 | 0.02 |
| F vacancy | 0 | 4.43 | 1.49 | 0.01 |
| F vacancy | −1 | 8.83 | 5.89 | 0.09 |
| F interstitial | 0 | 2.15 | 5.08 | 0.01 |
| F interstitial | −1 | 2.65 | 5.59 | 0.07 |

These are for a Fermi level at the valence band's top, and each grows by its charge times the Fermi level.

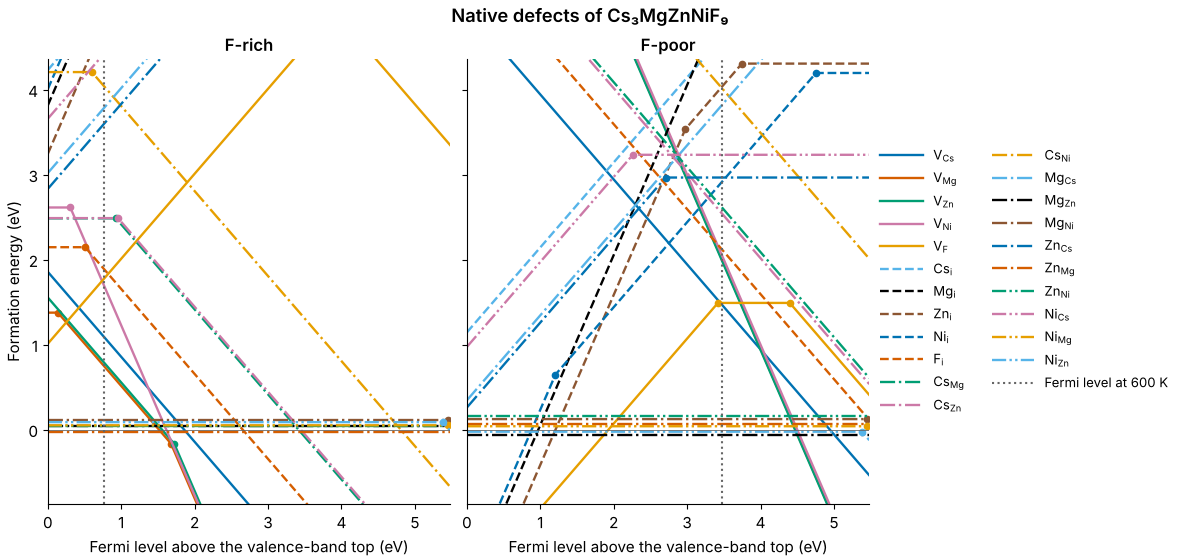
Each defect's formation energy against the Fermi level, in the lowest of the charge states that gave an energy, under F-rich and F-poor conditions. A line's slope is the charge, and a dot is a transition level. Vacancies (V) are solid, interstitials (i) dashed and antisites dash-dotted. The dotted line is the Fermi level at which the undoped crystal is neutral at 600 K. Lines above 4.4 eV or below −0.9 eV are cut off.

| Defect | Transition levels (eV above the valence band's top) |
|---|---|
| Cs vacancy | −1 throughout, of the charges tried |
| Cs interstitial | only +1 is known (no energy for charge 0) |
| Cs-on-Mg antisite | (0/−1) at 0.93 ± 0.11 (at 0 the hole is on a host Ni 3.4 Å away) |
| Cs-on-Zn antisite | (0/−1) at 0.96 ± 0.10 (at 0 the hole is on a host Ni 3.4 Å away) |
| Cs-on-Ni antisite | (0/−1) at 0.60 ± 0.07 |
| Mg vacancy | (0/−1) at 0.14 ± 0.11; (−1/−2) at 1.68 ± 0.16 (doubtful: partly filled orbitals at 0) (at 0 a hole is on a host Ni 5.8 Å away) (no energy for charge +1) |
| Mg interstitial | (+2/0) at 4.40 ± 0.04 (at 0 an electron is on a host Ni 3.8 Å away) (no energy for charge +1) |
| Mg-on-Cs antisite | only +1 is known (no energy for charge 0) |
| Mg-on-Zn antisite | 0 throughout, of the charges tried |
| Mg-on-Ni antisite | (0/−1) at 5.45 ± 0.32 (doubtful: partly filled orbitals at −1) (at −1 the electron is on a host Ni 6.1 Å away) |
| Zn vacancy | (−1/−2) at 1.72 ± 0.13 |
| Zn interstitial | (+2/+1) at 2.98 ± 0.09; (+1/0) at 3.75 ± 0.05 |
| Zn-on-Cs antisite | (+1/0) at 2.71 ± 0.09 |
| Zn-on-Mg antisite | 0 throughout, of the charges tried |
| Zn-on-Ni antisite | 0 throughout, of the charges tried (no energy for charge +1) |
| Ni vacancy | (0/−2) at 0.31 ± 0.08 (doubtful: partly filled orbitals at 0) (at 0 a hole is on a host Ni 6.0 Å away) |
| Ni interstitial | (+2/+1) at 1.21 ± 0.10; (+1/0) at 4.76 ± 0.03 (at 0 an electron is on a host Ni 3.8 Å away) |
| Ni-on-Cs antisite | (+1/0) at 2.26 ± 0.09 |
| Ni-on-Mg antisite | (0/−1) at 5.46 ± 0.10 (doubtful: partly filled orbitals at −1) |
| Ni-on-Zn antisite | (0/−1) at 5.38 ± 0.03 (no energy for charge +1) |
| F vacancy | (+1/0) at 3.42 ± 0.02; (0/−1) at 4.40 ± 0.09 |
| F interstitial | (0/−1) at 0.51 ± 0.07 |

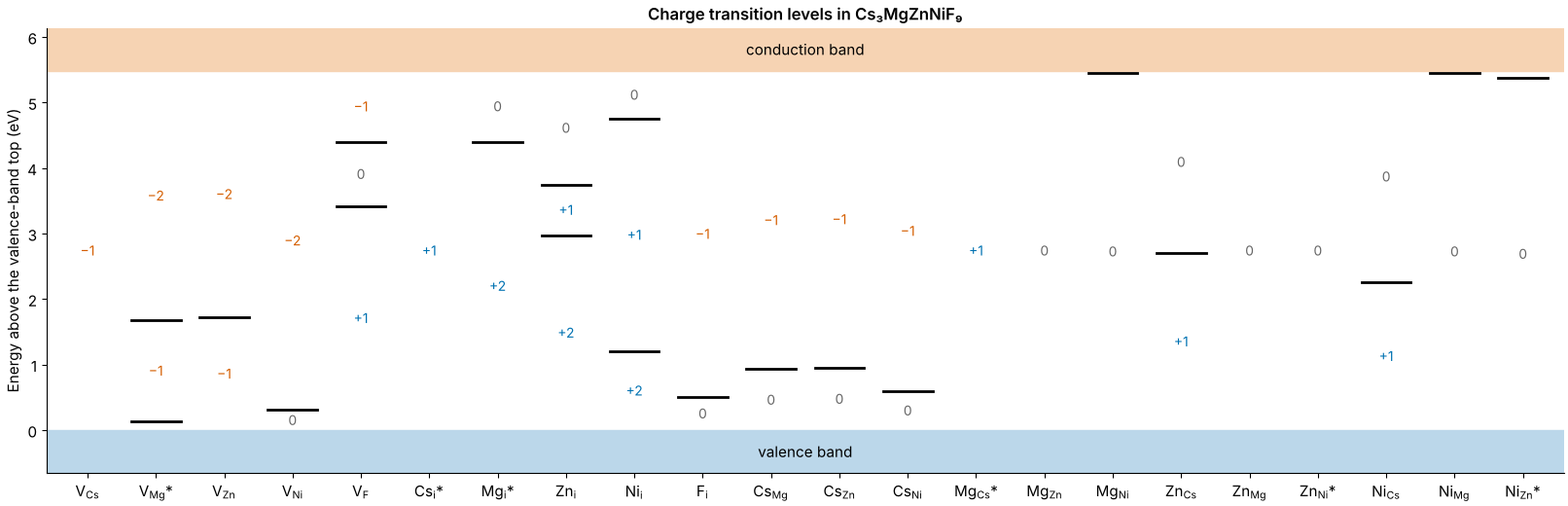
Each defect's transition levels in the gap, as black bars, with the charge that it takes for a Fermi level between them. Only some charges were tried, so a level can be missing, most of all for a dear defect. A defect without a bar keeps one of those charges across the gap, and a range too narrow for a label has none. A star marks one for which some charge gave no energy, so that its levels may be incomplete or misplaced.

### Disorder that keeps the composition

A set of defects that changes neither the composition nor the charge has an energy that depends on no chemical potential or band edge. Its members are far apart, and take the cheapest of their calculated charges that cancel, one for each kind. Where a charge gave no energy, that can force unlikely ones, and the sum is only an upper bound. In its error bar their changes with k add with their signs.

| Set | Defects | Their E_f against the pure elements (eV) | Sum (eV) | For each defect (eV) |
|---|---|---|---|---|
| Mg–Zn exchange | Mg-on-Zn antisite at 0, Zn-on-Mg antisite at 0 | (−3.69) + (3.69) | 0.00 ± 0.01 | 0.00 |
| Zn–Ni exchange | Zn-on-Ni antisite at 0, Ni-on-Zn antisite at 0 | (0.20) + (−0.07) | 0.13 ± 0.01 | 0.07 |
| Mg–Ni exchange | Mg-on-Ni antisite at 0, Ni-on-Mg antisite at 0 | (−3.46) + (3.62) | 0.16 ± 0.01 | 0.08 |
| Schottky set | 3 × Cs vacancy at −1, 9 × F vacancy at +1, Mg vacancy at −2, Ni vacancy at −2, Zn vacancy at −2 | 3 × (6.90) + 9 × (2.12) + (12.58) + (9.04) + (8.94), with 15 atoms returned to the crystal at −3.064 each | 24.34 ± 0.29 | 1.62 |
| F Frenkel pair | F vacancy at +1, F interstitial at −1 | (2.12) + (1.55) | 3.66 ± 0.08 | 1.83 |
| Cs Frenkel pair | Cs vacancy at −1, Cs interstitial at +1 | (6.90) + (−0.82) | 6.08 ± 0.13 | 3.04 |
| Cs–Zn exchange | Cs-on-Zn antisite at −1, Zn-on-Cs antisite at +1 | (4.06) + (2.22) | 6.27 ± 0.13 | 3.14 |
| Cs–Mg exchange | Cs-on-Mg antisite at −1, Mg-on-Cs antisite at +1 | (7.75) + (−1.32) | 6.43 ± 0.14 | 3.22 |
| Zn Frenkel pair | Zn vacancy at −2, Zn interstitial at +2 | (8.94) + (−2.42) | 6.52 ± 0.14 | 3.26 |
| Mg Frenkel pair | Mg vacancy at −2, Mg interstitial at +2 | (12.58) + (−5.57) | 7.00 ± 0.16 | 3.50 |
| Ni Frenkel pair | Ni vacancy at −2, Ni interstitial at +2 | (9.04) + (−1.81) | 7.23 ± 0.11 | 3.62 |
| Cs–Ni exchange | Cs-on-Ni antisite at −1, Ni-on-Cs antisite at +1 | (5.57) + (2.89) | 8.46 ± 0.11 | 4.23 |



### Limits



## Dopants and hydrogen in polymorph F1 of Cs₃MgZnNiF₉

### The set-up

A dopant is useful if it takes a site as an ion of another charge, and leaves its spare electron or hole in a band. For each of the crystal's ions, the ion of one charge more or less that is nearest to it in tabulated radius, from a list of common dopants, was tried where one was near enough. Hydrogen, which gets into most crystals, was put between the sites.

The supercell of 90 atoms, the settings of VASP's r²SCAN+rVV10+U, the formation energy and the crystal's chemical potentials are those of the native point defects. There the perfect cell's energy was −1008.4808 eV, and the band edges gave E_v = −0.714 eV and a gap of 5.48 eV.

### The dopants' chemical potentials

Each dopant is as rich as it can be without forming its pure element, or one of a few of its binaries with the crystal's elements. Its other compounds weren't calculated, and any that form first would raise its formation energy, so these values favour dissolving it. The transition levels don't depend on that. A substitute was tried ionised and neutral, and with one more carrier if the neutral one kept its first, since two carriers together can be cheaper than one.

VASP's last line for each pure dopant is this, with the cell that it's for.

```
Sc2     1 F= -.22176617E+02 E0= -.22167496E+02  d E =-.182422E-01
Li1     1 F= -.23164474E+01 E0= -.23148490E+01  d E =-.319677E-02
H2      1 F= -.68199768E+01 E0= -.68199768E+01  d E =-.303716E-40
```

So for each atom they have −11.0837 eV for Sc, −2.3148 eV for Li and −3.4100 eV for H.

For the binaries it printed these.

```
Sc1F3       1 F= -.36549225E+02 E0= -.36549225E+02  d E =-.135073E-59
Li1F1       1 F= -.11554531E+02 E0= -.11554531E+02  d E =-.857378E-76
Cs1H1       1 F= -.28556103E+02 E0= -.28556103E+02  d E =-.917701E-28
Mg2H4       1 F= -.23366124E+02 E0= -.23366124E+02  d E =-.256012E-26
Ni2H4       1 F= -.33974826E+02 E0= -.33971727E+02  d E =-.619815E-02
F2H2        1 F= -.19069991E+02 E0= -.19069991E+02  d E =-.144227E-22
```

A binary D_m X_n with a formation energy ΔH from the pure elements allows at most Δμ(D) = (ΔH − n Δμ(X))/m.

| Binary | ΔH (eV for its formula) | Most Δμ of the dopant, F-rich (eV) | Most Δμ of the dopant, F-poor (eV) |
|---|---|---|---|
| ScF₃ | −16.90 | −13.57 | −4.76 |
| LiF | −6.38 | −5.28 | −2.34 |
| CsH | −0.58 | 4.46 | 1.38 |
| MgH₂ | −0.84 | 4.28 | 1.39 |
| NiH₂ | −0.05 | 2.88 | 0.00 |
| HF | −3.27 | −2.16 | 0.78 |

The lowest limit counts, and the pure element's is 0.

| Dopant | Δμ, F-rich (eV) | Δμ, F-poor (eV) |
|---|---|---|
| Sc | −13.57, by ScF₃ | −4.76, by ScF₃ |
| Li | −5.28, by LiF | −2.34, by LiF |
| H | −2.16, by HF | 0.00, by NiH₂ |

### Choosing each dopant's site

Each was first relaxed on every distinct site, neutral, in the potential PET-MAD, which returned these energies in eV. A star marks a relaxation that hadn't ended. An element's distinct sites are numbered, and so are the voids between the atoms, the widest first.

| Dopant | Sites |
|---|---|
| Sc-on-Zn substitute | Zn1 −455.705 |
| Li-on-Zn substitute | Zn1 −448.960 |
| Sc-on-Mg substitute | Mg1 −451.963 |
| Li-on-Mg substitute | Mg1 −445.064 |
| Sc-on-Ni substitute | Ni1 −453.524 |
| Li-on-Ni substitute | Ni1 −446.790 |
| H interstitial | void 1 −450.514; void 2 −450.399; void 3 −450.518; void 4 −450.506; void 5 −450.402; void 6 −447.426*; void 7 −450.500*; void 8 −447.359* |

Together these 14 relaxations took 1 min of wall time on 60 CPU cores.

### The dopants, one by one

Each cell's orbitals, correction and error bar are found as for the native defects.

#### The Sc-on-Zn substitute, on site Zn1

##### Charge +1

VASP printed this energy after each step of the relaxation, in eV, and then these last iterations.

```
   1 F= -.10182182E+04 E0= -.10182182E+04  d E =-.341379E-15  mag=     0.0000
   1 F= -.10183369E+04 E0= -.10183369E+04  d E =-.101834E+04  mag=    -0.0005
   2 F= -.10185856E+04 E0= -.10185856E+04  d E =-.101859E+04  mag=    -0.0007
   3 F= -.10185925E+04 E0= -.10185925E+04  d E =-.101859E+04  mag=    -0.0010
   4 F= -.10185958E+04 E0= -.10185958E+04  d E =-.101860E+04  mag=     0.0001
   5 F= -.10185958E+04 E0= -.10185958E+04  d E =-.101860E+04  mag=     0.0001
   6 F= -.10185960E+04 E0= -.10185960E+04  d E =-.101860E+04  mag=     0.0003
   7 F= -.10185963E+04 E0= -.10185963E+04  d E =-.101860E+04  mag=    -0.0000
   1 F= -.10185963E+04 E0= -.10185963E+04  d E =-.118583E-36  mag=    -0.0000

       N       E                     dE             d eps       ncg     rms          rms(c)
...
DAV:   7    -0.101859888958E+04    0.30133E-02   -0.92513E-03  2104   0.368E-01    0.139E-01
DAV:   8    -0.101859840168E+04    0.48790E-03   -0.63389E-03  1976   0.257E-01    0.217E-01
DAV:   9    -0.101859679663E+04    0.16051E-02   -0.73619E-03  2256   0.401E-01    0.580E-02
DAV:  10    -0.101859663423E+04    0.16240E-03   -0.33415E-03  2032   0.235E-01    0.891E-02
DAV:  11    -0.101859631335E+04    0.32088E-03   -0.42531E-04   920   0.146E-01    0.700E-02
DAV:  12    -0.101859626157E+04    0.51781E-04   -0.11486E-03  1296   0.102E-01
   1 F= -.10185963E+04 E0= -.10185963E+04  d E =-.118583E-36  mag=    -0.0000

  free  energy   TOTEN  =     -1018.59626157 eV
  energy  without entropy=    -1018.59626157  energy(sigma->0) =    -1018.59626157
```

At this charge every ion could keep its nominal one. It started from the perfect crystal's positions, slightly shaken. In 9 steps F fell by 0.38 eV, E0 ended at −1018.5963 eV, and the largest force ended at 0.036 eV/Å. The cell's moment is 0.00 μB, against 0.00 without the defect. The relaxation and the second sampling of k took 35 min of wall time on 16 CPU cores.

Its atoms are F 1 to 54, Mg 55 to 60, Sc 61, Ni 62 to 67, Zn 68 to 72 and Cs 73 to 90. These are the relaxed atoms nearest to the defect, and any others that moved far, with the moments that VASP found in their spheres.

| Atom | From the defect (Å) | Offset x, y, z (Å) | Moved (Å) | Moment (μB) |
|---|---|---|---|---|
| Sc61 (the defect's) | 0.00 | 0.00 0.00 0.00 | 0.01 | 0.00 |
| F20 | 2.01 | 0.53 0.00 1.94 | 0.04 | 0.00 |
| F21 | 2.02 | 1.14 1.54 −0.63 | 0.01 | 0.00 |
| F19 | 2.02 | 1.14 −1.54 −0.63 | 0.01 | 0.00 |
| F8 | 2.04 | −1.02 0.00 −1.77 | 0.03 | −0.03 |
| F18 | 2.05 | −1.54 −1.29 0.42 | 0.05 | −0.03 |
| F7 | 2.05 | −1.54 1.29 0.42 | 0.04 | −0.03 |
| Ni63 | 2.80 | −2.73 0.00 −0.63 | 0.07 | −1.80 |
| Cs79 | 3.72 | 1.83 0.00 −3.24 | 0.11 | 0.00 |
| Cs81 | 3.76 | 3.65 0.00 0.92 | 0.13 | 0.00 |
| Cs84 | 3.76 | 0.57 −3.12 2.03 | 0.10 | 0.00 |
| Cs78 | 3.77 | 0.57 3.12 2.02 | 0.10 | 0.00 |
| Cs88 | 3.99 | −1.30 3.12 −2.11 | 0.08 | 0.00 |
| Cs76 | 3.99 | −1.31 −3.12 −2.12 | 0.08 | 0.00 |

VASP's levels round the last filled one were these, in eV.

```
 spin component 1
 k-point     1 :       0.1880   -0.2300   -0.2080
  band No.  band energies     occupation
    336      -0.6727      1.00000
    337      -0.6586      1.00000
    338      -0.6542      1.00000
    339      -0.6405      1.00000
    340      -0.6304      1.00000
    341      -0.6271      1.00000
    342       4.2756      0.00000
    343       4.2843      0.00000
    344       4.5693      0.00000
    345       4.6360      0.00000
    346       4.6486      0.00000
    347       4.8918      0.00000
 spin component 2
 k-point     1 :       0.1880   -0.2300   -0.2080
  band No.  band energies     occupation
    336      -0.6525      1.00000
    337      -0.6484      1.00000
    338      -0.6081      1.00000
    339      -0.5956      1.00000
    340      -0.5831      1.00000
    341      -0.5762      1.00000
    342       4.5610      0.00000
    343       4.6049      0.00000
    344       4.6181      0.00000
    345       4.8962      0.00000
    346       4.8996      0.00000
    347       4.9432      0.00000
```

The mean potential at the atoms differs from the perfect cell's so that −0.037 eV is added to each, and the perfect cell's highest filled level, −0.727 eV, is taken away. The shares are from VASP's projections on the atoms.

| Spin | Band | Level (eV) | Filling | Atoms spanned | Largest shares |
|---|---|---|---|---|---|
| up | 341 | 0.06 | 1.00 | 3.1 | Ni67 49%, Ni65 27%, F44 3% |
| up | 342 | 4.97 | 0.00 | 1.4 | Ni63 83%, Sc61 8%, F15 3% |
| up | 343 | 4.97 | 0.00 | 1.4 | Ni63 84%, Sc61 7%, F42 3% |
| up | 344 | 5.26 | 0.00 | 1.2 | Sc61 91% |
| up | 345 | 5.33 | 0.00 | 1.5 | Sc61 82%, Ni63 8% |
| up | 346 | 5.34 | 0.00 | 1.4 | Sc61 83%, Ni63 7% |
| down | 340 | 0.11 | 1.00 | 2.1 | Ni64 67%, Ni62 10%, F31 4% |
| down | 341 | 0.11 | 1.00 | 3.5 | Ni64 45%, Ni62 27%, Ni66 5% |
| down | 342 | 5.25 | 0.00 | 1.2 | Sc61 91% |
| down | 343 | 5.29 | 0.00 | 1.2 | Sc61 92% |
| down | 344 | 5.31 | 0.00 | 1.2 | Sc61 91% |

VASP's potentials at the atoms were these, in eV.

```
       1 -81.8837       2 -81.9812       3 -81.8467       4 -81.7166       5 -81.6077
       6 -81.5561       7 -82.6662       8 -82.7001       9 -81.4629      10 -81.8484
      11 -81.7368      12 -81.8747      13 -81.5757      14 -81.4694      15 -81.6979
      16 -81.6046      17 -81.4409      18 -82.6697      19 -82.9418      20 -82.9723
      21 -82.9481      22 -81.5158      23 -81.6430      24 -81.5146      25 -81.5821
      26 -81.6266      27 -81.4977      28 -81.9551      29 -81.7497      30 -81.9161
      31 -81.6004      32 -81.4507      33 -81.4983      34 -81.5892      35 -81.4247
      36 -81.6139      37 -81.8594      38 -81.9565      39 -81.8805      40 -81.5488
      41 -81.7020      42 -81.7174      43 -81.6087      44 -81.6259      45 -81.4374
      46 -81.8278      47 -81.7065      48 -81.7996      49 -81.6446      50 -81.4777
      51 -81.5004      52 -81.6631      53 -81.4765      54 -81.5823      55 -41.5028
      56 -41.3947      57 -41.5067      58 -41.3625      59 -41.5077      60 -41.3585
      61 -54.3852      62 -95.2797      63 -95.9072      64 -95.2703      65 -95.3288
      66 -95.3257      67 -95.3194      68 -41.6440      69 -41.6604      70 -41.6785
      71 -41.6508      72 -41.8016      73 -53.3136      74 -53.4525      75 -53.5063
      76 -53.5352      77 -53.4615      78 -53.5477      79 -53.5338      80 -53.5874
      81 -53.6172      82 -53.3778      83 -53.3781      84 -53.5392      85 -53.3483
      86 -53.4303      87 -53.5102      88 -53.5289      89 -53.4032      90 -53.3219
```

The point-charge model gives +0.302 eV for the images. Beyond 5.94 Å the 44 far atoms' potentials differ from the model's by −0.047 V, with a scatter of 0.023 V. So E_corr = 0.302 − (+1)(−0.047) = +0.349 eV.

E_defect − E_perfect = −1018.5963 − (−1008.4808) = −10.115 eV.

With the second sampling of k the same atoms gave this.

```
   1 F= -.10185261E+04 E0= -.10185261E+04  d E =-.293407E-33  mag=    -0.0000
```

There the difference is −1018.5261 − (−1008.4069) = −10.119 eV. The error bar is √(0.004² + 0.023² + 0.001²), which is rounded to 0.03 eV.

Against the pure elements, with E_F = 0, E_f = −10.115 + (0.349) + (−8.562) − (−11.084) + (+1)(−0.714) = −7.96 ± 0.03 eV. It becomes −7.96 + (−5.66) − (−13.57) = −0.05 eV when F-rich and −7.96 + (0.00) − (−4.76) = −3.20 eV when F-poor.

##### Charge 0

VASP printed this energy after each step of the relaxation, in eV, and then these last iterations.

```
   1 F= -.10135204E+04 E0= -.10135163E+04  d E =-.814362E-02  mag=     0.7491
   1 F= -.10140124E+04 E0= -.10140081E+04  d E =-.101401E+04  mag=     0.7341
   2 F= -.10129938E+04 E0= -.10129923E+04  d E =-.101299E+04  mag=     0.9012
   3 F= -.10140894E+04 E0= -.10140872E+04  d E =-.101409E+04  mag=     0.8279
   4 F= -.10138322E+04 E0= -.10138322E+04  d E =-.101383E+04  mag=     1.0000
   5 F= -.10143292E+04 E0= -.10143292E+04  d E =-.101433E+04  mag=     1.0000
   6 F= -.10144148E+04 E0= -.10144148E+04  d E =-.101441E+04  mag=     1.0000
   7 F= -.10145104E+04 E0= -.10145104E+04  d E =-.101451E+04  mag=     1.0000
   8 F= -.10145265E+04 E0= -.10145265E+04  d E =-.101453E+04  mag=     1.0000
   9 F= -.10145420E+04 E0= -.10145420E+04  d E =-.101454E+04  mag=     1.0000
  10 F= -.10145495E+04 E0= -.10145495E+04  d E =-.101455E+04  mag=     1.0000
  11 F= -.10145526E+04 E0= -.10145526E+04  d E =-.101455E+04  mag=     1.0000
  12 F= -.10145593E+04 E0= -.10145593E+04  d E =-.101456E+04  mag=     1.0000
  13 F= -.10145578E+04 E0= -.10145578E+04  d E =-.101456E+04  mag=     1.0000
  14 F= -.10145693E+04 E0= -.10145693E+04  d E =-.101457E+04  mag=     1.0000
  15 F= -.10145655E+04 E0= -.10145655E+04  d E =-.101457E+04  mag=     1.0000
  16 F= -.10145769E+04 E0= -.10145769E+04  d E =-.101458E+04  mag=     1.0000
   1 F= -.10145804E+04 E0= -.10145804E+04  d E =-.270036E-47  mag=     1.0000

       N       E                     dE             d eps       ncg     rms          rms(c)
DAV:   1    -0.101458041300E+04   -0.10146E+04   -0.23311E-04   776   0.383E-02    0.185E-02
DAV:   2    -0.101458041586E+04   -0.28585E-05   -0.35328E-05   724   0.218E-02    0.149E-02
DAV:   3    -0.101458041705E+04   -0.11930E-05   -0.12096E-05   724   0.121E-02
   1 F= -.10145804E+04 E0= -.10145804E+04  d E =-.270036E-47  mag=     1.0000

  free  energy   TOTEN  =     -1014.58041705 eV
  energy  without entropy=    -1014.58041705  energy(sigma->0) =    -1014.58041705
```

It has 1 electron more than the nominal charges would give. It started from PET-MAD's structure, with the bonds round one or two ions bent to hold the extra charge, slightly shaken. In 18 steps F fell by 1.06 eV, E0 ended at −1014.5804 eV, and the largest force ended at 0.199 eV/Å. The cell's moment is 1.00 μB, against 0.00 without the defect. The relaxation and the second sampling of k took 348 min of wall time on 16 CPU cores.

Its atoms are F 1 to 54, Mg 55 to 60, Sc 61, Ni 62 to 67, Zn 68 to 72 and Cs 73 to 90. These are the relaxed atoms nearest to the defect, and any others that moved far, with the moments that VASP found in their spheres.

| Atom | From the defect (Å) | Offset x, y, z (Å) | Moved (Å) | Moment (μB) |
|---|---|---|---|---|
| Sc61 (the defect's) | 0.00 | 0.00 0.00 0.00 | 0.13 | 0.05 |
| F7 | 1.99 | −1.17 1.47 0.64 | 0.45 | 0.01 |
| F8 | 2.02 | −0.79 −0.07 −1.85 | 0.16 | −0.01 |
| F18 | 2.04 | −1.39 −1.42 0.45 | 0.09 | −0.01 |
| F21 | 2.06 | 1.30 1.47 −0.65 | 0.06 | 0.00 |
| F20 | 2.08 | 0.68 −0.11 1.96 | 0.06 | 0.00 |
| F19 | 2.12 | 1.24 −1.60 −0.61 | 0.05 | 0.00 |
| Ni63 | 2.64 | −2.54 −0.19 −0.71 | 0.13 | −1.03 |
| Cs79 | 3.75 | 1.93 −0.09 −3.22 | 0.09 | 0.00 |
| Cs78 | 3.76 | 0.76 3.06 2.05 | 0.19 | 0.00 |
| Cs81 | 3.81 | 3.70 −0.09 0.89 | 0.08 | 0.00 |
| Cs84 | 3.82 | 0.67 −3.19 1.99 | 0.08 | 0.00 |
| Cs88 | 3.84 | −1.22 2.98 −2.09 | 0.04 | 0.00 |
| Cs80 | 3.89 | −2.43 −0.07 3.04 | 0.05 | 0.00 |
| F4 | 4.56 | −3.89 −1.56 −1.80 | 0.31 | 0.00 |

VASP's levels round the last filled one were these, in eV.

```
 spin component 1
 k-point     1 :       0.1880   -0.2300   -0.2080
  band No.  band energies     occupation
    337      -0.6971      1.00000
    338      -0.6828      1.00000
    339       1.4410      1.00000
    340       2.3550      1.00000
    341       2.5457      1.00000
    342       3.4834      1.00000
    343       4.8270      0.00000
    344       4.8316      0.00000
    345       4.8424      0.00000
    346       4.8548      0.00000
    347       5.1005      0.00000
    348       5.2293      0.00000
 spin component 2
 k-point     1 :       0.1880   -0.2300   -0.2080
  band No.  band energies     occupation
    336      -0.6750      1.00000
    337       1.0632      1.00000
    338       1.2471      1.00000
    339       1.6290      1.00000
    340       1.7321      1.00000
    341       2.2900      1.00000
    342       4.8235      0.00000
    343       4.8343      0.00000
    344       4.8404      0.00000
    345       4.8500      0.00000
    346       4.8534      0.00000
    347       4.8819      0.00000
```

The mean potential at the atoms differs from the perfect cell's so that −0.082 eV is added to each, and the perfect cell's highest filled level, −0.727 eV, is taken away. The shares are from VASP's projections on the atoms.

| Spin | Band | Level (eV) | Filling | Atoms spanned | Largest shares |
|---|---|---|---|---|---|
| up | 339 | 2.09 | 1.00 | 1.1 | Ni63 94% |
| up | 340 | 3.00 | 1.00 | 1.1 | Ni63 94% |
| up | 341 | 3.19 | 1.00 | 1.1 | Ni63 95% |
| up | 342 | 4.13 | 1.00 | 1.3 | Ni63 89%, Sc61 4%, F4 4% |
| up | 343 | 5.47 | 0.00 | 1.5 | Ni65 81%, Ni67 9%, F25 3% |
| down | 337 | 1.71 | 1.00 | 1.6 | Ni63 78%, F42 7%, F15 6% |
| down | 338 | 1.89 | 1.00 | 1.1 | Ni63 93% |
| down | 339 | 2.27 | 1.00 | 1.1 | Ni63 94% |
| down | 340 | 2.38 | 1.00 | 1.1 | Ni63 96% |
| down | 341 | 2.93 | 1.00 | 1.2 | Ni63 90%, F4 5% |
| down | 342 | 5.47 | 0.00 | 1.4 | Ni66 85%, Ni62 5%, F53 3% |

E_defect − E_perfect = −1014.5804 − (−1008.4808) = −6.100 eV.

With the second sampling of k the same atoms gave this.

```
   1 F= -.10145102E+04 E0= -.10145102E+04  d E =-.611229E-21  mag=     1.0000
```

There the difference is −1014.5102 − (−1008.4069) = −6.103 eV. The error bar is √(0.004² + 0.011²), which is rounded to 0.01 eV.

Against the pure elements, with E_F = 0, E_f = −6.100 + (−8.562) − (−11.084) = −3.58 ± 0.01 eV. It becomes −3.58 + (−5.66) − (−13.57) = 4.34 eV when F-rich and −3.58 + (0.00) − (−4.76) = 1.18 eV when F-poor.

##### Charge −1

VASP printed this energy after each step of the relaxation, in eV, and then these last iterations.

```
   1 F= -.10096104E+04 E0= -.10096010E+04  d E =-.187186E-01  mag=     0.7426
   1 F= -.10097765E+04 E0= -.10097670E+04  d E =-.100978E+04  mag=     0.7596
   2 F= -.10094774E+04 E0= -.10094678E+04  d E =-.100948E+04  mag=     0.7260
   3 F= -.10097721E+04 E0= -.10097625E+04  d E =-.100977E+04  mag=     0.7882
   4 F= -.10094783E+04 E0= -.10094689E+04  d E =-.100948E+04  mag=     0.7874
   5 F= -.10097573E+04 E0= -.10097478E+04  d E =-.100976E+04  mag=     0.8263
   6 F= -.10094223E+04 E0= -.10094130E+04  d E =-.100942E+04  mag=     0.9900
   7 F= -.10095133E+04 E0= -.10095047E+04  d E =-.100951E+04  mag=     0.8704
   8 F= -.10090486E+04 E0= -.10090411E+04  d E =-.100905E+04  mag=     0.4745
   9 F= -.10097213E+04 E0= -.10097118E+04  d E =-.100972E+04  mag=     0.7945
  10 F= -.10097467E+04 E0= -.10097376E+04  d E =-.100975E+04  mag=     0.8845
  11 F= -.10094178E+04 E0= -.10094093E+04  d E =-.100942E+04  mag=     0.8566
  12 F= -.10081041E+04 E0= -.10080969E+04  d E =-.100810E+04  mag=     0.8441
   1 F= -.10095948E+04 E0= -.10095866E+04  d E =-.163692E-01  mag=     0.8639
   1 F= -.10095265E+04 E0= -.10095189E+04  d E =-.150536E-01  mag=     0.8488
   1 F= -.10092937E+04 E0= -.10092847E+04  d E =-.100929E+04  mag=     1.1401
   2 F= -.10094701E+04 E0= -.10094634E+04  d E =-.100947E+04  mag=     1.0440
   3 F= -.10089977E+04 E0= -.10089894E+04  d E =-.100900E+04  mag=     1.0963
   4 F= -.10094413E+04 E0= -.10094334E+04  d E =-.100944E+04  mag=     0.8463
   5 F= -.10095968E+04 E0= -.10095887E+04  d E =-.100960E+04  mag=     0.9451
   6 F= -.10093670E+04 E0= -.10093599E+04  d E =-.100937E+04  mag=     1.1590
   7 F= -.10086351E+04 E0= -.10086275E+04  d E =-.100864E+04  mag=     0.9197
   8 F= -.10092861E+04 E0= -.10092780E+04  d E =-.100929E+04  mag=     0.9487
   9 F= -.10095504E+04 E0= -.10095434E+04  d E =-.100955E+04  mag=     0.9739
  10 F= -.10096271E+04 E0= -.10096208E+04  d E =-.100963E+04  mag=     1.1422
  11 F= -.10095337E+04 E0= -.10095273E+04  d E =-.100953E+04  mag=     1.0964
  12 F= -.10085543E+04 E0= -.10085489E+04  d E =-.100855E+04  mag=     1.2116
  13 F= -.10095610E+04 E0= -.10095554E+04  d E =-.100956E+04  mag=     1.2069
  14 F= -.10096012E+04 E0= -.10095957E+04  d E =-.100960E+04  mag=     1.2715
  15 F= -.10085708E+04 E0= -.10085666E+04  d E =-.100857E+04  mag=     1.5471
  16 F= -.10094920E+04 E0= -.10094873E+04  d E =-.100949E+04  mag=     1.4368
  17 F= -.10085666E+04 E0= -.10085631E+04  d E =-.100857E+04  mag=     1.6737
   1 F= -.10095404E+04 E0= -.10095357E+04  d E =-.940817E-02  mag=     1.4487
   1 F= -.10096528E+04 E0= -.10096466E+04  d E =-.123947E-01  mag=     1.0036

       N       E                     dE             d eps       ncg     rms          rms(c)
DAV:   1    -0.100967005694E+04   -0.10097E+04   -0.12084E-01  1392   0.355E-01    0.694E+00
DAV:   2    -0.100964994208E+04    0.20115E-01   -0.23472E-02  1080   0.348E-01    0.247E+00
DAV:   3    -0.100965236842E+04   -0.24263E-02   -0.96575E-03  1072   0.238E-01    0.104E+00
DAV:   4    -0.100965284186E+04   -0.47344E-03   -0.10074E-03   816   0.108E-01
   1 F= -.10096528E+04 E0= -.10096466E+04  d E =-.123947E-01  mag=     1.0036

  free  energy   TOTEN  =     -1009.65284186 eV
  energy  without entropy=    -1009.64044715  energy(sigma->0) =    -1009.64664451
```

It has 2 electrons more than the nominal charges would give. It started from the neutral state's atoms. In 34 steps F fell by 0.04 eV, E0 ended at −1009.6466 eV, and the largest force ended at 0.454 eV/Å. The relaxation hadn't ended, with about 0.07 eV still to gain, so the energy is an upper bound. The cell's moment is 1.16 μB, against 0.00 without the defect. The last 20 of those steps, a run of their own, and the second sampling of k took 226 min of wall time on 16 CPU cores.

Its atoms are F 1 to 54, Mg 55 to 60, Sc 61, Ni 62 to 67, Zn 68 to 72 and Cs 73 to 90. These are the relaxed atoms nearest to the defect, and any others that moved far, with the moments that VASP found in their spheres.

| Atom | From the defect (Å) | Offset x, y, z (Å) | Moved (Å) | Moment (μB) |
|---|---|---|---|---|
| Sc61 (the defect's) | 0.00 | 0.00 0.00 0.00 | 0.20 | 0.08 |
| F7 | 2.00 | −1.14 1.50 0.65 | 0.50 | 0.01 |
| F8 | 2.04 | −0.81 −0.11 −1.87 | 0.10 | −0.01 |
| F18 | 2.07 | −1.36 −1.49 0.46 | 0.18 | −0.01 |
| F20 | 2.08 | 0.66 −0.14 1.97 | 0.14 | 0.00 |
| F21 | 2.11 | 1.35 1.46 −0.70 | 0.07 | 0.00 |
| F19 | 2.13 | 1.20 −1.63 −0.66 | 0.13 | 0.00 |
| Ni63 | 2.59 | −2.48 −0.25 −0.70 | 0.18 | −1.05 |
| Cs78 | 3.76 | 0.82 3.11 1.95 | 0.22 | 0.00 |
| Cs84 | 3.80 | 0.74 −3.21 1.90 | 0.11 | 0.00 |
| Cs79 | 3.80 | 1.91 −0.09 −3.29 | 0.01 | 0.00 |
| Cs80 | 3.82 | −2.40 −0.10 2.96 | 0.09 | 0.00 |
| Cs81 | 3.90 | 3.82 −0.10 0.81 | 0.14 | 0.00 |
| Cs88 | 3.91 | −1.16 3.04 −2.16 | 0.08 | 0.00 |
| Ni66 | 5.94 | 3.90 −0.07 4.48 | 0.06 | 1.52 |

VASP's levels round the last filled one were these, in eV.

```
 spin component 1
 k-point     1 :       0.1880   -0.2300   -0.2080
  band No.  band energies     occupation
    338       1.1759      1.00000
    339       1.3919      1.00000
    340       2.0075      1.00000
    341       2.0531      1.00000
    342       3.1460      1.00000
    343       4.7020      0.57765
    344       4.7494      0.00080
    345       4.8827      0.00000
    346       4.9319      0.00000
    347       5.0857      0.00000
    348       5.1180      0.00000
    349       5.4726      0.00000
 spin component 2
 k-point     1 :       0.1880   -0.2300   -0.2080
  band No.  band energies     occupation
    336       0.9399      1.00000
    337       1.0625      1.00000
    338       1.1919      1.00000
    339       1.2768      1.00000
    340       1.3068      1.00000
    341       1.8152      1.00000
    342       4.7095      0.37071
    343       4.7279      0.05085
    344       4.7677      0.00000
    345       4.8202      0.00000
    346       4.9542      0.00000
    347       5.0430      0.00000
```

The mean potential at the atoms differs from the perfect cell's so that −0.144 eV is added to each, and the perfect cell's highest filled level, −0.727 eV, is taken away. The shares are from VASP's projections on the atoms.

| Spin | Band | Level (eV) | Filling | Atoms spanned | Largest shares |
|---|---|---|---|---|---|
| up | 338 | 1.76 | 1.00 | 1.1 | Ni67 93% |
| up | 339 | 1.97 | 1.00 | 1.1 | Ni67 94% |
| up | 340 | 2.59 | 1.00 | 1.2 | Ni63 93%, Sc61 3% |
| up | 341 | 2.64 | 1.00 | 1.1 | Ni63 95% |
| up | 342 | 3.73 | 1.00 | 1.4 | Ni63 85%, Sc61 6%, F4 4% |
| up | 343 | 5.28 | 0.58 | 1.2 | Ni67 91%, F24 3%, F54 3% |
| up | 344 | 5.33 | 0.00 | 1.2 | Ni65 90% |
| down | 336 | 1.52 | 1.00 | 1.7 | Ni67 75%, F24 8%, F54 8% |
| down | 337 | 1.64 | 1.00 | 1.2 | Ni66 93% |
| down | 338 | 1.77 | 1.00 | 1.1 | Ni63 93% |
| down | 339 | 1.86 | 1.00 | 1.1 | Ni66 94% |
| down | 340 | 1.89 | 1.00 | 1.1 | Ni63 94% |
| down | 341 | 2.40 | 1.00 | 1.3 | Ni63 88%, F4 6%, F7 3% |
| down | 342 | 5.29 | 0.37 | 1.2 | Ni66 91%, F53 3%, F41 3% |
| down | 343 | 5.31 | 0.05 | 1.3 | Ni64 89%, F35 3%, F23 3% |
| down | 344 | 5.35 | 0.00 | 1.2 | Ni62 90%, F13 3%, F14 3% |
| down | 345 | 5.40 | 0.00 | 1.2 | Ni62 90%, F17 3%, F5 3% |

Some of these orbitals are only partly filled, so a further distortion or another spin state could lower the energy.

VASP's potentials at the atoms were these, in eV.

```
       1 -81.9378       2 -82.1018       3 -81.8741       4 -80.8452       5 -81.7830
       6 -81.6686       7 -81.6900       8 -82.4445       9 -81.1818      10 -81.9540
      11 -81.8206      12 -82.0034      13 -81.7411      14 -81.5879      15 -81.3272
      16 -81.7404      17 -81.5467      18 -82.3791      19 -82.2448      20 -82.4340
      21 -82.5049      22 -81.6450      23 -81.7715      24 -81.1766      25 -81.6671
      26 -81.7900      27 -81.6478      28 -81.8752      29 -81.8117      30 -81.8709
      31 -81.8585      32 -81.6371      33 -81.6318      34 -81.8039      35 -81.5710
      36 -81.7795      37 -81.9891      38 -82.1579      39 -82.0537      40 -81.3733
      41 -81.3473      42 -81.2425      43 -81.4867      44 -81.5208      45 -81.6485
      46 -81.9461      47 -81.7383      48 -81.9956      49 -81.3785      50 -81.3513
      51 -81.2756      52 -81.3715      53 -81.0680      54 -81.2343      55 -41.3083
      56 -41.5662      57 -41.6648      58 -41.5159      59 -41.3940      60 -41.3158
      61 -53.6922      62 -95.4362      63 -92.2561      64 -95.1673      65 -95.2821
      66 -93.1823      67 -93.0674      68 -41.8612      69 -41.8622      70 -41.8870
      71 -41.6421      72 -41.6218      73 -53.3217      74 -53.5974      75 -53.6794
      76 -53.6402      77 -53.5029      78 -53.4345      79 -53.5250      80 -53.6555
      81 -53.6893      82 -53.5944      83 -53.6199      84 -53.4812      85 -53.4293
      86 -53.7678      87 -53.6080      88 -53.6341      89 -53.6297      90 -53.3989
```

Ni67, 5.9 Å away, lies 2.3 V from the far atoms' median, and its moment has gone from −1.80 to −1.34 μB, so it holds a carrier. So the alignment leaves out F40, F43 and F44. Ni66, 5.9 Å away, lies 2.2 V from the far atoms' median. So the alignment leaves out F41, F50 and F53.

The point-charge model gives +0.302 eV for the images. Beyond 5.94 Å the 39 remaining far atoms' potentials differ from the model's by −0.127 V, with a scatter of 0.095 V. So E_corr = 0.302 − (−1)(−0.127) = +0.175 eV.

E_defect − E_perfect = −1009.6466 − (−1008.4808) = −1.166 eV.

With the second sampling of k the same atoms gave this.

```
   1 F= -.10095844E+04 E0= -.10095775E+04  d E =-.137053E-01  mag=     1.0000
```

There the difference is −1009.5775 − (−1008.4069) = −1.171 eV. The error bar is √(0.005² + 0.095² + 0.071²), which is rounded to 0.12 eV.

Against the pure elements, with E_F = 0, E_f = −1.166 + (0.175) + (−8.562) − (−11.084) + (−1)(−0.714) = 2.24 ± 0.12 eV. It becomes 2.24 + (−5.66) − (−13.57) = 10.16 eV when F-rich and 2.24 + (0.00) − (−4.76) = 7.00 eV when F-poor.

##### Its transition levels

Its lowest states cross where E_F = (−3.58 − (−7.96))/1 = 4.38 eV, from +1 to 0.

#### The Li-on-Zn substitute, on site Zn1

##### Charge +1

VASP printed this energy after each step of the relaxation, in eV, and then these last iterations.

```
   1 F= -.10005836E+04 E0= -.10005759E+04  d E =-.154036E-01  mag=    -0.8010
   1 F= -.10007329E+04 E0= -.10007247E+04  d E =-.100073E+04  mag=    -0.8125
   2 F= -.99583880E+03 E0= -.99582594E+03  d E =-.995839E+03  mag=    -0.5038
   3 F= -.98989672E+03 E0= -.98988401E+03  d E =-.989897E+03  mag=    -0.3127
   4 F= -.99850248E+03 E0= -.99848840E+03  d E =-.998502E+03  mag=    -0.1582
   5 F= -.99912002E+03 E0= -.99910556E+03  d E =-.999120E+03  mag=    -0.1403
   6 F= -.99920791E+03 E0= -.99919381E+03  d E =-.999208E+03  mag=    -0.1547
   7 F= -.99946358E+03 E0= -.99944958E+03  d E =-.999464E+03  mag=    -0.0897
   8 F= -.99461261E+03 E0= -.99460344E+03  d E =-.994613E+03  mag=     0.8268
   9 F= -.99223292E+03 E0= -.99222157E+03  d E =-.992233E+03  mag=     0.2165
  10 F= -.99621044E+03 E0= -.99619809E+03  d E =-.996210E+03  mag=    -0.0308
  11 F= -.99741500E+03 E0= -.99740232E+03  d E =-.997415E+03  mag=     0.0883
  12 F= -.99799614E+03 E0= -.99798523E+03  d E =-.997996E+03  mag=    -0.0119
   1 F= -.99809951E+03 E0= -.99809071E+03  d E =-.175939E-01  mag=    -0.2032
   1 F= -.10007348E+04 E0= -.10007264E+04  d E =-.168004E-01  mag=     0.8564

       N       E                     dE             d eps       ncg     rms          rms(c)
DAV:   1    -0.100074545644E+04   -0.10007E+04   -0.26787E-02  1264   0.371E-01    0.468E+00
DAV:   2    -0.100073699204E+04    0.84644E-02   -0.51332E-03   856   0.422E-01    0.314E+00
DAV:   3    -0.100073609952E+04    0.89251E-03   -0.20685E-02   760   0.265E-01    0.282E+00
DAV:   4    -0.100073482182E+04    0.12777E-02   -0.35792E-03   848   0.312E-01
   1 F= -.10007348E+04 E0= -.10007264E+04  d E =-.168004E-01  mag=     0.8564

  free  energy   TOTEN  =     -1000.73482182 eV
  energy  without entropy=    -1000.71802146  energy(sigma->0) =    -1000.72642164
```

It started from the neutral state's atoms. In 15 steps F fell by 0.15 eV, E0 ended at −1000.7264 eV, and the largest force ended at 0.790 eV/Å. The cell's moment is 0.89 μB, against 0.00 without the defect. The relaxation and the second sampling of k took 440 min of wall time on 16 CPU cores.

Its atoms are Li 1, F 2 to 55, Mg 56 to 61, Ni 62 to 67, Zn 68 to 72 and Cs 73 to 90. These are the relaxed atoms nearest to the defect, and any others that moved far, with the moments that VASP found in their spheres.

| Atom | From the defect (Å) | Offset x, y, z (Å) | Moved (Å) | Moment (μB) |
|---|---|---|---|---|
| Li1 (the defect's) | 0.00 | 0.00 0.00 0.00 | 0.15 | 0.00 |
| F22 | 1.99 | 1.09 1.50 −0.72 | 0.08 | 0.00 |
| F21 | 2.02 | 0.43 −0.12 1.97 | 0.09 | 0.00 |
| F8 | 2.10 | −1.71 1.18 0.36 | 0.11 | −0.09 |
| F20 | 2.17 | 1.08 −1.74 −0.73 | 0.08 | 0.00 |
| F9 | 2.23 | −1.26 −0.12 −1.84 | 0.19 | 0.03 |
| F19 | 2.32 | −1.81 −1.42 0.34 | 0.21 | 0.05 |
| Ni63 | 2.75 | −2.66 −0.14 −0.65 | 0.03 | −0.98 |
| Cs81 | 3.44 | 3.35 −0.12 0.78 | 0.15 | 0.00 |
| Cs78 | 3.47 | 0.46 2.88 1.88 | 0.06 | 0.00 |
| Cs79 | 3.58 | 1.66 −0.12 −3.17 | 0.09 | 0.00 |
| Cs84 | 3.66 | 0.45 −3.12 1.86 | 0.09 | 0.00 |
| Cs88 | 3.80 | −1.26 2.90 −2.10 | 0.07 | 0.00 |
| Cs80 | 3.89 | −2.47 −0.12 3.00 | 0.04 | 0.00 |

VASP's levels round the last filled one were these, in eV.

```
 spin component 1
 k-point     1 :       0.1880   -0.2300   -0.2080
  band No.  band energies     occupation
    331      -1.1699      1.00000
    332      -1.1080      1.00000
    333      -1.0735      1.00000
    334      -0.8315      1.00000
    335      -0.7706      0.97963
    336      -0.7582      0.87901
    337      -0.7447      0.58603
    338       1.3319      0.00000
    339       2.5851      0.00000
    340       3.9921      0.00000
    341       4.0562      0.00000
    342       4.1184      0.00000
 spin component 2
 k-point     1 :       0.1880   -0.2300   -0.2080
  band No.  band energies     occupation
    331      -1.1042      1.00000
    332      -1.0940      1.00000
    333      -0.9336      1.00000
    334      -0.8968      1.00000
    335      -0.7594      0.89518
    336      -0.7475      0.66014
    337      -0.2313      0.00000
    338       3.8879      0.00000
    339       4.0305      0.00000
    340       4.1386      0.00000
    341       4.2394      0.00000
    342       4.4357      0.00000
```

The mean potential at the atoms differs from the perfect cell's so that +0.127 eV is added to each, and the perfect cell's highest filled level, −0.727 eV, is taken away. The shares are from VASP's projections on the atoms.

| Spin | Band | Level (eV) | Filling | Atoms spanned | Largest shares |
|---|---|---|---|---|---|
| up | 336 | 0.10 | 0.88 | 1.9 | Ni65 73%, Ni67 5%, F26 5% |
| up | 337 | 0.11 | 0.59 | 1.9 | Ni67 72%, Ni65 5%, F55 4% |
| up | 338 | 2.19 | 0.00 | 1.7 | Ni63 75%, F19 7%, F9 6% |
| up | 339 | 3.44 | 0.00 | 1.5 | Ni63 81%, F8 8%, F5 6% |
| up | 340 | 4.85 | 0.00 | 1.3 | Ni67 88%, F25 4%, F55 4% |
| up | 341 | 4.91 | 0.00 | 1.3 | Ni65 88%, F23 4%, F26 4% |
| up | 342 | 4.97 | 0.00 | 1.3 | Ni67 88%, F52 4%, F45 3% |
| down | 336 | 0.11 | 0.66 | 2.8 | Ni62 55%, Ni66 22%, F18 3% |
| down | 337 | 0.62 | 0.00 | 2.6 | Ni63 58%, F19 13%, F9 11% |
| down | 338 | 4.74 | 0.00 | 1.3 | Ni66 88%, F10 4%, F53 4% |
| down | 339 | 4.88 | 0.00 | 1.3 | Ni66 88%, F54 4%, F42 3% |
| down | 340 | 4.99 | 0.00 | 1.3 | Ni62 88%, F18 3%, F6 3% |
| down | 341 | 5.09 | 0.00 | 1.3 | Ni62 88%, F28 4%, F17 4% |
| down | 342 | 5.29 | 0.00 | 1.2 | Ni64 89%, F24 3%, F36 3% |

The orbital that holds the hole, or part of it, spans 2.8 atoms and lies near the valence band's edge, so the hole has gone to the band. From this start the defect doesn't localise that carrier, so this isn't counted as a charge state of its own. The carrier is taken as free, which leaves out any weaker binding.

##### Charge 0

VASP printed this energy after each step of the relaxation, in eV, and then these last iterations.

```
   1 F= -.10005351E+04 E0= -.10005351E+04  d E =-.785404E-23  mag=     1.0021
   1 F= -.10012310E+04 E0= -.10012310E+04  d E =-.100123E+04  mag=     0.9974
   2 F= -.10015193E+04 E0= -.10015193E+04  d E =-.100152E+04  mag=     1.0014
   3 F= -.10015417E+04 E0= -.10015417E+04  d E =-.100154E+04  mag=     0.9999
   4 F= -.10015505E+04 E0= -.10015505E+04  d E =-.100155E+04  mag=     0.9997
   5 F= -.10015558E+04 E0= -.10015558E+04  d E =-.100156E+04  mag=     1.0007
   6 F= -.10015579E+04 E0= -.10015579E+04  d E =-.100156E+04  mag=     1.0002
   7 F= -.10015599E+04 E0= -.10015599E+04  d E =-.100156E+04  mag=     1.0000
   8 F= -.10015614E+04 E0= -.10015614E+04  d E =-.100156E+04  mag=     1.0001
   9 F= -.10015629E+04 E0= -.10015629E+04  d E =-.100156E+04  mag=     1.0000
  10 F= -.10015633E+04 E0= -.10015633E+04  d E =-.100156E+04  mag=     1.0001
  11 F= -.10015640E+04 E0= -.10015640E+04  d E =-.100156E+04  mag=     1.0000
  12 F= -.10015644E+04 E0= -.10015644E+04  d E =-.100156E+04  mag=     1.0000
   1 F= -.10015646E+04 E0= -.10015646E+04  d E =-.448443E-29  mag=     1.0000

       N       E                     dE             d eps       ncg     rms          rms(c)
...
DAV:   6    -0.100156645996E+04    0.41864E-03   -0.16451E-03  1352   0.107E-01    0.241E-01
DAV:   7    -0.100156531015E+04    0.11498E-02   -0.27684E-03  1712   0.246E-01    0.109E-01
DAV:   8    -0.100156509605E+04    0.21410E-03   -0.22597E-03  1752   0.147E-01    0.911E-02
DAV:   9    -0.100156475307E+04    0.34298E-03   -0.14944E-03  1424   0.187E-01    0.548E-02
DAV:  10    -0.100156456794E+04    0.18513E-03   -0.41064E-04   872   0.172E-01    0.495E-02
DAV:  11    -0.100156455831E+04    0.96336E-05   -0.84370E-04  1080   0.740E-02
   1 F= -.10015646E+04 E0= -.10015646E+04  d E =-.448443E-29  mag=     1.0000

  free  energy   TOTEN  =     -1001.56455831 eV
  energy  without entropy=    -1001.56455831  energy(sigma->0) =    -1001.56455831
```

It has 1 hole more than the nominal charges would give. It started from PET-MAD's structure, with the bonds round one or two ions bent to hold the extra charge, slightly shaken. In 14 steps F fell by 1.03 eV, E0 ended at −1001.5646 eV, and the largest force ended at 0.026 eV/Å. The cell's moment is 1.00 μB, against 0.00 without the defect. The relaxation and the second sampling of k took 36 min of wall time on 16 CPU cores.

Its atoms are Li 1, F 2 to 55, Mg 56 to 61, Ni 62 to 67, Zn 68 to 72 and Cs 73 to 90. These are the relaxed atoms nearest to the defect, and any others that moved far, with the moments that VASP found in their spheres.

| Atom | From the defect (Å) | Offset x, y, z (Å) | Moved (Å) | Moment (μB) |
|---|---|---|---|---|
| Li1 (the defect's) | 0.00 | 0.00 0.00 0.00 | 0.16 | 0.00 |
| F22 | 1.98 | 1.08 1.49 −0.73 | 0.09 | 0.00 |
| F21 | 2.02 | 0.42 −0.13 1.97 | 0.10 | 0.00 |
| F8 | 2.10 | −1.70 1.18 0.36 | 0.10 | −0.09 |
| F20 | 2.18 | 1.07 −1.75 −0.73 | 0.08 | 0.00 |
| F9 | 2.22 | −1.29 −0.13 −1.81 | 0.22 | 0.03 |
| F19 | 2.31 | −1.83 −1.39 0.29 | 0.24 | 0.03 |
| Ni63 | 2.77 | −2.68 −0.13 −0.66 | 0.01 | −0.94 |
| Cs78 | 3.47 | 0.46 2.88 1.88 | 0.05 | 0.00 |
| Cs81 | 3.48 | 3.38 −0.14 0.79 | 0.12 | 0.00 |
| Cs79 | 3.59 | 1.67 −0.13 −3.17 | 0.08 | 0.00 |
| Cs84 | 3.67 | 0.47 −3.13 1.86 | 0.08 | 0.00 |
| Cs88 | 3.84 | −1.27 2.94 −2.13 | 0.05 | 0.00 |
| Cs80 | 3.91 | −2.47 −0.12 3.02 | 0.05 | 0.00 |

VASP's levels round the last filled one were these, in eV.

```
 spin component 1
 k-point     1 :       0.1880   -0.2300   -0.2080
  band No.  band energies     occupation
    332      -0.8179      1.00000
    333      -0.7987      1.00000
    334      -0.7774      1.00000
    335      -0.7606      1.00000
    336      -0.7496      1.00000
    337      -0.7416      1.00000
    338       1.6059      0.00000
    339       2.6347      0.00000
    340       4.7698      0.00000
    341       4.7820      0.00000
    342       4.7855      0.00000
    343       4.7984      0.00000
 spin component 2
 k-point     1 :       0.1880   -0.2300   -0.2080
  band No.  band energies     occupation
    331      -0.8007      1.00000
    332      -0.7894      1.00000
    333      -0.7798      1.00000
    334      -0.7766      1.00000
    335      -0.7241      1.00000
    336      -0.7112      1.00000
    337       0.1452      0.00000
    338       4.7427      0.00000
    339       4.7537      0.00000
    340       4.7571      0.00000
    341       4.7597      0.00000
    342       4.8080      0.00000
```

The mean potential at the atoms differs from the perfect cell's so that +0.060 eV is added to each, and the perfect cell's highest filled level, −0.727 eV, is taken away. The shares are from VASP's projections on the atoms.

| Spin | Band | Level (eV) | Filling | Atoms spanned | Largest shares |
|---|---|---|---|---|---|
| up | 337 | 0.04 | 1.00 | 2.5 | Ni67 60%, Ni65 17%, F25 3% |
| up | 338 | 2.39 | 0.00 | 1.8 | Ni63 74%, F19 7%, F9 7% |
| up | 339 | 3.42 | 0.00 | 1.5 | Ni63 81%, F8 8%, F5 6% |
| down | 336 | 0.08 | 1.00 | 1.7 | Ni66 76%, F53 5%, F50 5% |
| down | 337 | 0.93 | 0.00 | 2.5 | Ni63 60%, F19 11%, F9 11% |

E_defect − E_perfect = −1001.5646 − (−1008.4808) = 6.916 eV.

With the second sampling of k the same atoms gave this.

```
   1 F= -.10014917E+04 E0= -.10014917E+04  d E =-.380825E-13  mag=     1.0000
```

There the difference is −1001.4917 − (−1008.4069) = 6.915 eV. The error bar is √(0.001² + 0.001²), which is rounded to 0.01 eV.

Against the pure elements, with E_F = 0, E_f = 6.916 + (−8.562) − (−2.315) = 0.67 ± 0.01 eV. It becomes 0.67 + (−5.66) − (−5.28) = 0.28 eV when F-rich and 0.67 + (0.00) − (−2.34) = 3.01 eV when F-poor.

##### Charge −1

VASP printed this energy after each step of the relaxation, in eV, and then these last iterations.

```
   1 F= -.10012948E+04 E0= -.10012948E+04  d E =-.525189E-31  mag=     0.0000
   1 F= -.10014965E+04 E0= -.10014965E+04  d E =-.100150E+04  mag=     0.0004
   2 F= -.10017806E+04 E0= -.10017806E+04  d E =-.100178E+04  mag=    -0.0011
   3 F= -.10017959E+04 E0= -.10017959E+04  d E =-.100180E+04  mag=    -0.0004
   4 F= -.10018039E+04 E0= -.10018039E+04  d E =-.100180E+04  mag=     0.0005
   5 F= -.10018058E+04 E0= -.10018058E+04  d E =-.100181E+04  mag=    -0.0000
   6 F= -.10018069E+04 E0= -.10018069E+04  d E =-.100181E+04  mag=    -0.0002
   7 F= -.10018081E+04 E0= -.10018081E+04  d E =-.100181E+04  mag=     0.0000
   8 F= -.10018085E+04 E0= -.10018085E+04  d E =-.100181E+04  mag=     0.0000
   9 F= -.10018095E+04 E0= -.10018095E+04  d E =-.100181E+04  mag=     0.0003
  10 F= -.10018091E+04 E0= -.10018091E+04  d E =-.100181E+04  mag=     0.0001
  11 F= -.10018100E+04 E0= -.10018100E+04  d E =-.100181E+04  mag=    -0.0001
   1 F= -.10018099E+04 E0= -.10018099E+04  d E =-.456505E-18  mag=    -0.0000

       N       E                     dE             d eps       ncg     rms          rms(c)
...
DAV:   6    -0.100181334296E+04    0.56762E-03   -0.21155E-03  1576   0.117E-01    0.311E-01
DAV:   7    -0.100181122718E+04    0.21158E-02   -0.79388E-03  1976   0.362E-01    0.117E-01
DAV:   8    -0.100181103654E+04    0.19064E-03   -0.37703E-03  1848   0.188E-01    0.158E-01
DAV:   9    -0.100181021448E+04    0.82206E-03   -0.31376E-03  1808   0.254E-01    0.536E-02
DAV:  10    -0.100180998883E+04    0.22565E-03   -0.18342E-03  1720   0.227E-01    0.658E-02
DAV:  11    -0.100180991968E+04    0.69155E-04   -0.78456E-04  1056   0.853E-02
   1 F= -.10018099E+04 E0= -.10018099E+04  d E =-.456505E-18  mag=    -0.0000

  free  energy   TOTEN  =     -1001.80991968 eV
  energy  without entropy=    -1001.80991968  energy(sigma->0) =    -1001.80991968
```

At this charge every ion could keep its nominal one. It started from the perfect crystal's positions, slightly shaken. In 13 steps F fell by 0.52 eV, E0 ended at −1001.8099 eV, and the largest force ended at 0.104 eV/Å. The cell's moment is 0.00 μB, against 0.00 without the defect. The relaxation and the second sampling of k took 24 min of wall time on 16 CPU cores.

Its atoms are Li 1, F 2 to 55, Mg 56 to 61, Ni 62 to 67, Zn 68 to 72 and Cs 73 to 90. These are the relaxed atoms nearest to the defect, and any others that moved far, with the moments that VASP found in their spheres.

| Atom | From the defect (Å) | Offset x, y, z (Å) | Moved (Å) | Moment (μB) |
|---|---|---|---|---|
| Li1 (the defect's) | 0.00 | 0.00 0.00 0.00 | 0.08 | 0.00 |
| F9 | 2.06 | −1.02 0.00 −1.79 | 0.06 | −0.04 |
| F8 | 2.12 | −1.57 1.34 0.47 | 0.09 | −0.04 |
| F22 | 2.13 | 1.23 1.62 −0.64 | 0.09 | 0.00 |
| F19 | 2.13 | −1.58 −1.36 0.47 | 0.09 | −0.04 |
| F20 | 2.15 | 1.23 −1.64 −0.64 | 0.08 | 0.00 |
| F21 | 2.17 | 0.57 −0.01 2.09 | 0.10 | 0.00 |
| Ni63 | 2.62 | −2.56 0.00 −0.56 | 0.02 | −1.80 |
| Cs79 | 3.53 | 1.75 −0.01 −3.06 | 0.11 | 0.00 |
| Cs81 | 3.56 | 3.46 −0.01 0.87 | 0.16 | 0.00 |
| Cs78 | 3.59 | 0.56 2.97 1.94 | 0.10 | 0.00 |
| Cs84 | 3.60 | 0.56 −2.98 1.94 | 0.11 | 0.00 |
| Cs88 | 3.78 | −1.18 2.98 −2.01 | 0.07 | 0.00 |
| Cs76 | 3.79 | −1.17 −3.00 −2.00 | 0.09 | 0.00 |

VASP's levels round the last filled one were these, in eV.

```
 spin component 1
 k-point     1 :       0.1880   -0.2300   -0.2080
  band No.  band energies     occupation
    332      -0.8317      1.00000
    333      -0.8220      1.00000
    334      -0.8078      1.00000
    335      -0.3546      1.00000
    336      -0.2876      1.00000
    337      -0.2815      1.00000
    338       4.7039      0.00000
    339       4.7152      0.00000
    340       4.7173      0.00000
    341       4.7303      0.00000
    342       5.2214      0.00000
    343       5.2274      0.00000
 spin component 2
 k-point     1 :       0.1880   -0.2300   -0.2080
  band No.  band energies     occupation
    332      -0.8747      1.00000
    333      -0.8668      1.00000
    334      -0.8234      1.00000
    335      -0.7895      1.00000
    336      -0.3714      1.00000
    337      -0.3610      1.00000
    338       4.6406      0.00000
    339       4.6460      0.00000
    340       4.6611      0.00000
    341       4.6701      0.00000
    342       4.7046      0.00000
    343       4.7313      0.00000
```

The mean potential at the atoms differs from the perfect cell's so that +0.001 eV is added to each, and the perfect cell's highest filled level, −0.727 eV, is taken away. The shares are from VASP's projections on the atoms.

| Spin | Band | Level (eV) | Filling | Atoms spanned | Largest shares |
|---|---|---|---|---|---|
| up | 335 | 0.37 | 1.00 | 1.6 | Ni63 79%, F8 5%, F19 5% |
| up | 336 | 0.44 | 1.00 | 1.6 | Ni63 78%, F9 8%, F8 5% |
| up | 337 | 0.45 | 1.00 | 1.6 | Ni63 78%, F19 8%, F8 6% |
| up | 338 | 5.43 | 0.00 | 2.3 | Ni65 57%, Ni67 33% |
| down | 336 | 0.36 | 1.00 | 3.6 | Ni63 45%, F9 21%, F8 13% |
| down | 337 | 0.37 | 1.00 | 3.6 | Ni63 45%, F19 23%, F43 12% |
| down | 338 | 5.37 | 0.00 | 1.4 | Ni64 84%, Ni62 6%, F46 3% |
| down | 339 | 5.37 | 0.00 | 1.3 | Ni64 88%, F36 3%, F24 3% |
| down | 340 | 5.39 | 0.00 | 1.4 | Ni62 85%, Ni64 5% |
| down | 341 | 5.40 | 0.00 | 1.4 | Ni62 86%, F28 3%, Ni64 3% |

VASP's potentials at the atoms were these, in eV.

```
       1 -28.3036       2 -82.0599       3 -82.2191       4 -82.0893       5 -81.5311
       6 -81.9019       7 -81.7032       8 -80.8527       9 -80.8984      10 -81.7411
      11 -82.1047      12 -81.9059      13 -82.0653      14 -81.8683      15 -81.7392
      16 -81.5080      17 -81.8458      18 -81.7073      19 -80.8492      20 -80.9789
      21 -81.3142      22 -80.9959      23 -81.6932      24 -81.8841      25 -81.6859
      26 -81.8583      27 -81.8869      28 -81.7151      29 -81.9812      30 -81.8773
      31 -82.0026      32 -81.8429      33 -81.7633      34 -81.6597      35 -81.8736
      36 -81.7368      37 -81.8382      38 -82.1013      39 -82.2399      40 -82.0497
      41 -81.6951      42 -81.8838      43 -81.5322      44 -81.8277      45 -81.8755
      46 -81.7810      47 -82.1177      48 -81.9457      49 -82.1454      50 -81.7445
      51 -81.7312      52 -81.6510      53 -81.7467      54 -81.6894      55 -81.8630
      56 -41.5395      57 -41.5933      58 -41.4160      59 -41.6584      60 -41.4036
      61 -41.6555      62 -95.5657      63 -94.9893      64 -95.5859      65 -95.5201
      66 -95.5144      67 -95.5135      68 -41.9605      69 -41.9413      70 -41.9276
      71 -41.9353      72 -41.7309      73 -53.6667      74 -53.7436      75 -53.6650
      76 -53.5455      77 -53.6243      78 -53.5044      79 -53.4822      80 -53.5993
      81 -53.6428      82 -53.7237      83 -53.7206      84 -53.5172      85 -53.6342
      86 -53.7634      87 -53.6538      88 -53.5495      89 -53.6881      90 -53.7094
```

The point-charge model gives +0.302 eV for the images. Beyond 5.94 Å the 44 far atoms' potentials differ from the model's by +0.011 V, with a scatter of 0.018 V. So E_corr = 0.302 − (−1)(0.011) = +0.313 eV.

E_defect − E_perfect = −1001.8099 − (−1008.4808) = 6.671 eV.

With the second sampling of k the same atoms gave this.

```
   1 F= -.10017358E+04 E0= -.10017358E+04  d E =-.960821E-18  mag=    -0.0000
```

There the difference is −1001.7358 − (−1008.4069) = 6.671 eV. The error bar is √(0.000² + 0.018² + 0.001²), which is rounded to 0.02 eV.

Against the pure elements, with E_F = 0, E_f = 6.671 + (0.313) + (−8.562) − (−2.315) + (−1)(−0.714) = 1.45 ± 0.02 eV. It becomes 1.45 + (−5.66) − (−5.28) = 1.07 eV when F-rich and 1.45 + (0.00) − (−2.34) = 3.79 eV when F-poor.

##### Its transition levels

Its lowest states cross where E_F = (1.45 − (0.67))/1 = 0.78 eV, from 0 to −1.

#### The Sc-on-Mg substitute, on site Mg1

##### Charge +1

VASP printed this energy after each step of the relaxation, in eV, and then these last iterations.

```
   1 F= -.10189720E+04 E0= -.10189720E+04  d E =-.344988E-46  mag=     0.0000
   1 F= -.10190539E+04 E0= -.10190539E+04  d E =-.101905E+04  mag=    -0.0006
   2 F= -.10193985E+04 E0= -.10193985E+04  d E =-.101940E+04  mag=     0.0000
   3 F= -.10194098E+04 E0= -.10194098E+04  d E =-.101941E+04  mag=     0.0009
   4 F= -.10194144E+04 E0= -.10194144E+04  d E =-.101941E+04  mag=     0.0006
   5 F= -.10194147E+04 E0= -.10194147E+04  d E =-.101941E+04  mag=     0.0002
   6 F= -.10194156E+04 E0= -.10194156E+04  d E =-.101942E+04  mag=    -0.0006
   7 F= -.10194152E+04 E0= -.10194152E+04  d E =-.101942E+04  mag=    -0.0002
   8 F= -.10194157E+04 E0= -.10194157E+04  d E =-.101942E+04  mag=     0.0001
   1 F= -.10194156E+04 E0= -.10194156E+04  d E =-.882392E-54  mag=    -0.0000
   1 F= -.10194165E+04 E0= -.10194165E+04  d E =-.449857E-48  mag=    -0.0000

       N       E                     dE             d eps       ncg     rms          rms(c)
DAV:   1    -0.101943681942E+04   -0.10194E+04   -0.71292E-01  1680   0.237E+00    0.709E-01
DAV:   2    -0.101943244910E+04    0.43703E-02   -0.73973E-02  1712   0.836E-01    0.531E-01
DAV:   3    -0.101942339726E+04    0.90518E-02   -0.97355E-03  1568   0.327E-01    0.357E-01
DAV:   4    -0.101941590900E+04    0.74883E-02   -0.27853E-02  2184   0.579E-01    0.916E-02
DAV:   5    -0.101941657178E+04   -0.66278E-03   -0.10052E-02  1584   0.219E-01    0.115E-01
DAV:   6    -0.101941648302E+04    0.88753E-04   -0.38250E-04   872   0.672E-02
   1 F= -.10194165E+04 E0= -.10194165E+04  d E =-.449857E-48  mag=    -0.0000

  free  energy   TOTEN  =     -1019.41648302 eV
  energy  without entropy=    -1019.41648302  energy(sigma->0) =    -1019.41648302
```

At this charge every ion could keep its nominal one. It started from the perfect crystal's positions, slightly shaken. In 11 steps F fell by 0.44 eV, E0 ended at −1019.4165 eV, and the largest force ended at 0.032 eV/Å. The cell's moment is 0.00 μB, against 0.00 without the defect. The relaxation and the second sampling of k took 41 min of wall time on 16 CPU cores.

Its atoms are F 1 to 54, Mg 55 to 59, Sc 60, Ni 61 to 66, Zn 67 to 72 and Cs 73 to 90. These are the relaxed atoms nearest to the defect, and any others that moved far, with the moments that VASP found in their spheres.

| Atom | From the defect (Å) | Offset x, y, z (Å) | Moved (Å) | Moment (μB) |
|---|---|---|---|---|
| Sc60 (the defect's) | 0.00 | 0.00 0.00 0.00 | 0.02 | 0.00 |
| F3 | 2.01 | −1.15 −1.51 0.64 | 0.02 | 0.00 |
| F37 | 2.01 | −1.15 1.52 0.64 | 0.02 | 0.00 |
| F47 | 2.02 | −0.54 0.00 −1.95 | 0.03 | 0.00 |
| F4 | 2.05 | 1.53 −1.30 −0.39 | 0.02 | −0.03 |
| F42 | 2.05 | 1.53 1.30 −0.39 | 0.02 | −0.03 |
| F15 | 2.05 | 1.00 0.00 1.79 | 0.02 | −0.03 |
| Ni62 | 2.80 | 2.72 0.00 0.67 | 0.09 | −1.80 |
| Cs73 | 3.73 | −0.60 −3.11 −1.96 | 0.09 | 0.00 |
| Cs85 | 3.73 | −0.59 3.12 −1.96 | 0.09 | 0.00 |
| Cs90 | 3.77 | −1.84 0.00 3.29 | 0.09 | 0.00 |
| Cs82 | 3.77 | −3.68 0.00 −0.84 | 0.10 | 0.00 |
| Cs77 | 3.99 | 2.54 0.00 −3.07 | 0.08 | 0.00 |
| Cs75 | 4.00 | 1.25 −3.11 2.18 | 0.07 | 0.00 |

VASP's levels round the last filled one were these, in eV.

```
 spin component 1
 k-point     1 :       0.1880   -0.2300   -0.2080
  band No.  band energies     occupation
    341      -0.6910      1.00000
    342      -0.6840      1.00000
    343      -0.6820      1.00000
    344      -0.6717      1.00000
    345      -0.6673      1.00000
    346      -0.6630      1.00000
    347       4.2975      0.00000
    348       4.3021      0.00000
    349       4.6254      0.00000
    350       4.6852      0.00000
    351       4.6949      0.00000
    352       4.8511      0.00000
 spin component 2
 k-point     1 :       0.1880   -0.2300   -0.2080
  band No.  band energies     occupation
    341      -0.6526      1.00000
    342      -0.6404      1.00000
    343      -0.6161      1.00000
    344      -0.6071      1.00000
    345      -0.5901      1.00000
    346      -0.5829      1.00000
    347       4.6171      0.00000
    348       4.6542      0.00000
    349       4.6688      0.00000
    350       4.8932      0.00000
    351       4.9007      0.00000
    352       4.9324      0.00000
```

The mean potential at the atoms differs from the perfect cell's so that −0.016 eV is added to each, and the perfect cell's highest filled level, −0.727 eV, is taken away. The shares are from VASP's projections on the atoms.

| Spin | Band | Level (eV) | Filling | Atoms spanned | Largest shares |
|---|---|---|---|---|---|
| up | 346 | 0.05 | 1.00 | 2.9 | Ni64 55%, Ni66 19%, F33 3% |
| up | 347 | 5.01 | 0.00 | 1.4 | Ni62 85%, Sc60 6%, F8 3% |
| up | 348 | 5.01 | 0.00 | 1.4 | Ni62 84%, Sc60 7%, F18 3% |
| up | 349 | 5.34 | 0.00 | 1.2 | Sc60 91% |
| up | 350 | 5.40 | 0.00 | 1.4 | Sc60 83%, Ni62 7% |
| up | 351 | 5.41 | 0.00 | 1.4 | Sc60 84%, Ni62 6% |
| down | 344 | 0.10 | 1.00 | 1.8 | Ni61 75%, F16 4%, F13 4% |
| down | 345 | 0.12 | 1.00 | 1.9 | Ni65 72%, Ni61 5%, F49 4% |
| down | 346 | 0.13 | 1.00 | 3.2 | Ni65 52%, Ni61 20%, Ni63 5% |
| down | 347 | 5.33 | 0.00 | 1.2 | Sc60 91% |
| down | 348 | 5.36 | 0.00 | 1.2 | Sc60 91% |
| down | 349 | 5.38 | 0.00 | 1.2 | Sc60 91% |

VASP's potentials at the atoms were these, in eV.

```
       1 -81.9549       2 -82.0937       3 -82.9721       4 -82.6616       5 -81.6256
       6 -81.4781       7 -81.7751       8 -81.8341       9 -81.4807      10 -81.8513
      11 -81.6992      12 -81.8302      13 -81.5973      14 -81.4682      15 -82.6399
      16 -81.6192      17 -81.4430      18 -81.7800      19 -81.9210      20 -82.0063
      21 -81.9118      22 -81.5111      23 -81.6466      24 -81.5228      25 -81.7375
      26 -81.7025      27 -81.5003      28 -81.8382      29 -81.6923      30 -81.9116
      31 -81.5928      32 -81.5292      33 -81.4710      34 -81.5833      35 -81.5631
      36 -81.6871      37 -82.9900      38 -82.1005      39 -81.9552      40 -81.4950
      41 -81.6064      42 -82.6583      43 -81.6779      44 -81.6963      45 -81.5243
      46 -81.9119      47 -82.9402      48 -81.8594      49 -81.5857      50 -81.4941
      51 -81.4814      52 -81.5829      53 -81.4713      54 -81.7564      55 -41.3529
      56 -41.3749      57 -41.5027      58 -41.4098      59 -41.3592      60 -54.3264
      61 -95.2894      62 -95.8859      63 -95.3288      64 -95.3549      65 -95.2749
      66 -95.3697      67 -41.7950      68 -41.6760      69 -41.8416      70 -41.6486
      71 -41.8322      72 -41.6562      73 -53.5276      74 -53.4525      75 -53.5798
      76 -53.4569      77 -53.5249      78 -53.3613      79 -53.3012      80 -53.5059
      81 -53.4722      82 -53.5999      83 -53.3930      84 -53.4054      85 -53.5437
      86 -53.4545      87 -53.5977      88 -53.4492      89 -53.3843      90 -53.5587
```

The point-charge model gives +0.302 eV for the images. Beyond 5.94 Å the 44 far atoms' potentials differ from the model's by −0.029 V, with a scatter of 0.039 V. So E_corr = 0.302 − (+1)(−0.029) = +0.331 eV.

E_defect − E_perfect = −1019.4165 − (−1008.4808) = −10.936 eV.

With the second sampling of k the same atoms gave this.

```
   1 F= -.10193454E+04 E0= -.10193454E+04  d E =-.227132E-31  mag=    -0.0000
```

There the difference is −1019.3454 − (−1008.4069) = −10.939 eV. The error bar is √(0.003² + 0.039² + 0.000²), which is rounded to 0.04 eV.

Against the pure elements, with E_F = 0, E_f = −10.936 + (0.331) + (−4.028) − (−11.084) + (+1)(−0.714) = −4.26 ± 0.04 eV. It becomes −4.26 + (−9.39) − (−13.57) = −0.08 eV when F-rich and −4.26 + (−3.62) − (−4.76) = −3.13 eV when F-poor.

##### Charge 0

VASP printed this energy after each step of the relaxation, in eV, and then these last iterations.

```
   1 F= -.10142176E+04 E0= -.10142174E+04  d E =-.229822E-03  mag=     1.0000
   1 F= -.10151684E+04 E0= -.10151684E+04  d E =-.101517E+04  mag=     0.9997
   2 F= -.10153510E+04 E0= -.10153510E+04  d E =-.101535E+04  mag=     1.0002
   3 F= -.10154277E+04 E0= -.10154277E+04  d E =-.101543E+04  mag=     1.0001
   4 F= -.10154354E+04 E0= -.10154354E+04  d E =-.101544E+04  mag=     1.0000
   5 F= -.10154384E+04 E0= -.10154384E+04  d E =-.101544E+04  mag=     0.9998
   6 F= -.10154389E+04 E0= -.10154389E+04  d E =-.101544E+04  mag=     1.0000
   1 F= -.10154389E+04 E0= -.10154389E+04  d E =-.111204E-30  mag=     1.0000
   1 F= -.10154389E+04 E0= -.10154389E+04  d E =-.308114E-32  mag=     1.0000
   1 F= -.10154397E+04 E0= -.10154397E+04  d E =-.369856E-31  mag=     1.0000
   1 F= -.10154389E+04 E0= -.10154389E+04  d E =-.264035E-28  mag=     1.0000
   1 F= -.10154390E+04 E0= -.10154390E+04  d E =-.602276E-29  mag=     1.0000

       N       E                     dE             d eps       ncg     rms          rms(c)
...
DAV:   6    -0.101544098710E+04    0.41653E-03   -0.35591E-03  1744   0.198E-01    0.188E-01
DAV:   7    -0.101543979345E+04    0.11936E-02   -0.79174E-03  2008   0.304E-01    0.128E-01
DAV:   8    -0.101543980071E+04   -0.72631E-05   -0.22947E-03  1616   0.127E-01    0.147E-01
DAV:   9    -0.101543909950E+04    0.70122E-03   -0.96357E-04  1328   0.192E-01    0.742E-02
DAV:  10    -0.101543912683E+04   -0.27330E-04   -0.49727E-03  1984   0.280E-01    0.108E-01
DAV:  11    -0.101543896237E+04    0.16446E-03   -0.12576E-03  1424   0.108E-01
   1 F= -.10154390E+04 E0= -.10154390E+04  d E =-.602276E-29  mag=     1.0000

  free  energy   TOTEN  =     -1015.43896237 eV
  energy  without entropy=    -1015.43896237  energy(sigma->0) =    -1015.43896237
```

It has 1 electron more than the nominal charges would give. It started from PET-MAD's structure, with the bonds round one or two ions bent to hold the extra charge, slightly shaken. In 12 steps F fell by 1.22 eV, E0 ended at −1015.4390 eV, and the largest force ended at 0.018 eV/Å. The cell's moment is 1.00 μB, against 0.00 without the defect. The relaxation and the second sampling of k took 83 min of wall time on 16 CPU cores.

Its atoms are F 1 to 54, Mg 55 to 59, Sc 60, Ni 61 to 66, Zn 67 to 72 and Cs 73 to 90. These are the relaxed atoms nearest to the defect, and any others that moved far, with the moments that VASP found in their spheres.

| Atom | From the defect (Å) | Offset x, y, z (Å) | Moved (Å) | Moment (μB) |
|---|---|---|---|---|
| Sc60 (the defect's) | 0.00 | 0.00 0.00 0.00 | 0.15 | 0.07 |
| F4 | 1.98 | 1.11 −1.51 −0.63 | 0.49 | 0.01 |
| F42 | 2.04 | 1.34 1.47 −0.42 | 0.11 | −0.01 |
| F15 | 2.04 | 0.79 0.10 1.88 | 0.10 | −0.01 |
| F3 | 2.07 | −1.32 −1.44 0.69 | 0.06 | 0.00 |
| F47 | 2.07 | −0.69 0.12 −1.95 | 0.07 | 0.00 |
| F37 | 2.12 | −1.28 1.57 0.63 | 0.03 | 0.00 |
| Ni62 | 2.61 | 2.48 0.24 0.75 | 0.17 | −1.04 |
| Cs73 | 3.72 | −0.83 −3.04 −1.98 | 0.20 | 0.00 |
| Cs85 | 3.80 | −0.72 3.19 −1.92 | 0.08 | 0.00 |
| Cs90 | 3.82 | −1.96 0.09 3.28 | 0.06 | 0.00 |
| Cs77 | 3.84 | 2.40 0.08 −2.99 | 0.04 | 0.00 |
| Cs82 | 3.84 | −3.75 0.09 −0.81 | 0.05 | 0.00 |
| Cs75 | 3.85 | 1.15 −2.97 2.16 | 0.04 | 0.00 |
| F7 | 4.56 | 3.83 1.60 1.89 | 0.35 | 0.00 |

VASP's levels round the last filled one were these, in eV.

```
 spin component 1
 k-point     1 :       0.1880   -0.2300   -0.2080
  band No.  band energies     occupation
    342      -0.7178      1.00000
    343      -0.7088      1.00000
    344       1.3001      1.00000
    345       2.2169      1.00000
    346       2.2495      1.00000
    347       3.2739      1.00000
    348       4.8037      0.00000
    349       4.8133      0.00000
    350       4.8279      0.00000
    351       4.8303      0.00000
    352       5.1229      0.00000
    353       5.2723      0.00000
 spin component 2
 k-point     1 :       0.1880   -0.2300   -0.2080
  band No.  band energies     occupation
    341      -0.6713      1.00000
    342       0.9627      1.00000
    343       1.0770      1.00000
    344       1.4142      1.00000
    345       1.5095      1.00000
    346       1.9932      1.00000
    347       4.8049      0.00000
    348       4.8200      0.00000
    349       4.8335      0.00000
    350       4.8408      0.00000
    351       4.8461      0.00000
    352       4.8801      0.00000
```

The mean potential at the atoms differs from the perfect cell's so that −0.059 eV is added to each, and the perfect cell's highest filled level, −0.727 eV, is taken away. The shares are from VASP's projections on the atoms.

| Spin | Band | Level (eV) | Filling | Atoms spanned | Largest shares |
|---|---|---|---|---|---|
| up | 344 | 1.97 | 1.00 | 1.2 | Ni62 93% |
| up | 345 | 2.89 | 1.00 | 1.2 | Ni62 92%, Sc60 3% |
| up | 346 | 2.92 | 1.00 | 1.1 | Ni62 96% |
| up | 347 | 3.94 | 1.00 | 1.3 | Ni62 87%, Sc60 6%, F7 4% |
| up | 348 | 5.47 | 0.00 | 1.3 | Ni66 87%, Ni64 3%, F24 3% |
| down | 342 | 1.63 | 1.00 | 1.6 | Ni62 77%, F18 7%, F8 7% |
| down | 343 | 1.75 | 1.00 | 1.2 | Ni62 93% |
| down | 344 | 2.08 | 1.00 | 1.1 | Ni62 94% |
| down | 345 | 2.18 | 1.00 | 1.1 | Ni62 95% |
| down | 346 | 2.66 | 1.00 | 1.2 | Ni62 90%, F7 5% |
| down | 347 | 5.47 | 0.00 | 1.3 | Ni63 88%, F23 3%, F35 3% |

E_defect − E_perfect = −1015.4390 − (−1008.4808) = −6.958 eV.

With the second sampling of k the same atoms gave this.

```
   1 F= -.10153679E+04 E0= -.10153679E+04  d E =-.311629E-17  mag=     1.0000
```

There the difference is −1015.3679 − (−1008.4069) = −6.961 eV. The error bar is √(0.003² + 0.001²), which is rounded to 0.01 eV.

Against the pure elements, with E_F = 0, E_f = −6.958 + (−4.028) − (−11.084) = 0.10 ± 0.01 eV. It becomes 0.10 + (−9.39) − (−13.57) = 4.28 eV when F-rich and 0.10 + (−3.62) − (−4.76) = 1.23 eV when F-poor.

##### Charge −1

VASP printed this energy after each step of the relaxation, in eV, and then these last iterations.

```
   1 F= -.10104844E+04 E0= -.10104745E+04  d E =-.197164E-01  mag=     0.8842
   1 F= -.10105895E+04 E0= -.10105799E+04  d E =-.101059E+04  mag=     0.9214
   2 F= -.10102069E+04 E0= -.10101982E+04  d E =-.101021E+04  mag=     0.9646
   3 F= -.10078075E+04 E0= -.10078062E+04  d E =-.100781E+04  mag=     0.0019
   4 F= -.10098366E+04 E0= -.10098311E+04  d E =-.100984E+04  mag=     0.1982
   5 F= -.10100883E+04 E0= -.10100796E+04  d E =-.101009E+04  mag=     0.5491
   6 F= -.10075287E+04 E0= -.10075215E+04  d E =-.100753E+04  mag=     1.3627
   7 F= -.10101856E+04 E0= -.10101773E+04  d E =-.101019E+04  mag=     0.6616
   8 F= -.10101979E+04 E0= -.10101893E+04  d E =-.101020E+04  mag=     1.0276
   9 F= -.10096840E+04 E0= -.10096760E+04  d E =-.100968E+04  mag=     1.0502
  10 F= -.10104001E+04 E0= -.10103912E+04  d E =-.101040E+04  mag=     0.3603
  11 F= -.10102839E+04 E0= -.10102743E+04  d E =-.101028E+04  mag=     0.8411
  12 F= -.10099900E+04 E0= -.10099829E+04  d E =-.100999E+04  mag=     0.0536
   1 F= -.10102313E+04 E0= -.10102247E+04  d E =-.130606E-01  mag=     0.0000
   1 F= -.10106711E+04 E0= -.10106617E+04  d E =-.187476E-01  mag=     0.8205
   1 F= -.10106873E+04 E0= -.10106777E+04  d E =-.192215E-01  mag=     0.8221
   1 F= -.10106990E+04 E0= -.10106893E+04  d E =-.101070E+04  mag=     0.8479
   2 F= -.10091536E+04 E0= -.10091445E+04  d E =-.100915E+04  mag=     0.9879
   3 F= -.10106618E+04 E0= -.10106522E+04  d E =-.101066E+04  mag=     0.9033
   4 F= -.10106810E+04 E0= -.10106714E+04  d E =-.101068E+04  mag=     0.7604
   5 F= -.10098348E+04 E0= -.10098271E+04  d E =-.100983E+04  mag=     1.3365
   6 F= -.10102847E+04 E0= -.10102761E+04  d E =-.101028E+04  mag=     0.7269
   7 F= -.10102797E+04 E0= -.10102714E+04  d E =-.101028E+04  mag=     0.3962
   8 F= -.10090517E+04 E0= -.10090436E+04  d E =-.100905E+04  mag=     0.4195
   9 F= -.10040628E+04 E0= -.10040558E+04  d E =-.100406E+04  mag=     0.4939
  10 F= -.99759206E+03 E0= -.99758854E+03  d E =-.997592E+03  mag=     0.0331
  11 F= -.10054292E+04 E0= -.10054248E+04  d E =-.100543E+04  mag=    -0.0000
  12 F= -.10065146E+04 E0= -.10065095E+04  d E =-.100651E+04  mag=     0.0000
   1 F= -.10065194E+04 E0= -.10065142E+04  d E =-.103209E-01  mag=     0.0000
   1 F= -.10106990E+04 E0= -.10106894E+04  d E =-.191655E-01  mag=     0.8416

       N       E                     dE             d eps       ncg     rms          rms(c)
DAV:   1    -0.101070686211E+04   -0.10107E+04   -0.44659E-02  1024   0.301E-01    0.371E+00
DAV:   2    -0.101070103156E+04    0.58306E-02   -0.15556E-02   896   0.311E-01    0.287E+00
DAV:   3    -0.101069813818E+04    0.28934E-02   -0.73795E-03   856   0.207E-01    0.391E-01
DAV:   4    -0.101069895734E+04   -0.81916E-03   -0.25169E-03   808   0.895E-02
   1 F= -.10106990E+04 E0= -.10106894E+04  d E =-.191655E-01  mag=     0.8416

  free  energy   TOTEN  =     -1010.69895734 eV
  energy  without entropy=    -1010.67979183  energy(sigma->0) =    -1010.68937459
```

It started from the neutral state's atoms. In 30 steps F fell by 0.21 eV, E0 ended at −1010.6894 eV, and the largest force ended at 0.137 eV/Å. The cell's moment is 0.73 μB, against 0.00 without the defect. The last 15 of those steps, a run of their own, and the second sampling of k took 306 min of wall time on 16 CPU cores.

Its atoms are F 1 to 54, Mg 55 to 59, Sc 60, Ni 61 to 66, Zn 67 to 72 and Cs 73 to 90. These are the relaxed atoms nearest to the defect, and any others that moved far, with the moments that VASP found in their spheres.

| Atom | From the defect (Å) | Offset x, y, z (Å) | Moved (Å) | Moment (μB) |
|---|---|---|---|---|
| Sc60 (the defect's) | 0.00 | 0.00 0.00 0.00 | 0.16 | 0.06 |
| F4 | 1.97 | 1.11 −1.51 −0.62 | 0.48 | 0.01 |
| F42 | 2.03 | 1.33 1.48 −0.42 | 0.11 | −0.01 |
| F15 | 2.04 | 0.78 0.10 1.88 | 0.09 | −0.01 |
| F3 | 2.06 | −1.32 −1.43 0.69 | 0.05 | 0.00 |
| F47 | 2.07 | −0.69 0.12 −1.95 | 0.06 | 0.00 |
| F37 | 2.11 | −1.27 1.57 0.63 | 0.05 | 0.00 |
| Ni62 | 2.60 | 2.48 0.25 0.75 | 0.16 | −1.04 |
| Cs73 | 3.72 | −0.81 −3.04 −1.98 | 0.18 | 0.00 |
| Cs85 | 3.81 | −0.73 3.21 −1.92 | 0.08 | 0.00 |
| Cs90 | 3.83 | −1.96 0.10 3.29 | 0.06 | 0.00 |
| Cs77 | 3.84 | 2.40 0.08 −2.99 | 0.05 | 0.00 |
| Cs75 | 3.85 | 1.15 −2.97 2.17 | 0.05 | 0.00 |
| Cs82 | 3.87 | −3.79 0.10 −0.81 | 0.08 | 0.00 |
| F7 | 4.56 | 3.82 1.61 1.89 | 0.35 | 0.00 |
| Ni63 | 5.90 | −3.86 0.11 −4.46 | 0.01 | 1.64 |

VASP's levels round the last filled one were these, in eV.

```
 spin component 1
 k-point     1 :       0.1880   -0.2300   -0.2080
  band No.  band energies     occupation
    342       0.1024      1.00000
    343       0.2858      1.00000
    344       1.1635      1.00000
    345       2.0778      1.00000
    346       2.1138      1.00000
    347       3.1354      1.00000
    348       4.7289      0.23710
    349       4.7347      0.12978
    350       5.0593      0.00000
    351       5.2136      0.00000
    352       5.2176      0.00000
    353       5.4192      0.00000
 spin component 2
 k-point     1 :       0.1880   -0.2300   -0.2080
  band No.  band energies     occupation
    342       0.8392      1.00000
    343       0.9412      1.00000
    344       1.2787      1.00000
    345       1.3745      1.00000
    346       1.8605      1.00000
    347       4.7256      0.31353
    348       4.7308      0.19672
    349       4.7352      0.12287
    350       5.1305      0.00000
    351       5.2438      0.00000
    352       5.2505      0.00000
    353       5.3541      0.00000
```

The mean potential at the atoms differs from the perfect cell's so that −0.127 eV is added to each, and the perfect cell's highest filled level, −0.727 eV, is taken away. The shares are from VASP's projections on the atoms.

| Spin | Band | Level (eV) | Filling | Atoms spanned | Largest shares |
|---|---|---|---|---|---|
| up | 342 | 0.70 | 1.00 | 2.5 | Ni64 48%, Ni66 41% |
| up | 343 | 0.89 | 1.00 | 1.2 | Ni66 90% |
| up | 344 | 1.76 | 1.00 | 1.2 | Ni62 93% |
| up | 345 | 2.68 | 1.00 | 1.2 | Ni62 93%, Sc60 3% |
| up | 346 | 2.71 | 1.00 | 1.1 | Ni62 96% |
| up | 347 | 3.73 | 1.00 | 1.3 | Ni62 87%, Sc60 5%, F7 4% |
| up | 348 | 5.33 | 0.24 | 1.8 | Ni66 73%, Ni64 18% |
| up | 349 | 5.33 | 0.13 | 1.8 | Ni64 73%, Ni66 18% |
| down | 342 | 1.44 | 1.00 | 1.6 | Ni62 77%, F8 7%, F18 7% |
| down | 343 | 1.54 | 1.00 | 1.2 | Ni62 93% |
| down | 344 | 1.88 | 1.00 | 1.1 | Ni62 93% |
| down | 345 | 1.97 | 1.00 | 1.1 | Ni62 95% |
| down | 346 | 2.46 | 1.00 | 1.2 | Ni62 90%, F7 5% |
| down | 347 | 5.33 | 0.31 | 2.1 | Ni61 66%, Ni63 21%, Ni65 3% |
| down | 348 | 5.33 | 0.20 | 2.5 | Ni63 57%, Ni61 25%, Ni65 9% |
| down | 349 | 5.33 | 0.12 | 1.6 | Ni65 78%, Ni63 13%, F41 3% |

The orbital that holds the electron, or part of it, spans 2.5 atoms and lies near the conduction band's edge, so the electron has gone to the band. From this start the defect doesn't localise that carrier, so this isn't counted as a charge state of its own. The carrier is taken as free, which leaves out any weaker binding.

##### Its transition levels

Its lowest states cross where E_F = (0.10 − (−4.26))/1 = 4.36 eV, from +1 to 0.

#### The Li-on-Mg substitute, on site Mg1

##### Charge +1

VASP printed this energy after each step of the relaxation, in eV, and then these last iterations.

```
   1 F= -.10014753E+04 E0= -.10014675E+04  d E =-.155975E-01  mag=    -0.8811
   1 F= -.10016388E+04 E0= -.10016308E+04  d E =-.100164E+04  mag=    -0.8801
   2 F= -.10015539E+04 E0= -.10015459E+04  d E =-.100155E+04  mag=    -0.8914
   3 F= -.99969358E+03 E0= -.99968632E+03  d E =-.999694E+03  mag=    -0.8816
   4 F= -.99609818E+03 E0= -.99609065E+03  d E =-.996098E+03  mag=    -0.8170
   5 F= -.10002560E+04 E0= -.10002497E+04  d E =-.100026E+04  mag=    -0.8136
   6 F= -.10004784E+04 E0= -.10004722E+04  d E =-.100048E+04  mag=    -0.7779
   7 F= -.10005819E+04 E0= -.10005753E+04  d E =-.100058E+04  mag=    -0.8941
   8 F= -.10000818E+04 E0= -.10000746E+04  d E =-.100008E+04  mag=    -1.0847
   9 F= -.10007421E+04 E0= -.10007352E+04  d E =-.100074E+04  mag=    -0.9871
  10 F= -.10008227E+04 E0= -.10008161E+04  d E =-.100082E+04  mag=    -0.8738
  11 F= -.10007756E+04 E0= -.10007704E+04  d E =-.100078E+04  mag=    -0.4972
  12 F= -.99833632E+03 E0= -.99833088E+03  d E =-.998336E+03  mag=    -0.5421
   1 F= -.99910113E+03 E0= -.99909886E+03  d E =-.452863E-02  mag=     0.0000
   1 F= -.10016670E+04 E0= -.10016607E+04  d E =-.126176E-01  mag=    -0.8957
   1 F= -.10016639E+04 E0= -.10016560E+04  d E =-.159052E-01  mag=    -0.8931
   1 F= -.10016668E+04 E0= -.10016588E+04  d E =-.100167E+04  mag=    -0.9308
   2 F= -.10000878E+04 E0= -.10000800E+04  d E =-.100009E+04  mag=    -0.8193
   3 F= -.10013917E+04 E0= -.10013837E+04  d E =-.100139E+04  mag=    -0.9905
   4 F= -.10016318E+04 E0= -.10016239E+04  d E =-.100163E+04  mag=    -1.0145
   5 F= -.10016633E+04 E0= -.10016555E+04  d E =-.100166E+04  mag=    -0.9836
   6 F= -.10012246E+04 E0= -.10012180E+04  d E =-.100122E+04  mag=    -1.3657
   7 F= -.10010163E+04 E0= -.10010103E+04  d E =-.100102E+04  mag=    -0.9500
   8 F= -.10016282E+04 E0= -.10016205E+04  d E =-.100163E+04  mag=    -1.1450
   9 F= -.10014860E+04 E0= -.10014784E+04  d E =-.100149E+04  mag=    -1.2276
  10 F= -.10006967E+04 E0= -.10006900E+04  d E =-.100070E+04  mag=    -1.5847
  11 F= -.99814729E+03 E0= -.99814056E+03  d E =-.998147E+03  mag=    -1.5278
  12 F= -.10009517E+04 E0= -.10009446E+04  d E =-.100095E+04  mag=    -1.4282
   1 F= -.10009757E+04 E0= -.10009691E+04  d E =-.130724E-01  mag=    -1.4084
   1 F= -.10016840E+04 E0= -.10016764E+04  d E =-.151716E-01  mag=    -0.9266

       N       E                     dE             d eps       ncg     rms          rms(c)
DAV:   1    -0.100169551295E+04   -0.10017E+04   -0.87195E-02   824   0.170E-01    0.578E+00
DAV:   2    -0.100168213027E+04    0.13383E-01   -0.18962E-02   976   0.505E-01    0.250E+00
DAV:   3    -0.100168376326E+04   -0.16330E-02   -0.44562E-02   880   0.264E-01    0.166E+00
DAV:   4    -0.100168399665E+04   -0.23339E-03   -0.33098E-03   864   0.208E-01
   1 F= -.10016840E+04 E0= -.10016764E+04  d E =-.151716E-01  mag=    -0.9266

  free  energy   TOTEN  =     -1001.68399665 eV
  energy  without entropy=    -1001.66882503  energy(sigma->0) =    -1001.67641084
```

It started from the neutral state's atoms. In 30 steps F fell by 0.21 eV, E0 ended at −1001.6764 eV, and the largest force ended at 0.161 eV/Å. The cell's moment is −0.97 μB, against 0.00 without the defect. The last 15 of those steps, a run of their own, and the second sampling of k took 431 min of wall time on 16 CPU cores.

Its atoms are Li 1, F 2 to 55, Mg 56 to 60, Ni 61 to 66, Zn 67 to 72 and Cs 73 to 90. These are the relaxed atoms nearest to the defect, and any others that moved far, with the moments that VASP found in their spheres.

| Atom | From the defect (Å) | Offset x, y, z (Å) | Moved (Å) | Moment (μB) |
|---|---|---|---|---|
| Li1 (the defect's) | 0.00 | 0.00 0.00 0.00 | 0.12 | 0.00 |
| F4 | 2.00 | −1.08 −1.52 0.73 | 0.11 | 0.00 |
| F48 | 2.02 | −0.43 0.07 −1.98 | 0.11 | 0.00 |
| F38 | 2.10 | −1.06 1.66 0.73 | 0.12 | −0.01 |
| F5 | 2.12 | 1.71 −1.22 −0.31 | 0.14 | −0.11 |
| F16 | 2.26 | 1.24 0.06 1.88 | 0.20 | −0.15 |
| F43 | 2.26 | 1.79 1.35 −0.29 | 0.22 | −0.15 |
| Ni62 | 2.75 | 2.66 0.07 0.70 | 0.03 | −2.26 |
| Cs82 | 3.48 | −3.39 0.07 −0.76 | 0.12 | 0.00 |
| Cs73 | 3.49 | −0.45 −2.92 −1.85 | 0.07 | 0.00 |
| Cs85 | 3.59 | −0.45 3.06 −1.83 | 0.08 | 0.00 |
| Cs90 | 3.63 | −1.67 0.07 3.22 | 0.06 | 0.00 |
| Cs75 | 3.92 | 1.24 −3.01 2.18 | 0.07 | 0.00 |
| Cs77 | 3.92 | 2.52 0.06 −3.00 | 0.05 | 0.00 |
| Ni64 | 5.84 | −4.89 3.12 0.70 | 0.00 | −1.95 |

VASP's levels round the last filled one were these, in eV.

```
 spin component 1
 k-point     1 :       0.1880   -0.2300   -0.2080
  band No.  band energies     occupation
    336      -1.1196      1.00000
    337      -1.1029      1.00000
    338      -1.0902      1.00000
    339      -1.0603      1.00000
    340      -0.7841      0.92184
    341      -0.7673      0.59097
    342       0.3524      0.00000
    343       1.4369      0.00000
    344       2.1034      0.00000
    345       3.9127      0.00000
    346       3.9746      0.00000
    347       4.0387      0.00000
 spin component 2
 k-point     1 :       0.1880   -0.2300   -0.2080
  band No.  band energies     occupation
    336      -1.1766      1.00000
    337      -1.1696      1.00000
    338      -1.1619      1.00000
    339      -1.0954      1.00000
    340      -0.8087      0.99920
    341      -0.7844      0.92505
    342      -0.7663      0.56294
    343       4.0235      0.00000
    344       4.1247      0.00000
    345       4.1403      0.00000
    346       4.2163      0.00000
    347       4.2350      0.00000
```

The mean potential at the atoms differs from the perfect cell's so that +0.153 eV is added to each, and the perfect cell's highest filled level, −0.727 eV, is taken away. The shares are from VASP's projections on the atoms.

| Spin | Band | Level (eV) | Filling | Atoms spanned | Largest shares |
|---|---|---|---|---|---|
| up | 341 | 0.11 | 0.59 | 3.3 | Ni64 48%, Ni66 26%, F37 3% |
| up | 342 | 1.23 | 0.00 | 1.3 | Ni62 86%, F43 4%, F16 4% |
| up | 343 | 2.32 | 0.00 | 2 | Ni62 70%, F16 9%, F43 8% |
| up | 344 | 2.98 | 0.00 | 1.7 | Ni62 76%, F5 9%, F8 7% |
| up | 345 | 4.79 | 0.00 | 1.3 | Ni64 87%, F37 3%, F7 3% |
| up | 346 | 4.86 | 0.00 | 1.3 | Ni66 87%, F41 3%, F44 3% |
| up | 347 | 4.92 | 0.00 | 1.3 | Ni64 87%, F23 4%, F26 4% |
| down | 341 | 0.10 | 0.92 | 4.2 | Ni61 37%, Ni63 30%, Ni65 12% |
| down | 342 | 0.11 | 0.56 | 3.8 | Ni63 46%, Ni61 20%, Ni65 11% |
| down | 343 | 4.90 | 0.00 | 1.3 | Ni63 88%, F46 4%, F35 4% |
| down | 344 | 5.01 | 0.00 | 1.4 | Ni63 86%, F33 3%, F32 3% |
| down | 345 | 5.02 | 0.00 | 1.4 | Ni65 86%, F42 4%, F54 4% |
| down | 346 | 5.10 | 0.00 | 1.3 | Ni61 88%, F18 4%, F6 4% |
| down | 347 | 5.12 | 0.00 | 1.3 | Ni65 88%, F10 3%, F53 3% |

The orbital that holds the hole, or part of it, spans 3.3 atoms and lies near the valence band's edge, so the hole has gone to the band. From this start the defect doesn't localise that carrier, so this isn't counted as a charge state of its own. The carrier is taken as free, which leaves out any weaker binding.

##### Charge 0

VASP printed this energy after each step of the relaxation, in eV, and then these last iterations.

```
   1 F= -.10020697E+04 E0= -.10020697E+04  d E =-.476944E-31  mag=    -1.0003
   1 F= -.10021881E+04 E0= -.10021881E+04  d E =-.100219E+04  mag=     1.0004
   2 F= -.10023767E+04 E0= -.10023767E+04  d E =-.100238E+04  mag=     1.0004
   3 F= -.10024296E+04 E0= -.10024296E+04  d E =-.100243E+04  mag=     1.0002
   4 F= -.10024375E+04 E0= -.10024375E+04  d E =-.100244E+04  mag=     0.9998
   5 F= -.10024439E+04 E0= -.10024439E+04  d E =-.100244E+04  mag=     0.9998
   6 F= -.10024460E+04 E0= -.10024460E+04  d E =-.100245E+04  mag=     0.9996
   7 F= -.10024479E+04 E0= -.10024479E+04  d E =-.100245E+04  mag=     1.0001
   8 F= -.10024503E+04 E0= -.10024503E+04  d E =-.100245E+04  mag=     1.0003
   9 F= -.10024504E+04 E0= -.10024504E+04  d E =-.100245E+04  mag=     1.0002
  10 F= -.10024512E+04 E0= -.10024512E+04  d E =-.100245E+04  mag=     1.0002
   1 F= -.10024519E+04 E0= -.10024519E+04  d E =-.372878E-31  mag=     1.0000

       N       E                     dE             d eps       ncg     rms          rms(c)
...
DAV:   3    -0.100248018515E+04    0.26689E-01   -0.18793E-02  1552   0.428E-01    0.772E-01
DAV:   4    -0.100244961966E+04    0.30565E-01   -0.11200E-01  1984   0.108E+00    0.155E-01
DAV:   5    -0.100245316977E+04   -0.35501E-02   -0.39672E-02  1512   0.430E-01    0.253E-01
DAV:   6    -0.100245286577E+04    0.30400E-03   -0.12072E-03  1368   0.993E-02    0.209E-01
DAV:   7    -0.100245199269E+04    0.87308E-03   -0.32753E-03  1872   0.327E-01    0.882E-02
DAV:   8    -0.100245194554E+04    0.47147E-04   -0.17371E-03  1456   0.149E-01
   1 F= -.10024519E+04 E0= -.10024519E+04  d E =-.372878E-31  mag=     1.0000

  free  energy   TOTEN  =     -1002.45194554 eV
  energy  without entropy=    -1002.45194554  energy(sigma->0) =    -1002.45194554
```

It has 1 hole more than the nominal charges would give. It started from PET-MAD's structure, with the bonds round one or two ions bent to hold the extra charge, slightly shaken. In 12 steps F fell by 0.38 eV, E0 ended at −1002.4520 eV, and the largest force ended at 0.044 eV/Å. The cell's moment is 1.00 μB, against 0.00 without the defect. The relaxation and the second sampling of k took 40 min of wall time on 16 CPU cores.

Its atoms are Li 1, F 2 to 55, Mg 56 to 60, Ni 61 to 66, Zn 67 to 72 and Cs 73 to 90. These are the relaxed atoms nearest to the defect, and any others that moved far, with the moments that VASP found in their spheres.

| Atom | From the defect (Å) | Offset x, y, z (Å) | Moved (Å) | Moment (μB) |
|---|---|---|---|---|
| Li1 (the defect's) | 0.00 | 0.00 0.00 0.00 | 0.11 | 0.00 |
| F4 | 1.99 | −1.08 −1.51 0.72 | 0.12 | 0.00 |
| F48 | 2.03 | −0.42 0.09 −1.98 | 0.12 | 0.00 |
| F38 | 2.10 | −1.06 1.67 0.71 | 0.12 | 0.00 |
| F5 | 2.12 | 1.70 −1.23 −0.33 | 0.15 | −0.06 |
| F16 | 2.24 | 1.23 0.08 1.87 | 0.20 | −0.02 |
| F43 | 2.24 | 1.81 1.31 −0.25 | 0.28 | 0.05 |
| Ni62 | 2.75 | 2.66 0.06 0.68 | 0.03 | −0.94 |
| Cs73 | 3.49 | −0.46 −2.91 −1.86 | 0.08 | 0.00 |
| Cs82 | 3.49 | −3.40 0.08 −0.77 | 0.12 | 0.00 |
| Cs90 | 3.61 | −1.67 0.08 3.20 | 0.07 | 0.00 |
| Cs85 | 3.61 | −0.47 3.07 −1.85 | 0.08 | 0.00 |
| Cs75 | 3.89 | 1.22 −3.00 2.16 | 0.06 | 0.00 |
| Cs77 | 3.91 | 2.51 0.06 −3.00 | 0.04 | 0.00 |

VASP's levels round the last filled one were these, in eV.

```
 spin component 1
 k-point     1 :       0.1880   -0.2300   -0.2080
  band No.  band energies     occupation
    337      -0.8575      1.00000
    338      -0.8312      1.00000
    339      -0.7815      1.00000
    340      -0.7589      1.00000
    341      -0.7423      1.00000
    342      -0.7226      1.00000
    343       1.6025      0.00000
    344       2.7748      0.00000
    345       4.7556      0.00000
    346       4.7724      0.00000
    347       4.7899      0.00000
    348       4.8053      0.00000
 spin component 2
 k-point     1 :       0.1880   -0.2300   -0.2080
  band No.  band energies     occupation
    336      -0.8120      1.00000
    337      -0.7999      1.00000
    338      -0.7936      1.00000
    339      -0.7904      1.00000
    340      -0.7610      1.00000
    341      -0.7565      1.00000
    342       0.2167      0.00000
    343       4.7338      0.00000
    344       4.7389      0.00000
    345       4.7468      0.00000
    346       4.7487      0.00000
    347       4.7631      0.00000
```

The mean potential at the atoms differs from the perfect cell's so that +0.079 eV is added to each, and the perfect cell's highest filled level, −0.727 eV, is taken away. The shares are from VASP's projections on the atoms.

| Spin | Band | Level (eV) | Filling | Atoms spanned | Largest shares |
|---|---|---|---|---|---|
| up | 342 | 0.08 | 1.00 | 2.1 | Ni64 68%, Ni66 6%, F37 5% |
| up | 343 | 2.41 | 0.00 | 1.8 | Ni62 74%, F43 8%, F19 7% |
| up | 344 | 3.58 | 0.00 | 1.5 | Ni62 81%, F5 6%, F8 5% |
| down | 341 | 0.05 | 1.00 | 2.2 | Ni63 67%, Ni65 6%, F46 5% |
| down | 342 | 1.02 | 0.00 | 2.5 | Ni62 61%, F43 13%, F19 11% |

E_defect − E_perfect = −1002.4520 − (−1008.4808) = 6.029 eV.

With the second sampling of k the same atoms gave this.

```
   1 F= -.10023783E+04 E0= -.10023783E+04  d E =-.138185E-13  mag=     1.0000
```

There the difference is −1002.3783 − (−1008.4069) = 6.029 eV. The error bar is √(0.000² + 0.001²), which is rounded to 0.01 eV.

Against the pure elements, with E_F = 0, E_f = 6.029 + (−4.028) − (−2.315) = 4.32 ± 0.01 eV. It becomes 4.32 + (−9.39) − (−5.28) = 0.21 eV when F-rich and 4.32 + (−3.62) − (−2.34) = 3.03 eV when F-poor.

##### Charge −1

VASP printed this energy after each step of the relaxation, in eV, and then these last iterations.

```
   1 F= -.10020880E+04 E0= -.10020880E+04  d E =-.354580E-11  mag=     0.0000
   1 F= -.10024270E+04 E0= -.10024270E+04  d E =-.100243E+04  mag=    -0.0003
   2 F= -.10026481E+04 E0= -.10026481E+04  d E =-.100265E+04  mag=     0.0000
   3 F= -.10026742E+04 E0= -.10026742E+04  d E =-.100267E+04  mag=     0.0001
   4 F= -.10026845E+04 E0= -.10026845E+04  d E =-.100268E+04  mag=    -0.0001
   5 F= -.10026859E+04 E0= -.10026859E+04  d E =-.100269E+04  mag=    -0.0000
   6 F= -.10026867E+04 E0= -.10026867E+04  d E =-.100269E+04  mag=     0.0000
   7 F= -.10026868E+04 E0= -.10026868E+04  d E =-.100269E+04  mag=     0.0000
   8 F= -.10026873E+04 E0= -.10026873E+04  d E =-.100269E+04  mag=     0.0000
   9 F= -.10026872E+04 E0= -.10026872E+04  d E =-.100269E+04  mag=     0.0000
   1 F= -.10026884E+04 E0= -.10026884E+04  d E =-.213819E-33  mag=    -0.0000
   1 F= -.10026736E+04 E0= -.10026736E+04  d E =-.856158E-25  mag=     0.0000
   1 F= -.10026875E+04 E0= -.10026875E+04  d E =-.166862E-34  mag=     0.0000

       N       E                     dE             d eps       ncg     rms          rms(c)
...
DAV:   9    -0.100269155288E+04    0.20985E-01   -0.77952E-02  2224   0.124E+00    0.204E-01
DAV:  10    -0.100268859779E+04    0.29551E-02   -0.34899E-02  2024   0.939E-01    0.203E-01
DAV:  11    -0.100268850633E+04    0.91456E-04   -0.16854E-02  1760   0.325E-01    0.210E-01
DAV:  12    -0.100268783418E+04    0.67215E-03   -0.47860E-03  1784   0.239E-01    0.109E-01
DAV:  13    -0.100268764734E+04    0.18684E-03   -0.31568E-03  1576   0.191E-01    0.132E-01
DAV:  14    -0.100268751122E+04    0.13612E-03   -0.12253E-03  1424   0.149E-01
   1 F= -.10026875E+04 E0= -.10026875E+04  d E =-.166862E-34  mag=     0.0000

  free  energy   TOTEN  =     -1002.68751122 eV
  energy  without entropy=    -1002.68751122  energy(sigma->0) =    -1002.68751122
```

At this charge every ion could keep its nominal one. It started from the perfect crystal's positions, slightly shaken. In 13 steps F fell by 0.60 eV, E0 ended at −1002.6875 eV, and the largest force ended at 0.031 eV/Å. The cell's moment is 0.00 μB, against 0.00 without the defect. The relaxation and the second sampling of k took 36 min of wall time on 16 CPU cores.

Its atoms are Li 1, F 2 to 55, Mg 56 to 60, Ni 61 to 66, Zn 67 to 72 and Cs 73 to 90. These are the relaxed atoms nearest to the defect, and any others that moved far, with the moments that VASP found in their spheres.

| Atom | From the defect (Å) | Offset x, y, z (Å) | Moved (Å) | Moment (μB) |
|---|---|---|---|---|
| Li1 (the defect's) | 0.00 | 0.00 0.00 0.00 | 0.05 | 0.00 |
| F5 | 2.07 | 1.53 −1.34 −0.41 | 0.10 | −0.04 |
| F43 | 2.10 | 1.54 1.36 −0.41 | 0.11 | −0.04 |
| F16 | 2.11 | 1.00 0.01 1.86 | 0.11 | −0.04 |
| F4 | 2.12 | −1.23 −1.59 0.68 | 0.12 | 0.00 |
| F38 | 2.13 | −1.23 1.60 0.68 | 0.12 | 0.00 |
| F48 | 2.13 | −0.59 0.01 −2.05 | 0.12 | 0.00 |
| Ni62 | 2.60 | 2.52 0.01 0.62 | 0.05 | −1.80 |
| Cs73 | 3.55 | −0.57 −2.96 −1.87 | 0.11 | 0.00 |
| Cs85 | 3.56 | −0.57 2.97 −1.87 | 0.11 | 0.00 |
| Cs82 | 3.58 | −3.49 0.01 −0.80 | 0.16 | 0.00 |
| Cs90 | 3.61 | −1.77 0.01 3.14 | 0.10 | 0.00 |
| Cs77 | 3.79 | 2.37 0.01 −2.97 | 0.08 | 0.00 |
| Cs75 | 3.82 | 1.14 −2.99 2.08 | 0.08 | 0.00 |

VASP's levels round the last filled one were these, in eV.

```
 spin component 1
 k-point     1 :       0.1880   -0.2300   -0.2080
  band No.  band energies     occupation
    337      -0.8349      1.00000
    338      -0.8158      1.00000
    339      -0.7976      1.00000
    340      -0.3663      1.00000
    341      -0.2878      1.00000
    342      -0.2868      1.00000
    343       4.6888      0.00000
    344       4.7029      0.00000
    345       4.7108      0.00000
    346       4.7218      0.00000
    347       5.2100      0.00000
    348       5.2132      0.00000
 spin component 2
 k-point     1 :       0.1880   -0.2300   -0.2080
  band No.  band energies     occupation
    337      -0.8767      1.00000
    338      -0.8587      1.00000
    339      -0.8435      1.00000
    340      -0.8301      1.00000
    341      -0.3872      1.00000
    342      -0.3819      1.00000
    343       4.6411      0.00000
    344       4.6428      0.00000
    345       4.6658      0.00000
    346       4.6743      0.00000
    347       4.6804      0.00000
    348       4.7100      0.00000
```

The mean potential at the atoms differs from the perfect cell's so that +0.021 eV is added to each, and the perfect cell's highest filled level, −0.727 eV, is taken away. The shares are from VASP's projections on the atoms.

| Spin | Band | Level (eV) | Filling | Atoms spanned | Largest shares |
|---|---|---|---|---|---|
| up | 340 | 0.38 | 1.00 | 1.6 | Ni62 79%, F16 5%, F5 5% |
| up | 341 | 0.46 | 1.00 | 1.6 | Ni62 77%, F5 8%, F43 5% |
| up | 342 | 0.46 | 1.00 | 1.7 | Ni62 77%, F16 8%, F43 5% |
| up | 343 | 5.44 | 0.00 | 1.5 | Ni64 81%, Ni66 9%, F23 3% |
| down | 341 | 0.36 | 1.00 | 3.6 | Ni62 44%, F5 18%, F16 18% |
| down | 342 | 0.37 | 1.00 | 3.6 | Ni62 45%, F43 24%, F19 12% |
| down | 343 | 5.39 | 0.00 | 1.3 | Ni65 87%, F51 3%, F50 3% |
| down | 344 | 5.39 | 0.00 | 1.3 | Ni65 87%, F10 3%, F53 3% |

VASP's potentials at the atoms were these, in eV.

```
       1 -28.2580       2 -82.0216       3 -82.1723       4 -81.3813       5 -80.8912
       6 -81.8979       7 -81.7432       8 -81.6414       9 -81.6703      10 -81.7456
      11 -82.1067      12 -81.9514      13 -82.1143      14 -81.8557      15 -81.7481
      16 -80.8622      17 -81.8225      18 -81.7314      19 -81.6452      20 -82.0890
      21 -82.2179      22 -82.0848      23 -81.7296      24 -81.8934      25 -81.7265
      26 -81.8729      27 -81.8062      28 -81.7285      29 -82.1201      30 -81.9716
      31 -82.0819      32 -81.8590      33 -81.6977      34 -81.7222      35 -81.8671
      36 -81.7146      37 -81.7772      38 -81.3550      39 -82.1526      40 -82.0023
      41 -81.7362      42 -81.9126      43 -80.8785      44 -81.7697      45 -81.8129
      46 -81.7167      47 -82.0609      48 -80.9882      49 -82.0767      50 -81.8729
      51 -81.7403      52 -81.7229      53 -81.9157      54 -81.7208      55 -81.8718
      56 -41.6740      57 -41.6361      58 -41.4110      59 -41.6302      60 -41.6654
      61 -95.5611      62 -94.9988      63 -95.5403      64 -95.5303      65 -95.5880
      66 -95.5239      67 -41.8298      68 -41.8866      69 -41.7466      70 -41.9566
      71 -41.7656      72 -41.9559      73 -53.5115      74 -53.7684      75 -53.6040
      76 -53.6052      77 -53.5536      78 -53.6943      79 -53.6840      80 -53.6540
      81 -53.7608      82 -53.6572      83 -53.7129      84 -53.6619      85 -53.5041
      86 -53.7454      87 -53.6018      88 -53.6068      89 -53.7329      90 -53.5405
```

The point-charge model gives +0.302 eV for the images. Beyond 5.94 Å the 44 far atoms' potentials differ from the model's by +0.018 V, with a scatter of 0.023 V. So E_corr = 0.302 − (−1)(0.018) = +0.320 eV.

E_defect − E_perfect = −1002.6875 − (−1008.4808) = 5.793 eV.

With the second sampling of k the same atoms gave this.

```
   1 F= -.10026131E+04 E0= -.10026131E+04  d E =-.932340E-18  mag=     0.0001
```

There the difference is −1002.6131 − (−1008.4069) = 5.794 eV. The error bar is √(0.001² + 0.023² + 0.002²), which is rounded to 0.02 eV.

Against the pure elements, with E_F = 0, E_f = 5.793 + (0.320) + (−4.028) − (−2.315) + (−1)(−0.714) = 5.11 ± 0.02 eV. It becomes 5.11 + (−9.39) − (−5.28) = 1.00 eV when F-rich and 5.11 + (−3.62) − (−2.34) = 3.83 eV when F-poor.

##### Its transition levels

Its lowest states cross where E_F = (5.11 − (4.32))/1 = 0.80 eV, from 0 to −1.

#### The Sc-on-Ni substitute, on site Ni1

##### Charge +1

VASP printed this energy after each step of the relaxation, in eV, and then these last iterations.

```
   1 F= -.10160472E+04 E0= -.10160472E+04  d E =-.126666E-17  mag=    -2.0000
   1 F= -.10163150E+04 E0= -.10163150E+04  d E =-.101632E+04  mag=    -1.9997
   2 F= -.10165827E+04 E0= -.10165827E+04  d E =-.101658E+04  mag=    -2.0001
   3 F= -.10166006E+04 E0= -.10166006E+04  d E =-.101660E+04  mag=    -2.0000
   4 F= -.10166077E+04 E0= -.10166077E+04  d E =-.101661E+04  mag=    -2.0000
   5 F= -.10166090E+04 E0= -.10166090E+04  d E =-.101661E+04  mag=    -2.0000
   6 F= -.10166090E+04 E0= -.10166090E+04  d E =-.101661E+04  mag=    -2.0000
   7 F= -.10166089E+04 E0= -.10166089E+04  d E =-.101661E+04  mag=    -2.0001
   1 F= -.10166092E+04 E0= -.10166092E+04  d E =-.853332E-24  mag=    -2.0000

       N       E                     dE             d eps       ncg     rms          rms(c)
...
DAV:   6    -0.101661092620E+04    0.13094E-05   -0.19639E-03  1568   0.139E-01    0.205E-01
DAV:   7    -0.101661017635E+04    0.74986E-03   -0.13222E-03  1600   0.217E-01    0.123E-01
DAV:   8    -0.101660986834E+04    0.30801E-03   -0.41768E-03  2080   0.238E-01    0.134E-01
DAV:   9    -0.101660953239E+04    0.33595E-03   -0.80981E-04  1144   0.125E-01    0.921E-02
DAV:  10    -0.101660925381E+04    0.27857E-03   -0.15456E-03  1560   0.184E-01    0.338E-02
DAV:  11    -0.101660924451E+04    0.93096E-05   -0.76937E-04  1056   0.900E-02
   1 F= -.10166092E+04 E0= -.10166092E+04  d E =-.853332E-24  mag=    -2.0000

  free  energy   TOTEN  =     -1016.60924451 eV
  energy  without entropy=    -1016.60924451  energy(sigma->0) =    -1016.60924451
```

At this charge every ion could keep its nominal one. It started from the perfect crystal's positions, slightly shaken. In 9 steps F fell by 0.56 eV, E0 ended at −1016.6092 eV, and the largest force ended at 0.026 eV/Å. The cell's moment is −2.00 μB, against 0.00 without the defect. The relaxation and the second sampling of k took 35 min of wall time on 16 CPU cores.

Its atoms are F 1 to 54, Mg 55 to 60, Sc 61, Ni 62 to 66, Zn 67 to 72 and Cs 73 to 90. These are the relaxed atoms nearest to the defect, and any others that moved far, with the moments that VASP found in their spheres.

| Atom | From the defect (Å) | Offset x, y, z (Å) | Moved (Å) | Moment (μB) |
|---|---|---|---|---|
| Sc61 (the defect's) | 0.00 | 0.00 0.00 0.00 | 0.03 | 0.00 |
| F16 | 2.01 | −1.08 1.33 −1.04 | 0.03 | 0.00 |
| F13 | 2.01 | −1.08 −1.33 −1.04 | 0.03 | 0.00 |
| F5 | 2.01 | −1.62 0.00 1.19 | 0.03 | 0.00 |
| F17 | 2.01 | 1.67 0.00 −1.12 | 0.01 | 0.00 |
| F14 | 2.02 | 1.14 1.29 1.06 | 0.01 | 0.00 |
| F27 | 2.02 | 1.14 −1.29 1.05 | 0.01 | 0.00 |
| Mg56 | 2.84 | 2.75 0.00 0.69 | 0.12 | 0.00 |
| Zn68 | 2.86 | −2.79 0.00 −0.63 | 0.17 | 0.00 |
| Cs77 | 3.76 | −1.40 3.14 1.53 | 0.10 | 0.00 |
| Cs87 | 3.76 | −0.16 −0.01 −3.76 | 0.11 | 0.00 |
| Cs83 | 3.77 | −1.40 −3.14 1.53 | 0.11 | 0.00 |
| Cs76 | 3.78 | 0.16 0.00 3.78 | 0.10 | 0.00 |
| Cs74 | 3.78 | 1.45 3.14 −1.52 | 0.11 | 0.00 |

VASP's levels round the last filled one were these, in eV.

```
 spin component 1
 k-point     1 :       0.1880   -0.2300   -0.2080
  band No.  band energies     occupation
    336      -0.6793      1.00000
    337      -0.6700      1.00000
    338      -0.6559      1.00000
    339      -0.6513      1.00000
    340      -0.6291      1.00000
    341      -0.6191      1.00000
    342       4.8183      0.00000
    343       4.8233      0.00000
    344       4.8278      0.00000
    345       4.8700      0.00000
    346       4.8762      0.00000
    347       4.8922      0.00000
 spin component 2
 k-point     1 :       0.1880   -0.2300   -0.2080
  band No.  band energies     occupation
    338      -0.7189      1.00000
    339      -0.7037      1.00000
    340      -0.6736      1.00000
    341      -0.6537      1.00000
    342      -0.6480      1.00000
    343      -0.6455      1.00000
    344       4.8206      0.00000
    345       4.8235      0.00000
    346       4.8257      0.00000
    347       4.8810      0.00000
    348       4.8872      0.00000
    349       4.8929      0.00000
```

The mean potential at the atoms differs from the perfect cell's so that +0.010 eV is added to each, and the perfect cell's highest filled level, −0.727 eV, is taken away. The shares are from VASP's projections on the atoms.

| Spin | Band | Level (eV) | Filling | Atoms spanned | Largest shares |
|---|---|---|---|---|---|
| up | 340 | 0.11 | 1.00 | 1.9 | Ni66 71%, F43 4%, F40 4% |
| up | 341 | 0.12 | 1.00 | 3.1 | Ni66 54%, Ni64 16%, Ni62 8% |
| up | 342 | 5.55 | 0.00 | 1.3 | Sc61 87% |
| down | 343 | 0.09 | 1.00 | 3.3 | Ni63 43%, Ni65 35%, F34 3% |
| down | 344 | 5.56 | 0.00 | 1.2 | Sc61 90% |

VASP's potentials at the atoms were these, in eV.

```
       1 -81.8725       2 -82.0157       3 -81.8647       4 -81.5252       5 -82.6486
       6 -81.5074       7 -81.6358       8 -81.6701       9 -81.5370      10 -81.9138
      11 -81.7451      12 -82.0941      13 -82.6095      14 -82.5372      15 -81.5016
      16 -82.6231      17 -82.5287      18 -81.6909      19 -81.8895      20 -82.0149
      21 -81.8605      22 -81.5281      23 -81.6852      24 -81.4870      25 -81.6580
      26 -81.6867      27 -82.5393      28 -82.1004      29 -81.9787      30 -81.9213
      31 -81.6378      32 -81.5369      33 -81.4956      34 -81.6435      35 -81.5127
      36 -81.6405      37 -81.9038      38 -82.3586      39 -81.9139      40 -81.5239
      41 -81.6850      42 -81.5831      43 -81.6350      44 -81.6559      45 -81.5205
      46 -82.2442      47 -81.7469      48 -82.2417      49 -81.6409      50 -81.5205
      51 -81.4984      52 -81.6389      53 -81.5101      54 -81.6172      55 -41.4330
      56 -42.0349      57 -41.3976      58 -41.4546      59 -41.4237      60 -41.4437
      61 -53.9549      62 -95.3539      63 -95.3382      64 -95.3329      65 -95.3369
      66 -95.3135      67 -41.7133      68 -42.4227      69 -41.7457      70 -41.7117
      71 -41.6829      72 -41.7200      73 -53.4158      74 -53.6490      75 -53.4824
      76 -53.6261      77 -53.6301      78 -53.4167      79 -53.4155      80 -53.6637
      81 -53.4585      82 -53.4112      83 -53.6143      84 -53.4574      85 -53.4415
      86 -53.5422      87 -53.6664      88 -53.4338      89 -53.4544      90 -53.4405
```

The point-charge model gives +0.302 eV for the images. Beyond 5.94 Å the 39 far atoms' potentials differ from the model's by +0.001 V, with a scatter of 0.020 V. So E_corr = 0.302 − (+1)(0.001) = +0.301 eV.

E_defect − E_perfect = −1016.6092 − (−1008.4808) = −8.128 eV.

With the second sampling of k the same atoms gave this.

```
   1 F= -.10165361E+04 E0= -.10165361E+04  d E =-.209082E-11  mag=    -2.0000
```

There the difference is −1016.5361 − (−1008.4069) = −8.129 eV. The error bar is √(0.001² + 0.020² + 0.000²), which is rounded to 0.02 eV.

Against the pure elements, with E_F = 0, E_f = −8.128 + (0.301) + (−10.116) − (−11.084) + (+1)(−0.714) = −7.57 ± 0.02 eV. It becomes −7.57 + (−5.81) − (−13.57) = 0.18 eV when F-rich and −7.57 + (−0.04) − (−4.76) = −2.86 eV when F-poor.

##### Charge 0

VASP printed this energy after each step of the relaxation, in eV, and then these last iterations.

```
   1 F= -.10114569E+04 E0= -.10114537E+04  d E =-.631197E-02  mag=    -1.4093
   1 F= -.10099565E+04 E0= -.10099489E+04  d E =-.100996E+04  mag=    -1.5252
   2 F= -.10075226E+04 E0= -.10075153E+04  d E =-.100752E+04  mag=    -1.8808
   3 F= -.99650506E+03 E0= -.99649653E+03  d E =-.996505E+03  mag=    -1.5103
   4 F= -.10066336E+04 E0= -.10066246E+04  d E =-.100663E+04  mag=    -1.5679
   5 F= -.10073206E+04 E0= -.10073132E+04  d E =-.100732E+04  mag=    -1.8648
   6 F= -.10069269E+04 E0= -.10069190E+04  d E =-.100693E+04  mag=    -1.5775
   7 F= -.10079297E+04 E0= -.10079228E+04  d E =-.100793E+04  mag=    -1.8389
   8 F= -.10086231E+04 E0= -.10086142E+04  d E =-.100862E+04  mag=    -1.6669
   9 F= -.10088570E+04 E0= -.10088476E+04  d E =-.100886E+04  mag=    -1.8023
  10 F= -.10090533E+04 E0= -.10090442E+04  d E =-.100905E+04  mag=    -2.0810
  11 F= -.10090112E+04 E0= -.10090036E+04  d E =-.100901E+04  mag=    -2.4369
  12 F= -.10086743E+04 E0= -.10086698E+04  d E =-.100867E+04  mag=    -2.5518
   1 F= -.10096459E+04 E0= -.10096387E+04  d E =-.144629E-01  mag=    -2.3970
   1 F= -.10101621E+04 E0= -.10101565E+04  d E =-.112182E-01  mag=    -2.4818
   1 F= -.10115189E+04 E0= -.10115136E+04  d E =-.101152E+04  mag=    -2.5382
   2 F= -.10114069E+04 E0= -.10114019E+04  d E =-.101141E+04  mag=    -2.7805
   3 F= -.10108665E+04 E0= -.10108610E+04  d E =-.101087E+04  mag=    -2.8894
   4 F= -.10116351E+04 E0= -.10116295E+04  d E =-.101164E+04  mag=    -2.7475
   5 F= -.10114788E+04 E0= -.10114726E+04  d E =-.101148E+04  mag=    -2.7383
   6 F= -.10107617E+04 E0= -.10107587E+04  d E =-.101076E+04  mag=    -2.8955
   7 F= -.10093366E+04 E0= -.10093334E+04  d E =-.100934E+04  mag=    -3.0000
   8 F= -.10107842E+04 E0= -.10107805E+04  d E =-.101078E+04  mag=    -2.8442
   9 F= -.10103250E+04 E0= -.10103250E+04  d E =-.101032E+04  mag=    -3.0000
  10 F= -.10111961E+04 E0= -.10111961E+04  d E =-.101120E+04  mag=    -3.0000
  11 F= -.10113771E+04 E0= -.10113771E+04  d E =-.101138E+04  mag=    -3.0000
  12 F= -.10115557E+04 E0= -.10115557E+04  d E =-.101156E+04  mag=    -3.0000
   1 F= -.10115592E+04 E0= -.10115592E+04  d E =-.886596E-24  mag=    -3.0000
   1 F= -.10116400E+04 E0= -.10116348E+04  d E =-.104853E-01  mag=    -2.7400

       N       E                     dE             d eps       ncg     rms          rms(c)
DAV:   1    -0.101165955062E+04   -0.10117E+04   -0.15322E-02  1080   0.336E-01    0.104E+01
DAV:   2    -0.101163500177E+04    0.24549E-01   -0.17415E-02  1232   0.560E-01    0.300E+00
DAV:   3    -0.101164171786E+04   -0.67161E-02   -0.22815E-02  1144   0.313E-01    0.202E+00
DAV:   4    -0.101164001051E+04    0.17073E-02   -0.17258E-03   816   0.152E-01
   1 F= -.10116400E+04 E0= -.10116348E+04  d E =-.104853E-01  mag=    -2.7400

  free  energy   TOTEN  =     -1011.64001051 eV
  energy  without entropy=    -1011.62952518  energy(sigma->0) =    -1011.63476785
```

It has 1 electron more than the nominal charges would give. It started from PET-MAD's structure, with the bonds round one or two ions bent to hold the extra charge, slightly shaken. In 29 steps F fell by 0.18 eV, E0 ended at −1011.6348 eV, and the largest force ended at 0.387 eV/Å. The cell's moment is −2.88 μB, against 0.00 without the defect. The last 15 of those steps, a run of their own, took 448 min of wall time on 16 CPU cores.

Its atoms are F 1 to 54, Mg 55 to 60, Sc 61, Ni 62 to 66, Zn 67 to 72 and Cs 73 to 90. These are the relaxed atoms nearest to the defect, and any others that moved far, with the moments that VASP found in their spheres.

| Atom | From the defect (Å) | Offset x, y, z (Å) | Moved (Å) | Moment (μB) |
|---|---|---|---|---|
| Sc61 (the defect's) | 0.00 | 0.00 0.00 0.00 | 0.03 | −0.18 |
| F5 | 2.01 | −1.63 0.00 1.18 | 0.03 | 0.00 |
| F27 | 2.03 | 1.14 −1.29 1.07 | 0.06 | 0.00 |
| F13 | 2.03 | −1.10 −1.33 −1.09 | 0.04 | 0.00 |
| F14 | 2.05 | 1.21 1.31 1.00 | 0.11 | 0.00 |
| F16 | 2.06 | −1.13 1.32 −1.09 | 0.06 | 0.00 |
| F17 | 2.06 | 1.72 −0.02 −1.13 | 0.09 | 0.00 |
| Mg56 | 2.88 | 2.80 −0.02 0.67 | 0.20 | 0.00 |
| Zn68 | 2.89 | −2.81 −0.03 −0.67 | 0.16 | 0.00 |
| Cs76 | 3.74 | 0.12 −0.01 3.74 | 0.10 | 0.00 |
| Cs77 | 3.75 | −1.36 3.16 1.48 | 0.14 | 0.00 |
| Cs83 | 3.78 | −1.42 −3.18 1.47 | 0.10 | 0.00 |
| Cs80 | 3.78 | 1.45 −3.16 −1.50 | 0.10 | 0.00 |
| Cs74 | 3.79 | 1.39 3.19 −1.50 | 0.16 | 0.00 |

VASP's levels round the last filled one were these, in eV.

```
 spin component 1
 k-point     1 :       0.1880   -0.2300   -0.2080
  band No.  band energies     occupation
    336      -0.2071      1.00000
    337       1.0842      1.00000
    338       1.2771      1.00000
    339       1.4948      1.00000
    340       1.7120      1.00000
    341       2.1470      1.00000
    342       4.7221      0.05758
    343       4.8230      0.00000
    344       4.8558      0.00000
    345       4.8679      0.00000
    346       4.8782      0.00000
    347       4.9821      0.00000
 spin component 2
 k-point     1 :       0.1880   -0.2300   -0.2080
  band No.  band energies     occupation
    339      -0.5103      1.00000
    340      -0.4484      1.00000
    341       1.6516      1.00000
    342       2.1104      1.00000
    343       2.6186      1.00000
    344       4.6913      0.72621
    345       4.7109      0.21621
    346       4.7753      0.00000
    347       4.7851      0.00000
    348       4.8997      0.00000
    349       4.9219      0.00000
    350       5.2895      0.00000
```

The mean potential at the atoms differs from the perfect cell's so that −0.050 eV is added to each, and the perfect cell's highest filled level, −0.727 eV, is taken away. The shares are from VASP's projections on the atoms.

| Spin | Band | Level (eV) | Filling | Atoms spanned | Largest shares |
|---|---|---|---|---|---|
| up | 336 | 0.47 | 1.00 | 1.4 | Ni64 86%, F33 3%, F26 3% |
| up | 337 | 1.76 | 1.00 | 1.7 | Ni65 75%, F53 8%, F41 7% |
| up | 338 | 1.95 | 1.00 | 1.1 | Ni65 94% |
| up | 339 | 2.17 | 1.00 | 1.1 | Ni65 95% |
| up | 340 | 2.39 | 1.00 | 1.1 | Ni65 96% |
| up | 341 | 2.82 | 1.00 | 1.4 | Ni65 85%, F50 5%, F49 4% |
| up | 342 | 5.40 | 0.06 | 1.2 | Ni64 91%, F33 3%, F26 3% |
| down | 339 | 0.17 | 1.00 | 3.2 | Ni64 50%, F6 14%, F36 13% |
| down | 340 | 0.23 | 1.00 | 3 | Ni64 53%, F33 17%, F26 14% |
| down | 341 | 2.33 | 1.00 | 1.1 | Ni65 94% |
| down | 342 | 2.79 | 1.00 | 1.1 | Ni65 95% |
| down | 343 | 3.30 | 1.00 | 1.1 | Ni65 96% |
| down | 344 | 5.37 | 0.73 | 1.2 | Ni65 92% |
| down | 345 | 5.39 | 0.22 | 1.3 | Sc61 88%, Ni63 3% |

Some of these orbitals are only partly filled, so a further distortion or another spin state could lower the energy.

E_defect − E_perfect = −1011.6348 − (−1008.4808) = −3.154 eV.

The error bar lacks the part for the sampling of k, which wasn't measured. The error bar is √(0.000² + 0.006²), which is rounded to 0.01 eV.

Against the pure elements, with E_F = 0, E_f = −3.154 + (−10.116) − (−11.084) = −2.19 ± 0.01 eV. It becomes −2.19 + (−5.81) − (−13.57) = 5.57 eV when F-rich and −2.19 + (−0.04) − (−4.76) = 2.53 eV when F-poor.

##### Charge −1

VASP printed this energy after each step of the relaxation, in eV, and then these last iterations.

```
   1 F= -.10067669E+04 E0= -.10067577E+04  d E =-.183206E-01  mag=    -2.1846
   1 F= -.10070473E+04 E0= -.10070370E+04  d E =-.100705E+04  mag=    -2.1926
   2 F= -.10057747E+04 E0= -.10057659E+04  d E =-.100577E+04  mag=    -2.3240
   3 F= -.10011587E+04 E0= -.10011514E+04  d E =-.100116E+04  mag=    -2.3192
   4 F= -.99582458E+03 E0= -.99581894E+03  d E =-.995825E+03  mag=    -2.1903
   5 F= -.10026716E+04 E0= -.10026641E+04  d E =-.100267E+04  mag=    -2.3663
   6 F= -.10034473E+04 E0= -.10034410E+04  d E =-.100345E+04  mag=    -2.1674
   7 F= -.10018693E+04 E0= -.10018607E+04  d E =-.100187E+04  mag=    -2.4309
   8 F= -.10047504E+04 E0= -.10047418E+04  d E =-.100475E+04  mag=    -2.4074
   9 F= -.10044547E+04 E0= -.10044466E+04  d E =-.100445E+04  mag=    -2.5277
  10 F= -.10050062E+04 E0= -.10049981E+04  d E =-.100501E+04  mag=    -2.5190
  11 F= -.10047688E+04 E0= -.10047610E+04  d E =-.100477E+04  mag=    -2.6060
  12 F= -.10052380E+04 E0= -.10052301E+04  d E =-.100524E+04  mag=    -2.5360
   1 F= -.10052553E+04 E0= -.10052475E+04  d E =-.156501E-01  mag=    -2.5308
   1 F= -.10070645E+04 E0= -.10070554E+04  d E =-.183476E-01  mag=    -2.2613
   1 F= -.10070603E+04 E0= -.10070507E+04  d E =-.191827E-01  mag=    -2.7402
   1 F= -.10071266E+04 E0= -.10071171E+04  d E =-.100713E+04  mag=    -2.8147
   2 F= -.10071152E+04 E0= -.10071059E+04  d E =-.100712E+04  mag=    -2.7212
   3 F= -.10051792E+04 E0= -.10051702E+04  d E =-.100518E+04  mag=    -2.5399
   4 F= -.10069962E+04 E0= -.10069868E+04  d E =-.100700E+04  mag=    -2.6638
   5 F= -.10067182E+04 E0= -.10067090E+04  d E =-.100672E+04  mag=    -2.6947
   6 F= -.10069898E+04 E0= -.10069814E+04  d E =-.100699E+04  mag=    -2.6908
   7 F= -.10070181E+04 E0= -.10070094E+04  d E =-.100702E+04  mag=    -2.5391
   8 F= -.10066715E+04 E0= -.10066630E+04  d E =-.100667E+04  mag=    -2.5529
   9 F= -.10055245E+04 E0= -.10055163E+04  d E =-.100552E+04  mag=    -2.2893
  10 F= -.10068038E+04 E0= -.10067959E+04  d E =-.100680E+04  mag=    -2.2238
  11 F= -.10066211E+04 E0= -.10066137E+04  d E =-.100662E+04  mag=    -2.1673
  12 F= -.10067494E+04 E0= -.10067417E+04  d E =-.100675E+04  mag=    -2.1842
   1 F= -.10068312E+04 E0= -.10068248E+04  d E =-.128503E-01  mag=    -2.0207
   1 F= -.10071295E+04 E0= -.10071208E+04  d E =-.173446E-01  mag=    -2.3518

       N       E                     dE             d eps       ncg     rms          rms(c)
DAV:   1    -0.100713427831E+04   -0.10071E+04   -0.40458E-02  1065   0.251E-01    0.478E+00
DAV:   2    -0.100712849862E+04    0.57797E-02   -0.77087E-02  1050   0.275E-01    0.174E+00
DAV:   3    -0.100712951652E+04   -0.10179E-02   -0.62236E-03  1035   0.177E-01
   1 F= -.10071295E+04 E0= -.10071208E+04  d E =-.173446E-01  mag=    -2.3518

  free  energy   TOTEN  =     -1007.12951652 eV
  energy  without entropy=    -1007.11217193  energy(sigma->0) =    -1007.12084422
```

It started from the neutral state's atoms. In 30 steps F fell by 0.36 eV, E0 ended at −1007.1208 eV, and the largest force ended at 0.280 eV/Å. The cell's moment is −2.51 μB, against 0.00 without the defect. The last 15 of those steps, a run of their own, and the second sampling of k took 104 min of wall time on 60 CPU cores.

Its atoms are F 1 to 54, Mg 55 to 60, Sc 61, Ni 62 to 66, Zn 67 to 72 and Cs 73 to 90. These are the relaxed atoms nearest to the defect, and any others that moved far, with the moments that VASP found in their spheres.

| Atom | From the defect (Å) | Offset x, y, z (Å) | Moved (Å) | Moment (μB) |
|---|---|---|---|---|
| Sc61 (the defect's) | 0.00 | 0.00 0.00 0.00 | 0.03 | 0.17 |
| F13 | 2.02 | −1.09 −1.33 −1.07 | 0.05 | 0.00 |
| F16 | 2.02 | −1.11 1.31 −1.06 | 0.06 | 0.00 |
| F5 | 2.03 | −1.63 0.01 1.21 | 0.04 | 0.00 |
| F27 | 2.03 | 1.15 −1.30 1.06 | 0.03 | 0.00 |
| F14 | 2.04 | 1.18 1.29 1.05 | 0.05 | 0.00 |
| F17 | 2.04 | 1.71 −0.01 −1.12 | 0.06 | 0.00 |
| Zn68 | 2.84 | −2.77 −0.02 −0.63 | 0.14 | 0.00 |
| Mg56 | 2.85 | 2.77 −0.02 0.68 | 0.15 | 0.00 |
| Cs83 | 3.73 | −1.40 −3.11 1.51 | 0.06 | 0.00 |
| Cs76 | 3.74 | 0.15 −0.02 3.73 | 0.06 | 0.00 |
| Cs77 | 3.75 | −1.35 3.17 1.47 | 0.14 | 0.00 |
| Cs80 | 3.76 | 1.46 −3.13 −1.49 | 0.08 | 0.00 |
| Cs87 | 3.76 | −0.17 0.00 −3.75 | 0.11 | 0.00 |
| F49 | 4.92 | −1.27 4.60 −1.18 | 0.31 | 0.00 |
| Ni64 | 6.14 | −1.24 −3.09 5.16 | 0.02 | −1.57 |

VASP's levels round the last filled one were these, in eV.

```
 spin component 1
 k-point     1 :       0.1880   -0.2300   -0.2080
  band No.  band energies     occupation
    337       1.8612      1.00000
    338       2.2396      1.00000
    339       2.7029      1.00000
    340       2.8128      1.00000
    341       3.4666      1.00000
    342       4.7351      0.37589
    343       4.7397      0.26004
    344       4.7487      0.10014
    345       4.7636      0.00991
    346       4.9148      0.00000
    347       4.9310      0.00000
    348       5.2282      0.00000
 spin component 2
 k-point     1 :       0.1880   -0.2300   -0.2080
  band No.  band energies     occupation
    339       0.0247      1.00000
    340       0.3570      1.00000
    341       2.3575      1.00000
    342       3.3327      1.00000
    343       3.6265      1.00000
    344       4.4836      1.00000
    345       4.7400      0.25402
    346       5.0188      0.00000
    347       5.0584      0.00000
    348       5.2103      0.00000
    349       5.3662      0.00000
    350       5.3995      0.00000
```

The mean potential at the atoms differs from the perfect cell's so that −0.105 eV is added to each, and the perfect cell's highest filled level, −0.727 eV, is taken away. The shares are from VASP's projections on the atoms.

| Spin | Band | Level (eV) | Filling | Atoms spanned | Largest shares |
|---|---|---|---|---|---|
| up | 337 | 2.48 | 1.00 | 1.4 | Ni65 83%, F53 5%, F41 4% |
| up | 338 | 2.86 | 1.00 | 1.1 | Ni65 96% |
| up | 339 | 3.32 | 1.00 | 1.1 | Ni65 97% |
| up | 340 | 3.43 | 1.00 | 1.1 | Ni65 97% |
| up | 341 | 4.09 | 1.00 | 1.2 | Ni65 92%, F50 3%, F49 3% |
| up | 342 | 5.36 | 0.38 | 3.2 | Ni64 48%, Ni66 20%, Sc61 20% |
| up | 343 | 5.36 | 0.26 | 3.3 | Ni64 42%, Sc61 33%, Ni62 12% |
| up | 344 | 5.37 | 0.10 | 2.5 | Ni66 59%, Ni62 20%, Sc61 6% |
| up | 345 | 5.39 | 0.01 | 2.6 | Ni62 57%, Sc61 24%, Ni66 9% |
| down | 339 | 0.65 | 1.00 | 2.7 | Ni64 58%, F22 10%, F25 9% |
| down | 340 | 0.98 | 1.00 | 2.1 | Ni64 67%, F33 11%, F26 9% |
| down | 341 | 2.98 | 1.00 | 1.1 | Ni65 96% |
| down | 342 | 3.95 | 1.00 | 1.1 | Ni65 97% |
| down | 343 | 4.25 | 1.00 | 1.1 | Ni65 97% |
| down | 344 | 5.11 | 1.00 | 1.1 | Ni65 93%, F50 3%, F49 3% |
| down | 345 | 5.36 | 0.25 | 1.2 | Ni63 91%, F45 3%, F34 3% |

The orbital that holds the electron, or part of it, spans 3.3 atoms and lies near the conduction band's edge, so the electron has gone to the band. From this start the defect doesn't localise that carrier, so this isn't counted as a charge state of its own. The carrier is taken as free, which leaves out any weaker binding.

##### Its transition levels

Its lowest states cross where E_F = (−2.19 − (−7.57))/1 = 5.39 eV, from +1 to 0.

#### The Li-on-Ni substitute, on site Ni1

##### Charge 0

VASP printed this energy after each step of the relaxation, in eV, and then these last iterations.

```
   1 F= -.99891788E+03 E0= -.99891044E+03  d E =-.148724E-01  mag=    -2.5888
   1 F= -.99886114E+03 E0= -.99885609E+03  d E =-.998861E+03  mag=    -2.8234
   2 F= -.99902768E+03 E0= -.99902224E+03  d E =-.999028E+03  mag=    -2.6762
   3 F= -.99886182E+03 E0= -.99885607E+03  d E =-.998862E+03  mag=    -2.5589
   4 F= -.99728305E+03 E0= -.99727965E+03  d E =-.997283E+03  mag=    -2.8196
   5 F= -.99881294E+03 E0= -.99880796E+03  d E =-.998813E+03  mag=    -2.6259
   6 F= -.99884309E+03 E0= -.99883751E+03  d E =-.998843E+03  mag=    -2.4466
   7 F= -.99882900E+03 E0= -.99882401E+03  d E =-.998829E+03  mag=    -2.4390
   8 F= -.99800756E+03 E0= -.99800254E+03  d E =-.998008E+03  mag=    -2.5271
   9 F= -.99335137E+03 E0= -.99334619E+03  d E =-.993351E+03  mag=    -2.3465
  10 F= -.99712287E+03 E0= -.99711757E+03  d E =-.997123E+03  mag=    -2.3284
  11 F= -.99797158E+03 E0= -.99796817E+03  d E =-.997972E+03  mag=    -2.8321
  12 F= -.99746321E+03 E0= -.99746007E+03  d E =-.997463E+03  mag=    -2.7838
   1 F= -.99774407E+03 E0= -.99774321E+03  d E =-.172254E-02  mag=    -2.8057
   1 F= -.99904195E+03 E0= -.99903693E+03  d E =-.100427E-01  mag=    -2.6139
   1 F= -.99904054E+03 E0= -.99903539E+03  d E =-.103047E-01  mag=    -2.5997
   1 F= -.99906922E+03 E0= -.99906331E+03  d E =-.999069E+03  mag=    -2.7029
   2 F= -.99904791E+03 E0= -.99904136E+03  d E =-.999048E+03  mag=    -2.5895
   3 F= -.99747860E+03 E0= -.99747083E+03  d E =-.997479E+03  mag=    -2.5164
   4 F= -.99877065E+03 E0= -.99876317E+03  d E =-.998771E+03  mag=    -2.3534
   5 F= -.99847260E+03 E0= -.99846503E+03  d E =-.998473E+03  mag=    -2.0616
   6 F= -.99831410E+03 E0= -.99830990E+03  d E =-.998314E+03  mag=    -2.9956
   7 F= -.99901289E+03 E0= -.99900609E+03  d E =-.999013E+03  mag=    -2.4171
   8 F= -.99894626E+03 E0= -.99893936E+03  d E =-.998946E+03  mag=    -2.3068
   9 F= -.99725934E+03 E0= -.99725321E+03  d E =-.997259E+03  mag=    -2.3580
  10 F= -.99300082E+03 E0= -.99299417E+03  d E =-.993001E+03  mag=    -1.2965
  11 F= -.98998411E+03 E0= -.98997757E+03  d E =-.989984E+03  mag=    -1.3506
  12 F= -.99473762E+03 E0= -.99473055E+03  d E =-.994738E+03  mag=    -1.6203
   1 F= -.99474358E+03 E0= -.99473680E+03  d E =-.135591E-01  mag=    -1.6534
   1 F= -.99911579E+03 E0= -.99911115E+03  d E =-.928516E-02  mag=    -2.6120
   1 F= -.99910890E+03 E0= -.99910058E+03  d E =-.166380E-01  mag=    -2.5709
   1 F= -.99877252E+03 E0= -.99876423E+03  d E =-.998773E+03  mag=    -2.2533
   2 F= -.99666106E+03 E0= -.99665392E+03  d E =-.996661E+03  mag=    -3.0000
   3 F= -.99809443E+03 E0= -.99808765E+03  d E =-.998094E+03  mag=    -1.5988
   4 F= -.99774791E+03 E0= -.99774084E+03  d E =-.997748E+03  mag=    -2.6577
   5 F= -.99866448E+03 E0= -.99865657E+03  d E =-.998664E+03  mag=    -2.5038
   6 F= -.99898646E+03 E0= -.99897831E+03  d E =-.998986E+03  mag=    -2.0322
   7 F= -.99885253E+03 E0= -.99884447E+03  d E =-.998853E+03  mag=    -2.0484
   8 F= -.99844276E+03 E0= -.99843478E+03  d E =-.998443E+03  mag=    -2.0341
   9 F= -.99609542E+03 E0= -.99609143E+03  d E =-.996095E+03  mag=    -1.3600
  10 F= -.99829404E+03 E0= -.99828845E+03  d E =-.998294E+03  mag=    -1.6432
  11 F= -.99863995E+03 E0= -.99863364E+03  d E =-.998640E+03  mag=    -1.6641
  12 F= -.99873861E+03 E0= -.99873285E+03  d E =-.998739E+03  mag=    -1.5741
   1 F= -.99876549E+03 E0= -.99875901E+03  d E =-.129573E-01  mag=    -1.6627
   1 F= -.99911639E+03 E0= -.99911148E+03  d E =-.983800E-02  mag=    -2.6003

       N       E                     dE             d eps       ncg     rms          rms(c)
DAV:   1    -0.999117773421E+03   -0.99912E+03   -0.24945E-02  1020   0.335E-01    0.136E+00
DAV:   2    -0.999116953956E+03    0.81946E-03   -0.20156E-03   870   0.147E-01    0.100E+00
DAV:   3    -0.999116394387E+03    0.55957E-03   -0.18924E-03   885   0.886E-02
   1 F= -.99911639E+03 E0= -.99911148E+03  d E =-.983800E-02  mag=    -2.6003

  free  energy   TOTEN  =      -999.11639439 eV
  energy  without entropy=     -999.10655638  energy(sigma->0) =     -999.11147539
```

It started from PET-MAD's structure, with the bonds round one or two ions bent to hold the extra charge, slightly shaken. In 45 steps F fell by 0.20 eV, E0 ended at −999.1115 eV, and the largest force ended at 0.204 eV/Å. The cell's moment is −2.56 μB, against 0.00 without the defect. The last 15 of those steps, a run of their own, and the second sampling of k took 229 min of wall time on 60 CPU cores.

Its atoms are Li 1, F 2 to 55, Mg 56 to 61, Ni 62 to 66, Zn 67 to 72 and Cs 73 to 90. These are the relaxed atoms nearest to the defect, and any others that moved far, with the moments that VASP found in their spheres.

| Atom | From the defect (Å) | Offset x, y, z (Å) | Moved (Å) | Moment (μB) |
|---|---|---|---|---|
| Li1 (the defect's) | 0.00 | 0.00 0.00 0.00 | 0.02 | 0.00 |
| F15 | 2.03 | 1.13 1.32 1.06 | 0.05 | 0.00 |
| F18 | 2.05 | 1.68 0.00 −1.17 | 0.06 | 0.00 |
| F28 | 2.06 | 1.13 −1.34 1.07 | 0.06 | 0.00 |
| F17 | 2.06 | −1.14 1.34 −1.07 | 0.05 | −0.01 |
| F14 | 2.08 | −1.15 −1.36 −1.08 | 0.06 | 0.00 |
| F6 | 2.09 | −1.69 −0.01 1.23 | 0.07 | −0.02 |
| Mg57 | 2.57 | 2.50 −0.01 0.62 | 0.10 | 0.00 |
| Zn68 | 2.61 | −2.55 0.00 −0.58 | 0.13 | −0.02 |
| Cs76 | 3.56 | 0.15 0.06 3.55 | 0.13 | 0.00 |
| Cs83 | 3.58 | −1.38 −3.00 1.37 | 0.11 | 0.00 |
| Cs80 | 3.59 | 1.35 −2.98 −1.47 | 0.08 | 0.00 |
| Cs74 | 3.59 | 1.35 2.99 −1.46 | 0.07 | 0.00 |
| Cs87 | 3.59 | −0.16 0.00 −3.59 | 0.09 | 0.00 |

VASP's levels round the last filled one were these, in eV.

```
 spin component 1
 k-point     1 :       0.1880   -0.2300   -0.2080
  band No.  band energies     occupation
    331      -1.0516      1.00000
    332      -1.0441      1.00000
    333      -0.9323      1.00000
    334      -0.9140      1.00000
    335      -0.9116      0.99999
    336      -0.8778      0.96861
    337      -0.8421      0.25317
    338       2.5701      0.00000
    339       2.8653      0.00000
    340       4.2082      0.00000
    341       4.2851      0.00000
    342       4.4127      0.00000
 spin component 2
 k-point     1 :       0.1880   -0.2300   -0.2080
  band No.  band energies     occupation
    334      -1.0713      1.00000
    335      -1.0482      1.00000
    336      -0.9667      1.00000
    337      -0.9286      1.00000
    338      -0.8898      0.99662
    339      -0.8625      0.78162
    340       4.3210      0.00000
    341       4.3298      0.00000
    342       4.3832      0.00000
    343       4.3949      0.00000
    344       5.2231      0.00000
    345       5.7289      0.00000
```

The mean potential at the atoms differs from the perfect cell's so that +0.117 eV is added to each, and the perfect cell's highest filled level, −0.727 eV, is taken away. The shares are from VASP's projections on the atoms.

| Spin | Band | Level (eV) | Filling | Atoms spanned | Largest shares |
|---|---|---|---|---|---|
| up | 336 | −0.03 | 0.97 | 2.4 | Ni62 64%, Ni64 12%, F16 4% |
| up | 337 | 0.00 | 0.25 | 2.6 | Ni64 61%, Ni62 9%, F27 3% |
| up | 338 | 3.41 | 0.00 | 1.5 | Ni64 82%, F23 5%, F26 5% |
| up | 339 | 3.71 | 0.00 | 1.4 | Ni64 83%, F7 6%, F37 5% |
| up | 340 | 5.05 | 0.00 | 1.3 | Ni62 89%, F16 4%, F9 3% |
| up | 341 | 5.13 | 0.00 | 1.3 | Ni62 89%, F19 3%, F43 3% |
| up | 342 | 5.26 | 0.00 | 1.2 | Ni66 89%, F41 3%, F52 3% |
| down | 339 | −0.02 | 0.78 | 3.9 | Ni65 39%, Ni63 32% |
| down | 340 | 5.16 | 0.00 | 1.9 | Ni65 71%, Ni63 18%, F54 3% |
| down | 341 | 5.17 | 0.00 | 1.9 | Ni63 71%, Ni65 18%, F36 3% |
| down | 342 | 5.23 | 0.00 | 2.3 | Ni65 56%, Ni63 33% |
| down | 343 | 5.24 | 0.00 | 2.3 | Ni63 56%, Ni65 33% |

The orbital that holds the hole, or part of it, spans 3.9 atoms and lies near the valence band's edge, so the hole has gone to the band. From this start the defect doesn't localise that carrier, so this isn't counted as a charge state of its own. The carrier is taken as free, which leaves out any weaker binding.

##### Charge −1

VASP printed this energy after each step of the relaxation, in eV, and then these last iterations.

```
   1 F= -.99956217E+03 E0= -.99956217E+03  d E =-.109617E-17  mag=    -2.0000
   1 F= -.99962743E+03 E0= -.99962743E+03  d E =-.999627E+03  mag=    -1.9998
   2 F= -.10000423E+04 E0= -.10000423E+04  d E =-.100004E+04  mag=    -1.9999
   3 F= -.10000570E+04 E0= -.10000570E+04  d E =-.100006E+04  mag=    -1.9999
   4 F= -.10000628E+04 E0= -.10000628E+04  d E =-.100006E+04  mag=    -1.9998
   5 F= -.10000630E+04 E0= -.10000630E+04  d E =-.100006E+04  mag=    -1.9999
   6 F= -.10000636E+04 E0= -.10000636E+04  d E =-.100006E+04  mag=    -2.0000
   1 F= -.10000639E+04 E0= -.10000639E+04  d E =-.198231E-13  mag=    -2.0000

       N       E                     dE             d eps       ncg     rms          rms(c)
...
DAV:   5    -0.100006583122E+04   -0.40219E-02   -0.46487E-02  1464   0.464E-01    0.252E-01
DAV:   6    -0.100006559472E+04    0.23650E-03   -0.15747E-03  1384   0.107E-01    0.215E-01
DAV:   7    -0.100006442297E+04    0.11718E-02   -0.33645E-03  1792   0.400E-01    0.841E-02
DAV:   8    -0.100006439221E+04    0.30753E-04   -0.26231E-03  1776   0.228E-01    0.115E-01
DAV:   9    -0.100006396686E+04    0.42536E-03   -0.19723E-03  1672   0.201E-01    0.385E-02
DAV:  10    -0.100006386035E+04    0.10651E-03   -0.34821E-04   880   0.173E-01
   1 F= -.10000639E+04 E0= -.10000639E+04  d E =-.198231E-13  mag=    -2.0000

  free  energy   TOTEN  =     -1000.06386035 eV
  energy  without entropy=    -1000.06386035  energy(sigma->0) =    -1000.06386035
```

At this charge every ion could keep its nominal one. It started from the perfect crystal's positions, slightly shaken. In 8 steps F fell by 0.50 eV, E0 ended at −1000.0639 eV, and the largest force ended at 0.037 eV/Å. The cell's moment is −2.00 μB, against 0.00 without the defect. The relaxation and the second sampling of k took 21 min of wall time on 16 CPU cores.

Its atoms are Li 1, F 2 to 55, Mg 56 to 61, Ni 62 to 66, Zn 67 to 72 and Cs 73 to 90. These are the relaxed atoms nearest to the defect, and any others that moved far, with the moments that VASP found in their spheres.

| Atom | From the defect (Å) | Offset x, y, z (Å) | Moved (Å) | Moment (μB) |
|---|---|---|---|---|
| Li1 (the defect's) | 0.00 | 0.00 0.00 0.00 | 0.02 | 0.00 |
| F18 | 2.04 | 1.68 −0.01 −1.16 | 0.05 | 0.00 |
| F17 | 2.04 | −1.12 1.34 −1.06 | 0.05 | 0.00 |
| F15 | 2.04 | 1.13 1.32 1.07 | 0.05 | 0.00 |
| F28 | 2.06 | 1.14 −1.34 1.07 | 0.05 | 0.00 |
| F14 | 2.06 | −1.13 −1.36 −1.07 | 0.06 | 0.00 |
| F6 | 2.07 | −1.67 −0.01 1.22 | 0.05 | 0.00 |
| Mg57 | 2.58 | 2.50 −0.01 0.63 | 0.10 | 0.00 |
| Zn68 | 2.60 | −2.54 −0.01 −0.58 | 0.13 | 0.00 |
| Cs77 | 3.57 | −1.36 2.97 1.44 | 0.09 | 0.00 |
| Cs74 | 3.57 | 1.36 2.97 −1.44 | 0.09 | 0.00 |
| Cs87 | 3.57 | −0.19 −0.01 −3.57 | 0.09 | 0.00 |
| Cs80 | 3.58 | 1.35 −2.99 −1.44 | 0.09 | 0.00 |
| Cs76 | 3.58 | 0.13 −0.01 3.58 | 0.09 | 0.00 |

VASP's levels round the last filled one were these, in eV.

```
 spin component 1
 k-point     1 :       0.1880   -0.2300   -0.2080
  band No.  band energies     occupation
    332      -0.9379      1.00000
    333      -0.9283      1.00000
    334      -0.9231      1.00000
    335      -0.9016      1.00000
    336      -0.8938      1.00000
    337      -0.8475      1.00000
    338       4.6049      0.00000
    339       4.6065      0.00000
    340       4.6184      0.00000
    341       4.6232      0.00000
    342       4.6291      0.00000
    343       4.6356      0.00000
 spin component 2
 k-point     1 :       0.1880   -0.2300   -0.2080
  band No.  band energies     occupation
    334      -0.9421      1.00000
    335      -0.9207      1.00000
    336      -0.9062      1.00000
    337      -0.8962      1.00000
    338      -0.8810      1.00000
    339      -0.8745      1.00000
    340       4.6310      0.00000
    341       4.6336      0.00000
    342       4.6398      0.00000
    343       4.6450      0.00000
    344       5.2376      0.00000
    345       5.7589      0.00000
```

The mean potential at the atoms differs from the perfect cell's so that +0.046 eV is added to each, and the perfect cell's highest filled level, −0.727 eV, is taken away. The shares are from VASP's projections on the atoms.

| Spin | Band | Level (eV) | Filling | Atoms spanned | Largest shares |
|---|---|---|---|---|---|
| up | 337 | −0.08 | 1.00 | 6.2 | Ni64 30%, Zn68 19%, F6 15% |
| up | 338 | 5.38 | 0.00 | 1.6 | Ni66 78%, Ni62 8%, Ni64 4% |
| up | 339 | 5.38 | 0.00 | 1.6 | Ni66 79%, Ni64 7%, Ni62 4% |
| up | 340 | 5.39 | 0.00 | 2.4 | Ni62 54%, Ni64 34% |
| up | 341 | 5.40 | 0.00 | 2.9 | Ni64 47%, Ni62 33%, Ni66 10% |
| up | 342 | 5.40 | 0.00 | 2.6 | Ni64 56%, Ni62 23%, Ni66 11% |
| down | 339 | −0.10 | 1.00 | 7.2 | Ni65 28%, Zn68 14%, Ni63 14% |
| down | 340 | 5.40 | 0.00 | 2.3 | Ni63 56%, Ni65 34% |
| down | 341 | 5.41 | 0.00 | 2.3 | Ni63 58%, Ni65 32% |

VASP's potentials at the atoms were these, in eV.

```
       1 -27.7964       2 -82.1780       3 -82.2795       4 -82.1668       5 -81.7817
       6 -80.9008       7 -81.7937       8 -81.9045       9 -81.9337      10 -81.7712
      11 -82.1232      12 -81.9965      13 -81.9501      14 -80.8840      15 -80.6607
      16 -81.7606      17 -80.8881      18 -80.6460      19 -81.8788      20 -82.1531
      21 -82.2792      22 -82.1749      23 -81.7855      24 -81.9227      25 -81.8144
      26 -81.8808      27 -81.9302      28 -80.6459      29 -81.9568      30 -81.7601
      31 -82.1174      32 -81.8917      33 -81.7688      34 -81.7769      35 -81.8999
      36 -81.7488      37 -81.9037      38 -82.1369      39 -82.0211      40 -82.1064
      41 -81.7895      42 -81.9222      43 -81.7516      44 -81.9123      45 -81.9554
      46 -81.7887      47 -81.8244      48 -81.9931      49 -81.8236      50 -81.8879
      51 -81.7860      52 -81.7614      53 -81.8965      54 -81.7459      55 -81.9312
      56 -41.7218      57 -41.0571      58 -41.7457      59 -41.6673      60 -41.6907
      61 -41.6692      62 -95.6055      63 -95.5965      64 -95.6068      65 -95.5932
      66 -95.6234      67 -42.0088      68 -41.3751      69 -41.9569      70 -41.9798
      71 -42.0313      72 -41.9748      73 -53.6259      74 -53.6350      75 -53.8290
      76 -53.5755      77 -53.5748      78 -53.6635      79 -53.6226      80 -53.6302
      81 -53.8395      82 -53.7894      83 -53.5848      84 -53.6330      85 -53.6043
      86 -53.7793      87 -53.6345      88 -53.7831      89 -53.7523      90 -53.6431
```

The point-charge model gives +0.302 eV for the images. Beyond 5.94 Å the 40 far atoms' potentials differ from the model's by +0.065 V, with a scatter of 0.017 V. So E_corr = 0.302 − (−1)(0.065) = +0.367 eV.

E_defect − E_perfect = −1000.0639 − (−1008.4808) = 8.417 eV.

With the second sampling of k the same atoms gave this.

```
   1 F= -.99999004E+03 E0= -.99999004E+03  d E =-.110768E-26  mag=    -2.0000
```

There the difference is −999.9900 − (−1008.4069) = 8.417 eV. The error bar is √(0.000² + 0.017² + 0.002²), which is rounded to 0.02 eV.

Against the pure elements, with E_F = 0, E_f = 8.417 + (0.367) + (−10.116) − (−2.315) + (−1)(−0.714) = 1.70 ± 0.02 eV. It becomes 1.70 + (−5.81) − (−5.28) = 1.16 eV when F-rich and 1.70 + (−0.04) − (−2.34) = 3.99 eV when F-poor.

##### Its transition levels

Only charge −1 counts as a state of its own, so no level is found.

#### The H interstitial, from void 3

##### Charge +1

VASP printed this energy after each step of the relaxation, in eV, and then these last iterations.

```
   1 F= -.10114178E+04 E0= -.10114178E+04  d E =-.525233E-12  mag=     0.0000
   1 F= -.10125965E+04 E0= -.10125965E+04  d E =-.101260E+04  mag=     0.0000
   2 F= -.10128863E+04 E0= -.10128863E+04  d E =-.101289E+04  mag=    -0.0000
   3 F= -.10130224E+04 E0= -.10130224E+04  d E =-.101302E+04  mag=    -0.0000
   4 F= -.10130621E+04 E0= -.10130621E+04  d E =-.101306E+04  mag=    -0.0000
   5 F= -.10130835E+04 E0= -.10130835E+04  d E =-.101308E+04  mag=     0.0000
   6 F= -.10130947E+04 E0= -.10130947E+04  d E =-.101309E+04  mag=     0.0000
   7 F= -.10130964E+04 E0= -.10130964E+04  d E =-.101310E+04  mag=     0.0000
   8 F= -.10130977E+04 E0= -.10130977E+04  d E =-.101310E+04  mag=     0.0000
   9 F= -.10130992E+04 E0= -.10130992E+04  d E =-.101310E+04  mag=     0.0000
  10 F= -.10131002E+04 E0= -.10131002E+04  d E =-.101310E+04  mag=     0.0000
  11 F= -.10131005E+04 E0= -.10131005E+04  d E =-.101310E+04  mag=     0.0000
  12 F= -.10131010E+04 E0= -.10131010E+04  d E =-.101310E+04  mag=     0.0000
  13 F= -.10131011E+04 E0= -.10131011E+04  d E =-.101310E+04  mag=     0.0000
  14 F= -.10131015E+04 E0= -.10131015E+04  d E =-.101310E+04  mag=     0.0000
   1 F= -.10131017E+04 E0= -.10131017E+04  d E =-.131021E-16  mag=     0.0000

       N       E                     dE             d eps       ncg     rms          rms(c)
...
DAV:   6    -0.101310377799E+04    0.26720E-03   -0.16683E-03  1464   0.104E-01    0.255E-01
DAV:   7    -0.101310249834E+04    0.12796E-02   -0.39567E-03  1920   0.334E-01    0.103E-01
DAV:   8    -0.101310242949E+04    0.68855E-04   -0.28568E-03  1904   0.177E-01    0.119E-01
DAV:   9    -0.101310198868E+04    0.44081E-03   -0.24447E-03  1712   0.229E-01    0.560E-02
DAV:  10    -0.101310174394E+04    0.24474E-03   -0.38063E-04   984   0.219E-01    0.376E-02
DAV:  11    -0.101310174433E+04   -0.38504E-06   -0.10169E-03  1328   0.941E-02
   1 F= -.10131017E+04 E0= -.10131017E+04  d E =-.131021E-16  mag=     0.0000

  free  energy   TOTEN  =     -1013.10174433 eV
  energy  without entropy=    -1013.10174433  energy(sigma->0) =    -1013.10174433
```

At this charge every ion could keep its nominal one. It started from PET-MAD's structure, slightly shaken. In 16 steps F fell by 1.68 eV, E0 ended at −1013.1017 eV, and the largest force ended at 0.053 eV/Å. The cell's moment is 0.00 μB, against 0.00 without the defect. The relaxation and the second sampling of k took 51 min of wall time on 16 CPU cores.

Its atoms are H 1, F 2 to 55, Mg 56 to 61, Ni 62 to 67, Zn 68 to 73 and Cs 74 to 91. These are the relaxed atoms nearest to the defect, and any others that moved far, with the moments that VASP found in their spheres.

| Atom | From the defect (Å) | Offset x, y, z (Å) | Moved (Å) | Moment (μB) |
|---|---|---|---|---|
| H1 (the defect's) | 0.00 | 0.00 0.00 0.00 |  | 0.00 |
| F19 | 1.13 | 0.00 1.13 −0.01 | 0.63 | −0.01 |
| F26 | 1.20 | 0.00 −1.20 −0.01 | 0.54 | −0.02 |
| Cs76 | 2.75 | −2.70 0.01 0.50 | 0.34 | 0.00 |
| Cs77 | 2.80 | 0.44 −0.01 −2.77 | 0.23 | 0.00 |
| Cs85 | 2.92 | 2.43 0.01 1.62 | 0.25 | 0.00 |
| F36 | 3.01 | −0.58 0.02 2.96 | 0.03 | 0.03 |
| Ni65 | 3.20 | −0.99 −2.87 −1.03 | 0.18 | −1.81 |
| Ni63 | 3.21 | −0.99 2.87 −1.05 | 0.19 | −1.81 |
| F40 | 3.36 | 2.83 −1.47 −1.06 | 0.03 | 0.00 |
| F20 | 3.37 | 2.83 1.49 −1.06 | 0.04 | 0.00 |
| F7 | 3.41 | −2.11 −1.65 −2.10 | 0.09 | −0.03 |
| F5 | 3.43 | −2.12 1.68 −2.12 | 0.10 | −0.03 |
| Zn70 | 3.58 | 1.79 −3.06 −0.47 | 0.12 | 0.00 |
| F8 | 4.06 | 0.14 4.06 0.05 | 0.34 | −0.03 |

VASP's levels round the last filled one were these, in eV.

```
 spin component 1
 k-point     1 :       0.1880   -0.2300   -0.2080
  band No.  band energies     occupation
    337      -0.7444      1.00000
    338      -0.7217      1.00000
    339      -0.7125      1.00000
    340      -0.6972      1.00000
    341      -0.6333      1.00000
    342      -0.6235      1.00000
    343       4.1034      0.00000
    344       4.2894      0.00000
    345       4.5830      0.00000
    346       4.6245      0.00000
    347       4.9083      0.00000
    348       4.9351      0.00000
 spin component 2
 k-point     1 :       0.1880   -0.2300   -0.2080
  band No.  band energies     occupation
    337      -0.6920      1.00000
    338      -0.6842      1.00000
    339      -0.6532      1.00000
    340      -0.6498      1.00000
    341      -0.6271      1.00000
    342      -0.6127      1.00000
    343       4.8451      0.00000
    344       4.8680      0.00000
    345       4.8841      0.00000
    346       4.8951      0.00000
    347       4.9225      0.00000
    348       4.9346      0.00000
```

The mean potential at the atoms differs from the perfect cell's so that +0.014 eV is added to each, and the perfect cell's highest filled level, −0.727 eV, is taken away. The shares are from VASP's projections on the atoms.

| Spin | Band | Level (eV) | Filling | Atoms spanned | Largest shares |
|---|---|---|---|---|---|
| up | 341 | 0.11 | 1.00 | 1.6 | Ni67 78%, F44 5%, F41 4% |
| up | 342 | 0.12 | 1.00 | 1.6 | Ni67 79%, F45 5%, F52 5% |
| up | 343 | 4.84 | 0.00 | 1.5 | Ni63 81%, Ni65 11%, F43 4% |
| up | 344 | 5.03 | 0.00 | 1.5 | Ni65 80%, Ni63 11%, F23 3% |
| up | 345 | 5.32 | 0.00 | 1.3 | Ni63 88%, F16 3%, F5 3% |
| up | 346 | 5.37 | 0.00 | 1.3 | Ni65 88%, F7 3%, F34 3% |
| down | 341 | 0.11 | 1.00 | 1.7 | Ni66 77%, F53 4%, F10 4% |
| down | 342 | 0.13 | 1.00 | 2.6 | Ni66 60%, Ni64 14%, F54 4% |
| down | 343 | 5.59 | 0.00 | 1.2 | Ni62 90%, F18 3%, F6 3% |

VASP's potentials at the atoms were these, in eV.

```
       1 -40.2217       2 -81.9530       3 -82.0196       4 -81.9551       5 -81.7107
       6 -81.7307       7 -81.6770       8 -82.1950       9 -82.1376      10 -81.4865
      11 -81.8962      12 -81.7595      13 -81.8881      14 -81.6353      15 -81.5674
      16 -81.6913      17 -81.7000      18 -81.4972      19 -83.2872      20 -82.1785
      21 -82.1929      22 -82.2377      23 -81.6156      24 -81.6181      25 -81.5219
      26 -82.9864      27 -82.1027      28 -81.5977      29 -81.9300      30 -81.7506
      31 -81.9022      32 -81.6481      33 -81.5131      34 -81.6653      35 -81.6778
      36 -81.4276      37 -82.1467      38 -82.1983      39 -82.1907      40 -82.1378
      41 -81.5406      42 -81.6475      43 -81.6636      44 -81.6583      45 -81.6473
      46 -81.5016      47 -81.8789      48 -81.7556      49 -81.8837      50 -81.7005
      51 -81.5072      52 -81.5037      53 -81.6417      54 -81.4815      55 -81.6548
      56 -41.5343      57 -41.4376      58 -41.5060      59 -41.4202      60 -41.4897
      61 -41.3825      62 -95.3696      63 -95.8068      64 -95.3328      65 -95.7393
      66 -95.3010      67 -95.3089      68 -42.1608      69 -41.7516      70 -42.1189
      71 -41.6989      72 -41.7572      73 -41.7547      74 -53.3322      75 -53.4332
      76 -53.4747      77 -53.4733      78 -53.5610      79 -53.5293      80 -53.5103
      81 -53.5101      82 -53.6547      83 -53.5720      84 -53.5073      85 -53.4249
      86 -53.5067      87 -53.5281      88 -53.6383      89 -53.6111      90 -53.3722
      91 -53.5198
```

The point-charge model gives +0.302 eV for the images. Beyond 5.94 Å the 34 far atoms' potentials differ from the model's by +0.019 V, with a scatter of 0.049 V. So E_corr = 0.302 − (+1)(0.019) = +0.283 eV.

E_defect − E_perfect = −1013.1017 − (−1008.4808) = −4.621 eV.

With the second sampling of k the same atoms gave this.

```
   1 F= -.10130298E+04 E0= -.10130298E+04  d E =-.151387E-11  mag=     0.0000
```

There the difference is −1013.0298 − (−1008.4069) = −4.623 eV. The error bar is √(0.002² + 0.049² + 0.001²), which is rounded to 0.05 eV.

Against the pure elements, with E_F = 0, E_f = −4.621 + (0.283) − (−3.410) + (+1)(−0.714) = −1.64 ± 0.05 eV. It becomes −1.64 − (−2.16) = 0.52 eV when F-rich and −1.64 − (0.00) = −1.64 eV when F-poor.

##### Charge 0

VASP printed this energy after each step of the relaxation, in eV, and then these last iterations.

```
   1 F= -.10074483E+04 E0= -.10074482E+04  d E =-.218400E-03  mag=     1.0000
   1 F= -.10086915E+04 E0= -.10086912E+04  d E =-.100869E+04  mag=     1.0000
   2 F= -.10086792E+04 E0= -.10086788E+04  d E =-.100868E+04  mag=     1.0000
   3 F= -.10089853E+04 E0= -.10089848E+04  d E =-.100899E+04  mag=     1.0000
   4 F= -.10090357E+04 E0= -.10090354E+04  d E =-.100904E+04  mag=     1.0000
   5 F= -.10090542E+04 E0= -.10090539E+04  d E =-.100905E+04  mag=     1.0000
   6 F= -.10090766E+04 E0= -.10090765E+04  d E =-.100908E+04  mag=     1.0000
   7 F= -.10091073E+04 E0= -.10091073E+04  d E =-.100911E+04  mag=     1.0000
   8 F= -.10091307E+04 E0= -.10091307E+04  d E =-.100913E+04  mag=     1.0000
   9 F= -.10088852E+04 E0= -.10088852E+04  d E =-.100889E+04  mag=     1.0000
  10 F= -.10091690E+04 E0= -.10091690E+04  d E =-.100917E+04  mag=     1.0000
  11 F= -.10091433E+04 E0= -.10091433E+04  d E =-.100914E+04  mag=     1.0000
  12 F= -.10092344E+04 E0= -.10092344E+04  d E =-.100923E+04  mag=     1.0000
  13 F= -.10092543E+04 E0= -.10092543E+04  d E =-.100925E+04  mag=     1.0000
  14 F= -.10092883E+04 E0= -.10092883E+04  d E =-.100929E+04  mag=     1.0000
  15 F= -.10092999E+04 E0= -.10092999E+04  d E =-.100930E+04  mag=     1.0000
  16 F= -.10092815E+04 E0= -.10092815E+04  d E =-.100928E+04  mag=     1.0000
  17 F= -.10093165E+04 E0= -.10093165E+04  d E =-.100932E+04  mag=     1.0000
  18 F= -.10093175E+04 E0= -.10093175E+04  d E =-.100932E+04  mag=     1.0000
  19 F= -.10090712E+04 E0= -.10090712E+04  d E =-.100907E+04  mag=     1.0000
  20 F= -.10092996E+04 E0= -.10092996E+04  d E =-.100930E+04  mag=     1.0000
  21 F= -.10093059E+04 E0= -.10093059E+04  d E =-.100931E+04  mag=     1.0000
  22 F= -.10093102E+04 E0= -.10093102E+04  d E =-.100931E+04  mag=     1.0000
  23 F= -.10093158E+04 E0= -.10093158E+04  d E =-.100932E+04  mag=     1.0000
  24 F= -.10093190E+04 E0= -.10093190E+04  d E =-.100932E+04  mag=     1.0000
   1 F= -.10093215E+04 E0= -.10093215E+04  d E =-.197423E-31  mag=     1.0000

       N       E                     dE             d eps       ncg     rms          rms(c)
DAV:   1    -0.100932147288E+04   -0.10093E+04   -0.40350E-04   792   0.691E-02    0.600E-02
DAV:   2    -0.100932148072E+04   -0.78408E-05   -0.71355E-05   736   0.243E-02    0.580E-02
DAV:   3    -0.100932147871E+04    0.20124E-05   -0.15759E-05   712   0.966E-03
   1 F= -.10093215E+04 E0= -.10093215E+04  d E =-.197423E-31  mag=     1.0000

  free  energy   TOTEN  =     -1009.32147871 eV
  energy  without entropy=    -1009.32147871  energy(sigma->0) =    -1009.32147871
```

It has 1 electron more than the nominal charges would give. It started from PET-MAD's structure, with the bonds round one or two ions bent to hold the extra charge, slightly shaken. In 26 steps F fell by 1.87 eV, E0 ended at −1009.3215 eV, and the largest force ended at 0.042 eV/Å. The cell's moment is 1.00 μB, against 0.00 without the defect. The relaxation and the second sampling of k took 115 min of wall time on 16 CPU cores.

Its atoms are H 1, F 2 to 55, Mg 56 to 61, Ni 62 to 67, Zn 68 to 73 and Cs 74 to 91. These are the relaxed atoms nearest to the defect, and any others that moved far, with the moments that VASP found in their spheres.

| Atom | From the defect (Å) | Offset x, y, z (Å) | Moved (Å) | Moment (μB) |
|---|---|---|---|---|
| H1 (the defect's) | 0.00 | 0.00 0.00 0.00 |  | 0.00 |
| F19 | 1.01 | 0.04 1.01 0.04 | 1.10 | 0.00 |
| F26 | 1.33 | −0.10 −1.32 −0.14 | 0.12 | −0.02 |
| Cs76 | 2.82 | −2.79 0.39 0.21 | 0.23 | 0.00 |
| Cs85 | 2.82 | 2.39 0.32 1.47 | 0.41 | 0.00 |
| F36 | 2.85 | −0.73 0.31 2.74 | 0.04 | 0.03 |
| Cs77 | 2.89 | 0.20 0.38 −2.86 | 0.12 | 0.00 |
| F40 | 3.12 | 2.62 −1.15 −1.26 | 0.05 | 0.00 |
| Ni65 | 3.18 | −1.18 −2.68 −1.25 | 0.04 | −1.80 |
| Zn70 | 3.22 | 1.54 −2.75 −0.66 | 0.06 | 0.00 |
| F20 | 3.44 | 2.64 1.83 −1.24 | 0.06 | 0.00 |
| F7 | 3.51 | −2.27 −1.39 −2.29 | 0.03 | −0.03 |
| F27 | 3.60 | 0.45 −2.65 −2.40 | 0.09 | −0.03 |
| F39 | 3.62 | 2.03 −2.70 1.30 | 0.01 | 0.00 |
| Ni63 | 3.74 | −1.07 3.37 −1.23 | 0.11 | −1.07 |

VASP's levels round the last filled one were these, in eV.

```
 spin component 1
 k-point     1 :       0.1880   -0.2300   -0.2080
  band No.  band energies     occupation
    338      -0.7359      1.00000
    339      -0.7328      1.00000
    340       1.6488      1.00000
    341       2.3858      1.00000
    342       2.4199      1.00000
    343       3.4477      1.00000
    344       4.5089      0.00000
    345       4.6611      0.00000
    346       4.8032      0.00000
    347       4.8244      0.00000
    348       5.1455      0.00000
    349       5.6336      0.00000
 spin component 2
 k-point     1 :       0.1880   -0.2300   -0.2080
  band No.  band energies     occupation
    337      -0.7059      1.00000
    338       1.3043      1.00000
    339       1.4034      1.00000
    340       1.6477      1.00000
    341       1.6753      1.00000
    342       1.9175      1.00000
    343       4.7934      0.00000
    344       4.8009      0.00000
    345       4.8066      0.00000
    346       4.8130      0.00000
    347       4.8311      0.00000
    348       4.8607      0.00000
```

The mean potential at the atoms differs from the perfect cell's so that −0.028 eV is added to each, and the perfect cell's highest filled level, −0.727 eV, is taken away. The shares are from VASP's projections on the atoms.

| Spin | Band | Level (eV) | Filling | Atoms spanned | Largest shares |
|---|---|---|---|---|---|
| up | 340 | 2.35 | 1.00 | 1.1 | Ni63 94% |
| up | 341 | 3.08 | 1.00 | 1.1 | Ni63 95% |
| up | 342 | 3.12 | 1.00 | 1.1 | Ni63 96% |
| up | 343 | 4.15 | 1.00 | 1.2 | Ni63 90%, F43 3%, Zn68 3% |
| up | 344 | 5.21 | 0.00 | 1.2 | Ni65 90%, F23 4%, F26 3% |
| up | 345 | 5.36 | 0.00 | 1.2 | Ni65 90%, F34 3%, F7 3% |
| down | 338 | 2.00 | 1.00 | 1.7 | Ni63 77%, F16 6%, F5 6% |
| down | 339 | 2.10 | 1.00 | 1.1 | Ni63 94% |
| down | 340 | 2.35 | 1.00 | 1.1 | Ni63 94% |
| down | 341 | 2.37 | 1.00 | 1.1 | Ni63 95% |
| down | 342 | 2.62 | 1.00 | 1.2 | Ni63 92%, F43 5% |
| down | 343 | 5.49 | 0.00 | 2.7 | Ni66 54%, Ni62 23%, Ni64 13% |

E_defect − E_perfect = −1009.3215 − (−1008.4808) = −0.841 eV.

With the second sampling of k the same atoms gave this.

```
   1 F= -.10092516E+04 E0= -.10092516E+04  d E =-.809963E-13  mag=     1.0000
```

There the difference is −1009.2516 − (−1008.4069) = −0.845 eV. The error bar is √(0.004² + 0.001²), which is rounded to 0.01 eV.

Against the pure elements, with E_F = 0, E_f = −0.841 − (−3.410) = 2.57 ± 0.01 eV. It becomes 2.57 − (−2.16) = 4.73 eV when F-rich and 2.57 − (0.00) = 2.57 eV when F-poor.

##### Charge −1, started in void 1, away from the host's anions

VASP printed this energy after each step of the relaxation, in eV, and then these last iterations.

```
   1 F= -.10039525E+04 E0= -.10039505E+04  d E =-.401386E-02  mag=    -0.1122
   1 F= -.10049091E+04 E0= -.10049091E+04  d E =-.100491E+04  mag=    -0.0000
   2 F= -.10054480E+04 E0= -.10054480E+04  d E =-.100545E+04  mag=    -0.0000
   3 F= -.10059101E+04 E0= -.10059101E+04  d E =-.100591E+04  mag=    -0.0000
   4 F= -.10063156E+04 E0= -.10063156E+04  d E =-.100632E+04  mag=     0.0000
   5 F= -.10064844E+04 E0= -.10064844E+04  d E =-.100648E+04  mag=     0.0000
   6 F= -.10068658E+04 E0= -.10068658E+04  d E =-.100687E+04  mag=     0.0000
   7 F= -.10070585E+04 E0= -.10070585E+04  d E =-.100706E+04  mag=     0.0000
   8 F= -.10071837E+04 E0= -.10071837E+04  d E =-.100718E+04  mag=     0.0000
   9 F= -.10073103E+04 E0= -.10073103E+04  d E =-.100731E+04  mag=     0.0000
  10 F= -.10074351E+04 E0= -.10074351E+04  d E =-.100744E+04  mag=     0.0000
  11 F= -.10075120E+04 E0= -.10075120E+04  d E =-.100751E+04  mag=     0.0000
  12 F= -.10075591E+04 E0= -.10075591E+04  d E =-.100756E+04  mag=     0.0000
  13 F= -.10075722E+04 E0= -.10075722E+04  d E =-.100757E+04  mag=     0.0000
  14 F= -.10075751E+04 E0= -.10075751E+04  d E =-.100758E+04  mag=    -0.0000
  15 F= -.10075879E+04 E0= -.10075879E+04  d E =-.100759E+04  mag=    -0.0000
  16 F= -.10075910E+04 E0= -.10075910E+04  d E =-.100759E+04  mag=    -0.0000
  17 F= -.10075890E+04 E0= -.10075890E+04  d E =-.100759E+04  mag=    -0.0000
  18 F= -.10073558E+04 E0= -.10073558E+04  d E =-.100736E+04  mag=     0.0000
  19 F= -.10075788E+04 E0= -.10075788E+04  d E =-.100758E+04  mag=    -0.0000
  20 F= -.10075879E+04 E0= -.10075879E+04  d E =-.100759E+04  mag=     0.0000
  21 F= -.10075961E+04 E0= -.10075961E+04  d E =-.100760E+04  mag=     0.0000
  22 F= -.10075969E+04 E0= -.10075969E+04  d E =-.100760E+04  mag=     0.0000
  23 F= -.10075412E+04 E0= -.10075412E+04  d E =-.100754E+04  mag=     0.0000
   1 F= -.10075977E+04 E0= -.10075977E+04  d E =-.114053E-32  mag=     0.0000

       N       E                     dE             d eps       ncg     rms          rms(c)
DAV:   1    -0.100759770366E+04   -0.10076E+04   -0.15712E-04   784   0.676E-02    0.313E-02
DAV:   2    -0.100759770750E+04   -0.38339E-05   -0.48663E-05   768   0.188E-02    0.247E-02
DAV:   3    -0.100759770769E+04   -0.19099E-06   -0.11990E-05   736   0.826E-03
   1 F= -.10075977E+04 E0= -.10075977E+04  d E =-.114053E-32  mag=     0.0000

  free  energy   TOTEN  =     -1007.59770769 eV
  energy  without entropy=    -1007.59770769  energy(sigma->0) =    -1007.59770769
```

It has 2 electrons more than the nominal charges would give. It started from the perfect crystal's positions, slightly shaken. In 25 steps F fell by 3.65 eV, E0 ended at −1007.5977 eV, and the largest force ended at 0.053 eV/Å. The cell's moment is 0.00 μB, against 0.00 without the defect. The relaxation and the second sampling of k took 203 min of wall time on 16 CPU cores.

Its atoms are H 1, F 2 to 55, Mg 56 to 61, Ni 62 to 67, Zn 68 to 73 and Cs 74 to 91. These are the relaxed atoms nearest to the defect, and any others that moved far, with the moments that VASP found in their spheres.

| Atom | From the defect (Å) | Offset x, y, z (Å) | Moved (Å) | Moment (μB) |
|---|---|---|---|---|
| H1 (the defect's) | 0.00 | 0.00 0.00 0.00 |  | 0.00 |
| Zn71 | 1.50 | 1.50 0.10 0.05 | 0.07 | 0.00 |
| F13 | 2.36 | 0.55 −2.04 1.05 | 0.70 | 0.00 |
| F11 | 2.44 | 0.54 2.17 0.97 | 0.61 | 0.00 |
| Cs75 | 2.47 | −2.31 0.10 −0.86 | 0.26 | 0.00 |
| F3 | 2.59 | 1.30 0.13 −2.24 | 0.54 | 0.00 |
| Cs80 | 3.11 | −0.23 0.08 3.10 | 0.20 | 0.00 |
| F24 | 3.20 | 2.57 0.10 1.91 | 0.07 | 0.03 |
| F32 | 3.33 | 3.08 −1.21 −0.33 | 0.06 | 0.03 |
| F35 | 3.39 | 3.07 1.40 −0.33 | 0.05 | 0.03 |
| F15 | 3.41 | −2.36 −1.71 1.77 | 0.06 | 0.03 |
| F10 | 3.48 | −2.35 1.88 1.75 | 0.03 | 0.03 |
| Cs79 | 3.49 | 0.90 −2.87 −1.77 | 0.13 | 0.00 |
| Mg57 | 3.55 | −0.90 −3.12 1.43 | 0.18 | 0.00 |

VASP's levels round the last filled one were these, in eV.

```
 spin component 1
 k-point     1 :       0.1880   -0.2300   -0.2080
  band No.  band energies     occupation
    338      -0.8287      1.00000
    339      -0.8106      1.00000
    340      -0.7863      1.00000
    341      -0.7724      1.00000
    342      -0.6976      1.00000
    343       1.0420      1.00000
    344       4.6246      0.00000
    345       4.6335      0.00000
    346       4.6457      0.00000
    347       4.6536      0.00000
    348       4.6652      0.00000
    349       4.7247      0.00000
 spin component 2
 k-point     1 :       0.1880   -0.2300   -0.2080
  band No.  band energies     occupation
    338      -0.8153      1.00000
    339      -0.7989      1.00000
    340      -0.7768      1.00000
    341      -0.6688      1.00000
    342      -0.6470      1.00000
    343       1.0466      1.00000
    344       4.6856      0.00000
    345       4.6975      0.00000
    346       4.7490      0.00000
    347       4.7581      0.00000
    348       4.8624      0.00000
    349       4.9020      0.00000
```

The mean potential at the atoms differs from the perfect cell's so that −0.025 eV is added to each, and the perfect cell's highest filled level, −0.727 eV, is taken away. The shares are from VASP's projections on the atoms.

| Spin | Band | Level (eV) | Filling | Atoms spanned | Largest shares |
|---|---|---|---|---|---|
| up | 343 | 1.74 | 1.00 | 4.6 | Zn71 35%, H1 26%, F13 11% |
| up | 344 | 5.33 | 0.00 | 1.3 | Ni63 88%, F43 3%, F19 3% |
| up | 345 | 5.34 | 0.00 | 1.3 | Ni63 86%, F5 3%, F8 3% |
| up | 346 | 5.35 | 0.00 | 1.8 | Ni65 74%, Ni67 14% |
| up | 347 | 5.36 | 0.00 | 1.8 | Ni67 72%, Ni65 16%, F52 3% |
| up | 348 | 5.37 | 0.00 | 1.4 | Ni65 85%, F7 3%, F37 3% |
| down | 343 | 1.75 | 1.00 | 4.6 | Zn71 35%, H1 26%, F13 11% |
| down | 344 | 5.39 | 0.00 | 1.9 | Ni62 70%, Ni66 21%, F28 3% |
| down | 345 | 5.40 | 0.00 | 1.9 | Ni66 69%, Ni62 21%, F51 3% |

VASP's potentials at the atoms were these, in eV.

```
       1 -34.4237       2 -81.7987       3 -81.3623       4 -81.8678       5 -81.8062
       6 -81.8394       7 -81.7041       8 -81.8478       9 -81.8869      10 -81.6051
      11 -80.5837      12 -81.6522      13 -80.4917      14 -81.8036      15 -81.6190
      16 -81.7522      17 -81.9595      18 -81.6036      19 -81.9109      20 -82.0367
      21 -82.1249      22 -82.0056      23 -81.7169      24 -81.5103      25 -81.7056
      26 -81.8690      27 -81.9046      28 -81.7816      29 -81.9270      30 -81.7450
      31 -82.0401      32 -81.6252      33 -81.6856      34 -81.6855      35 -81.6702
      36 -81.6805      37 -81.8542      38 -82.1274      39 -82.2222      40 -82.0568
      41 -81.7115      42 -81.7845      43 -81.8251      44 -81.7065      45 -82.0078
      46 -81.6834      47 -82.0435      48 -81.9473      49 -81.9318      50 -81.9430
      51 -81.7549      52 -81.7929      53 -81.7846      54 -81.5734      55 -81.7112
      56 -41.5661      57 -41.0608      58 -41.4124      59 -41.4821      60 -41.5030
      61 -41.0615      62 -95.5147      63 -95.6033      64 -95.3549      65 -95.5728
      66 -95.5030      67 -95.5409      68 -41.8650      69 -41.7982      70 -41.8891
      71 -41.1972      72 -41.5807      73 -41.7768      74 -53.5607      75 -53.5268
      76 -53.5174      77 -53.6845      78 -53.7355      79 -53.5117      80 -53.4450
      81 -53.6769      82 -53.7776      83 -53.6611      84 -53.3217      85 -53.7065
      86 -53.5769      87 -53.6760      88 -53.8244      89 -53.6253      90 -53.2767
      91 -53.4924
```

The point-charge model gives +0.302 eV for the images. Beyond 5.94 Å the 37 far atoms' potentials differ from the model's by −0.040 V, with a scatter of 0.063 V. So E_corr = 0.302 − (−1)(−0.040) = +0.261 eV.

E_defect − E_perfect = −1007.5977 − (−1008.4808) = 0.883 eV.

With the second sampling of k the same atoms gave this.

```
   1 F= -.10075335E+04 E0= -.10075335E+04  d E =-.228004E-29  mag=     0.0000
```

There the difference is −1007.5335 − (−1008.4069) = 0.873 eV. The error bar is √(0.010² + 0.063² + 0.003²), which is rounded to 0.07 eV.

Against the pure elements, with E_F = 0, E_f = 0.883 + (0.261) − (−3.410) + (−1)(−0.714) = 5.27 ± 0.07 eV. It becomes 5.27 − (−2.16) = 7.43 eV when F-rich and 5.27 − (0.00) = 5.27 eV when F-poor.

##### Charge −1, another start

VASP printed this energy after each step of the relaxation, in eV, and then these last iterations.

```
   1 F= -.10034675E+04 E0= -.10034593E+04  d E =-.163816E-01  mag=     1.5189
   1 F= -.10047907E+04 E0= -.10047907E+04  d E =-.100479E+04  mag=     2.0000
   2 F= -.10050197E+04 E0= -.10050197E+04  d E =-.100502E+04  mag=     2.0000
   3 F= -.10051287E+04 E0= -.10051287E+04  d E =-.100513E+04  mag=     2.0000
   4 F= -.10051392E+04 E0= -.10051392E+04  d E =-.100514E+04  mag=     2.0000
   5 F= -.10051506E+04 E0= -.10051506E+04  d E =-.100515E+04  mag=     2.0000
   6 F= -.10051520E+04 E0= -.10051520E+04  d E =-.100515E+04  mag=     2.0000
   7 F= -.10051520E+04 E0= -.10051520E+04  d E =-.100515E+04  mag=     2.0000
   8 F= -.10035839E+04 E0= -.10035839E+04  d E =-.100358E+04  mag=     2.0000
   9 F= -.10051203E+04 E0= -.10051203E+04  d E =-.100512E+04  mag=     2.0000
  10 F= -.10051487E+04 E0= -.10051487E+04  d E =-.100515E+04  mag=     2.0000
  11 F= -.10051472E+04 E0= -.10051472E+04  d E =-.100515E+04  mag=     2.0000
  12 F= -.10049831E+04 E0= -.10049831E+04  d E =-.100498E+04  mag=     2.0000
   1 F= -.10051490E+04 E0= -.10051490E+04  d E =-.208721E-25  mag=     2.0000

       N       E                     dE             d eps       ncg     rms          rms(c)
DAV:   1    -0.100514902859E+04   -0.10051E+04   -0.58046E-04   800   0.526E-02    0.397E-02
DAV:   2    -0.100514903471E+04   -0.61184E-05   -0.64880E-05   784   0.246E-02    0.352E-02
DAV:   3    -0.100514903880E+04   -0.40941E-05   -0.16776E-05   760   0.106E-02
   1 F= -.10051490E+04 E0= -.10051490E+04  d E =-.208721E-25  mag=     2.0000

  free  energy   TOTEN  =     -1005.14903880 eV
  energy  without entropy=    -1005.14903880  energy(sigma->0) =    -1005.14903880
```

It has 2 electrons more than the nominal charges would give. It started from PET-MAD's structure, with the bonds round one or two ions bent to hold the extra charge, slightly shaken. In 14 steps F fell by 1.68 eV, E0 ended at −1005.1490 eV, and the largest force ended at 0.118 eV/Å. The cell's moment is 2.00 μB, against 0.00 without the defect. The relaxation and the second sampling of k took 166 min of wall time on 16 CPU cores.

Its atoms are H 1, F 2 to 55, Mg 56 to 61, Ni 62 to 67, Zn 68 to 73 and Cs 74 to 91. These are the relaxed atoms nearest to the defect, and any others that moved far, with the moments that VASP found in their spheres.

| Atom | From the defect (Å) | Offset x, y, z (Å) | Moved (Å) | Moment (μB) |
|---|---|---|---|---|
| H1 (the defect's) | 0.00 | 0.00 0.00 0.00 |  | 0.00 |
| F19 | 1.13 | −0.02 1.13 −0.01 | 0.75 | 0.01 |
| F26 | 1.16 | 0.01 −1.16 0.00 | 0.73 | 0.01 |
| Cs85 | 2.66 | 2.26 0.02 1.41 | 0.52 | 0.00 |
| F36 | 2.80 | −0.96 0.02 2.63 | 0.01 | 0.03 |
| Cs76 | 2.90 | −2.90 0.01 0.02 | 0.14 | 0.00 |
| Cs77 | 2.91 | −0.10 0.00 −2.91 | 0.10 | 0.00 |
| F40 | 3.16 | 2.45 −1.45 −1.36 | 0.07 | 0.00 |
| F20 | 3.16 | 2.44 1.48 −1.36 | 0.06 | 0.00 |
| Zn70 | 3.28 | 1.25 −2.94 −0.73 | 0.11 | 0.00 |
| Zn68 | 3.31 | 1.24 2.98 −0.74 | 0.09 | 0.01 |
| Ni65 | 3.56 | −1.40 −2.98 −1.37 | 0.06 | −1.00 |
| Ni63 | 3.59 | −1.40 3.01 −1.37 | 0.06 | −1.00 |
| F39 | 3.72 | 1.84 −2.99 1.22 | 0.07 | 0.00 |
| F23 | 5.90 | −2.76 −4.52 −2.60 | 0.36 | 0.00 |
| F43 | 5.91 | −2.75 4.54 −2.60 | 0.34 | 0.00 |

VASP's levels round the last filled one were these, in eV.

```
 spin component 1
 k-point     1 :       0.1880   -0.2300   -0.2080
  band No.  band energies     occupation
    339       2.8326      1.00000
    340       2.8577      1.00000
    341       2.8770      1.00000
    342       2.9017      1.00000
    343       3.7204      1.00000
    344       3.7740      1.00000
    345       4.7575      0.00000
    346       4.8085      0.00000
    347       5.2386      0.00000
    348       5.7585      0.00000
    349       5.9562      0.00000
    350       6.3041      0.00000
 spin component 2
 k-point     1 :       0.1880   -0.2300   -0.2080
  band No.  band energies     occupation
    337       2.1148      1.00000
    338       2.1316      1.00000
    339       2.1588      1.00000
    340       2.1758      1.00000
    341       2.5184      1.00000
    342       2.5736      1.00000
    343       4.7039      0.00000
    344       4.7175      0.00000
    345       4.7287      0.00000
    346       4.7473      0.00000
    347       4.7825      0.00000
    348       4.8133      0.00000
```

The mean potential at the atoms differs from the perfect cell's so that −0.087 eV is added to each, and the perfect cell's highest filled level, −0.727 eV, is taken away. The shares are from VASP's projections on the atoms.

| Spin | Band | Level (eV) | Filling | Atoms spanned | Largest shares |
|---|---|---|---|---|---|
| up | 339 | 3.47 | 1.00 | 1.1 | Ni63 95% |
| up | 340 | 3.50 | 1.00 | 1.1 | Ni63 93%, Ni65 4% |
| up | 341 | 3.52 | 1.00 | 1.2 | Ni65 92%, Ni63 4% |
| up | 342 | 3.54 | 1.00 | 1.1 | Ni65 97% |
| up | 343 | 4.36 | 1.00 | 1.8 | Ni63 71%, Ni65 22% |
| up | 344 | 4.41 | 1.00 | 1.8 | Ni65 71%, Ni63 23% |
| up | 345 | 5.40 | 0.00 | 1.2 | Ni67 90%, F25 3% |
| down | 337 | 2.76 | 1.00 | 1.1 | Ni63 95% |
| down | 338 | 2.77 | 1.00 | 1.1 | Ni63 95% |
| down | 339 | 2.80 | 1.00 | 1.1 | Ni65 94% |
| down | 340 | 2.82 | 1.00 | 1.1 | Ni65 96% |
| down | 341 | 3.16 | 1.00 | 1.3 | Ni63 86%, Ni65 7%, F43 3% |
| down | 342 | 3.21 | 1.00 | 1.3 | Ni65 86%, Ni63 7%, F23 3% |
| down | 343 | 5.34 | 0.00 | 1.3 | Ni62 88%, F18 3%, F6 3% |
| down | 344 | 5.36 | 0.00 | 1.3 | Ni64 88%, F33 3%, F32 3% |
| down | 345 | 5.37 | 0.00 | 1.3 | Ni64 87%, F46 3%, F35 3% |
| down | 346 | 5.39 | 0.00 | 1.3 | Ni66 88%, F42 3%, F54 3% |

VASP's potentials at the atoms were these, in eV.

```
       1 -39.7599       2 -81.8529       3 -82.2216       4 -81.8503       5 -81.2205
       6 -81.9185       7 -81.2100       8 -81.6795       9 -81.6823      10 -81.7341
      11 -82.0854      12 -81.6777      13 -82.1104      14 -81.7972      15 -81.7737
      16 -81.2205      17 -81.9617      18 -81.6964      19 -82.5073      20 -82.0327
      21 -82.2121      22 -81.6832      23 -80.5257      24 -81.8535      25 -81.6555
      26 -82.4331      27 -81.6352      28 -81.7724      29 -82.1294      30 -81.9090
      31 -82.0803      32 -81.8295      33 -81.7119      34 -81.2292      35 -81.8391
      36 -81.5975      37 -81.6427      38 -81.6529      39 -82.1936      40 -82.0086
      41 -81.6565      42 -81.8538      43 -80.5507      44 -81.8042      45 -81.8336
      46 -81.6720      47 -82.0709      48 -81.6813      49 -82.0927      50 -81.9657
      51 -81.7019      52 -81.7635      53 -81.8179      54 -81.6777      55 -81.8302
      56 -41.1215      57 -41.6785      58 -41.1102      59 -41.5917      60 -41.5706
      61 -41.5804      62 -95.4993      63 -91.3293      64 -95.5095      65 -91.2823
      66 -95.4658      67 -95.4576      68 -41.8586      69 -41.9615      70 -41.8074
      71 -41.9444      72 -41.9086      73 -41.9765      74 -53.4391      75 -53.8188
      76 -53.7573      77 -53.6714      78 -53.7327      79 -53.5779      80 -53.3828
      81 -53.6855      82 -53.7037      83 -53.6797      84 -53.6413      85 -53.4140
      86 -53.3339      87 -53.6905      88 -53.7027      89 -53.6939      90 -53.6547
      91 -53.5636
```

The point-charge model gives +0.302 eV for the images. Beyond 5.94 Å the 33 far atoms' potentials differ from the model's by −0.042 V, with a scatter of 0.077 V. So E_corr = 0.302 − (−1)(−0.042) = +0.259 eV.

E_defect − E_perfect = −1005.1490 − (−1008.4808) = 3.332 eV.

With the second sampling of k the same atoms gave this.

```
   1 F= -.10050801E+04 E0= -.10050801E+04  d E =-.146609E-22  mag=     2.0000
```

There the difference is −1005.0801 − (−1008.4069) = 3.327 eV. The error bar is √(0.005² + 0.077² + 0.006²), which is rounded to 0.08 eV.

Against the pure elements, with E_F = 0, E_f = 3.332 + (0.259) − (−3.410) + (−1)(−0.714) = 7.72 ± 0.08 eV. It becomes 7.72 − (−2.16) = 9.88 eV when F-rich and 7.72 − (0.00) = 7.72 eV when F-poor. The first start shown for this charge has a formation energy lower by 2.447 eV, and that one counts.

##### Its transition levels

Its lowest states cross where E_F = (5.27 − (−1.64))/2 = 3.46 eV, from +1 to −1.

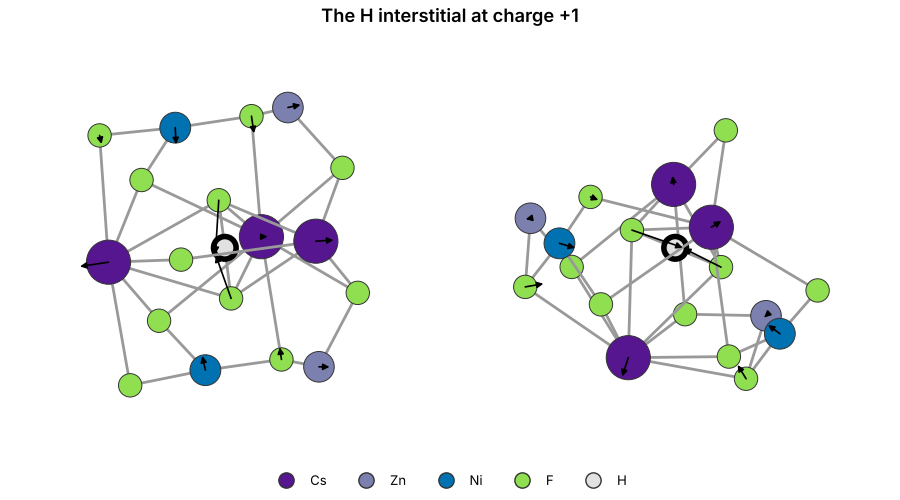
The relaxed atoms within 4.0 Å of the H interstitial at charge +1, in two views. The defect's own atom has a thick black ring. An arrow starts at an atom's new place and shows the move that brought it there, 2 times enlarged, where that is over 0.1 Å.

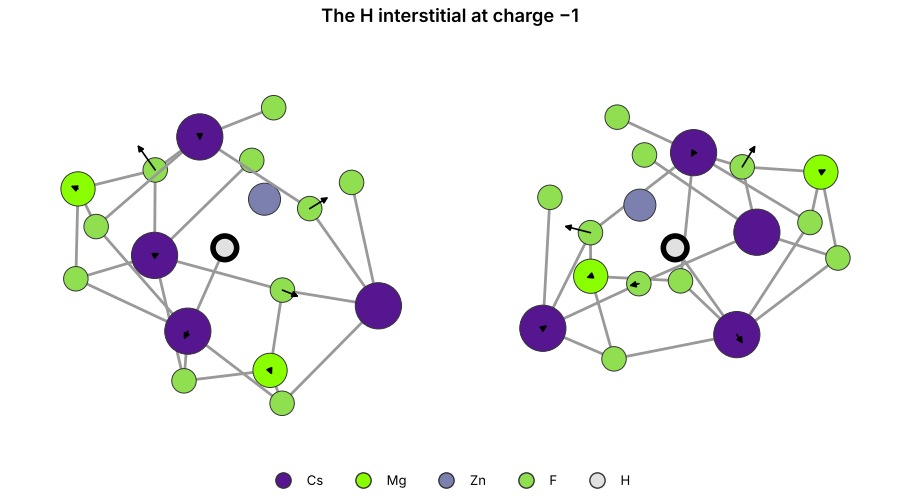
The relaxed atoms within 3.8 Å of the H interstitial at charge −1, in two views. The defect's own atom has a thick black ring. An arrow starts at an atom's new place and shows the move that brought it there, at true scale, where that is over 0.1 Å.

### All the dopants' energies

| Dopant | Charge | F-rich (eV) | F-poor (eV) | Error bar (eV) |
|---|---|---|---|---|
| Sc-on-Zn substitute | +1 | −0.05 | −3.20 | 0.03 |
| Sc-on-Zn substitute | 0 | 4.34 | 1.18 | 0.01 |
| Sc-on-Zn substitute | −1 | 10.16 | 7.00 | 0.12 |
| Li-on-Zn substitute | 0 | 0.28 | 3.01 | 0.01 |
| Li-on-Zn substitute | −1 | 1.07 | 3.79 | 0.02 |
| Sc-on-Mg substitute | +1 | −0.08 | −3.13 | 0.04 |
| Sc-on-Mg substitute | 0 | 4.28 | 1.23 | 0.01 |
| Li-on-Mg substitute | 0 | 0.21 | 3.03 | 0.01 |
| Li-on-Mg substitute | −1 | 1.00 | 3.83 | 0.02 |
| Sc-on-Ni substitute | +1 | 0.18 | −2.86 | 0.02 |
| Sc-on-Ni substitute | 0 | 5.57 | 2.53 | 0.01 |
| Li-on-Ni substitute | −1 | 1.16 | 3.99 | 0.02 |
| H interstitial | +1 | 0.52 | −1.64 | 0.05 |
| H interstitial | 0 | 4.73 | 2.57 | 0.01 |
| H interstitial | −1 | 7.43 | 5.27 | 0.07 |

These are for a Fermi level at the valence band's top. A value that stays negative at the crystal's own Fermi level means that the dopant would alloy with it, or form a compound that wasn't counted.

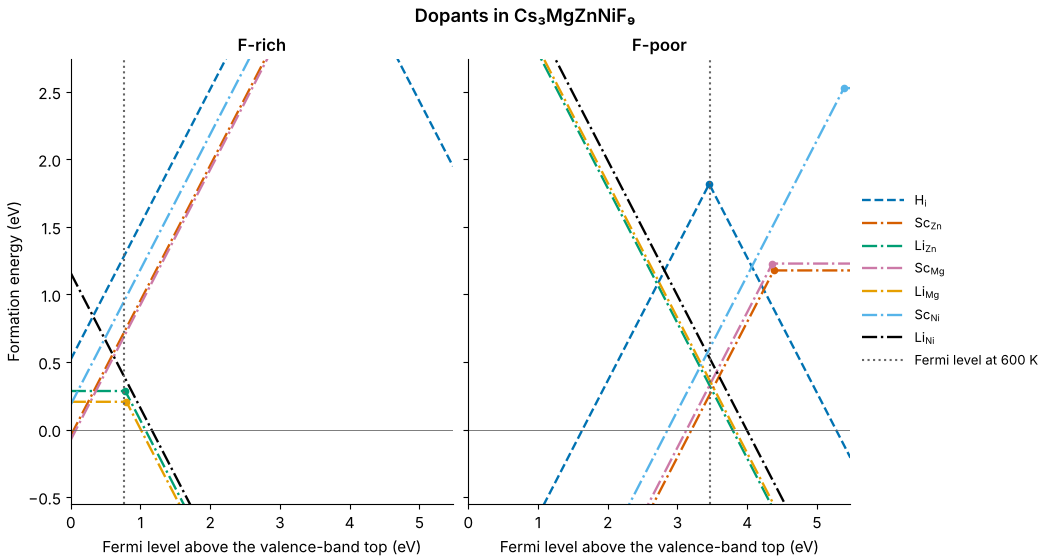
Each dopant's formation energy against the Fermi level, in the lowest of the charge states that gave an energy, under F-rich and F-poor conditions. A line's slope is the charge, and a dot is a transition level. Each dopant is as rich as its element and the binaries that were calculated allow, and its subscript is the site that it takes, or i between the sites. The dotted line is the Fermi level at which the undoped crystal is neutral at 600 K. Lines above 2.7 eV or below −0.5 eV are cut off.

| Dopant | Transition levels (eV above the valence band's top) |
|---|---|
| Sc-on-Zn substitute | (+1/0) at 4.38 ± 0.03; at 0 the electron is mainly on a host Ni |
| Li-on-Zn substitute | (0/−1) at 0.78 ± 0.02; at 0 the hole is mainly on a host Ni |
| Sc-on-Mg substitute | (+1/0) at 4.36 ± 0.04; at 0 the electron is mainly on a host Ni |
| Li-on-Mg substitute | (0/−1) at 0.80 ± 0.02; at 0 the hole is mainly on a host Ni |
| Sc-on-Ni substitute | (+1/0) at 5.39 ± 0.02 (doubtful: partly filled orbitals at 0) |
| Li-on-Ni substitute | −1 throughout, of the charges tried |
| H interstitial | (+1/−1) at 3.46 ± 0.04 |

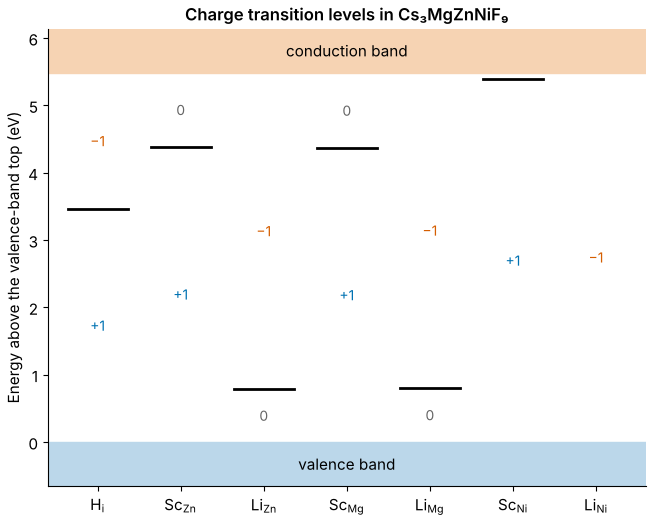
Each dopant's transition levels in the gap, as black bars, with the charge that it takes for a Fermi level between them. Only some charges were tried, so a level can be missing, most of all for a dear defect. One without a bar keeps one of those charges across the gap, and a range too narrow for a label has none.

### What doping would give

For each dopant the neutrality of the crystal was solved again, with 1.0×10¹⁸ of its atoms per cm³ put in whether or not they would dissolve. The native defects reach equilibrium with them at 600 K, and all are then frozen and cooled to 300 K. Where native defects are cheap they take up a dopant's charge, and the carriers stay near the undoped crystal's, which has 3.1×10¹⁵ holes and under 1 electrons per cm³ when F-rich and under 1 holes and under 1 electrons per cm³ when F-poor.

| Dopant | Condition | Fermi level at 600 K (eV) | Commonest native defect (cm⁻³) | Fermi level at 300 K (eV) | Free holes (cm⁻³) | Free electrons (cm⁻³) | Self-trapped carriers (cm⁻³) | The sought free carrier, middle 68% of 150 draws from the error bars |
|---|---|---|---|---|---|---|---|---|
| Sc-on-Zn substitute | F-rich | 1.06 | Zn-on-Mg antisite, 2.7×10²¹ | 0.53 | 3.7×10¹² | under 1 | under 1 | electrons, under 1 |
| Sc-on-Zn substitute | F-poor | 4.21 | Mg-on-Zn antisite, 3.3×10²¹ | 4.30 | under 1 | 5.4×10⁰ | under 1 | electrons, 1.1×10⁰ to 7.8×10⁰ |
| Li-on-Zn substitute | F-rich | 0.62 | Zn-on-Mg antisite, 2.7×10²¹ | 0.42 | 2.1×10¹⁴ | under 1 | under 1 | holes, 1.2×10¹⁴ to 7.9×10¹⁴ |
| Li-on-Zn substitute | F-poor | 2.40 | Mg-on-Zn antisite, 3.3×10²¹ | 2.91 | under 1 | under 1 | under 1 | holes, under 1 |
| Sc-on-Mg substitute | F-rich | 1.06 | Zn-on-Mg antisite, 2.7×10²¹ | 0.53 | 3.7×10¹² | under 1 | under 1 | electrons, under 1 |
| Sc-on-Mg substitute | F-poor | 4.21 | Mg-on-Zn antisite, 3.3×10²¹ | 4.29 | under 1 | 3.6×10⁰ | under 1 | electrons, under 1 to 8.0×10⁰ |
| Li-on-Mg substitute | F-rich | 0.63 | Zn-on-Mg antisite, 2.7×10²¹ | 0.42 | 2.5×10¹⁴ | under 1 | under 1 | holes, 1.4×10¹⁴ to 9.3×10¹⁴ |
| Li-on-Mg substitute | F-poor | 2.40 | Mg-on-Zn antisite, 3.3×10²¹ | 2.91 | under 1 | under 1 | under 1 | holes, under 1 |
| Sc-on-Ni substitute | F-rich | 1.06 | Zn-on-Mg antisite, 2.7×10²¹ | 0.53 | 3.7×10¹² | under 1 | under 1 | electrons, under 1 |
| Sc-on-Ni substitute | F-poor | 4.22 | Mg-on-Zn antisite, 3.3×10²¹ | 4.80 | under 1 | 1.6×10⁹ | under 1 | electrons, 1.1×10⁶ to 1.1×10⁹ |
| Li-on-Ni substitute | F-rich | 0.46 | Zn-on-Mg antisite, 2.7×10²¹ | 0.20 | 1.0×10¹⁸ | under 1 | under 1 | holes, 1.0×10¹⁸ |
| Li-on-Ni substitute | F-poor | 2.40 | Mg-on-Zn antisite, 3.3×10²¹ | 2.91 | under 1 | under 1 | under 1 | holes, under 1 |
| H interstitial | F-rich | 1.06 | Zn-on-Mg antisite, 2.7×10²¹ | 0.53 | 3.7×10¹² | under 1 | under 1 | electrons, under 1 |
| H interstitial | F-poor | 3.46 | Mg-on-Zn antisite, 3.3×10²¹ | 3.46 | under 1 | under 1 | under 1 | electrons, under 1 |

### Limits

Each dopant was tried on one site, from one start for each charge, and all of hydrogen's charges started from its neutral structure, and −1 was also started in the void furthest from the anions, where it may have bonded to a cation. One that would rather sit elsewhere, or pair with a native defect, could compensate itself, and that wasn't tested. The error bars leave out the cell's size and the functional.

## Optical transitions of the defects in polymorph F1 of Cs₃MgZnNiF₉

Light moves an electron faster than the atoms can follow. So a defect absorbs at its level's distance from a band plus the energy by which its new charge then relaxes, and emits at that distance less the relaxation of its old one. Each of those relaxation energies needs one charge calculated with the atoms where the other charge had left them.

The supercell of 90 atoms, the settings of VASP's r²SCAN+rVV10+U, the formation energy and the crystal's chemical potentials are those of the native point defects. There the perfect cell's energy was −1008.4808 eV, and the band edges gave E_v = −0.714 eV and a gap of 5.48 eV.

In such a cell the atoms screen the old charge q′, and only the electrons screen the new one, q. A unit charge's images cost 0.7871 eV with the electronic permittivity (as DFT gave it for the dielectric response, with principal values of 2.32, 2.33 and 2.34) and 0.3017 eV with the static one, so the relaxed atoms hold a charge p = −q′(1 − 0.3017/0.7871). After Gake, Kumagai, Freysoldt and Oba, the correction is then the old charge's own, less 0.7871(q′ + p)², plus 0.7871(q + p)², less (q + p)C + (q − q′)C′. C is the constant by which the sudden change of potential at the far atoms differs from a point charge's, and C′ is the old charge's such constant, from its table. That point charge is put on the atom with the largest share of the orbital, if that is over a quarter, and otherwise on the defect. A transition's error bar has those two constants' scatter and the two states' change with k. Levels in the gap were taken with common defects first. The list needn't be complete, and some of its defects may be rare.

### The Ni-on-Zn antisite (0/−1)

Among the native defects, the two relaxed states gave these values.

| State | E_defect − E_perfect (eV) | Far atoms' constant (V) | E_corr (eV) | E_f against the pure elements, at E_F = 0 (eV) |
|---|---|---|---|---|
| Ni-on-Zn antisite at 0 | −1.622 | 0.000 | 0.000 | −0.07 |
| Ni-on-Zn antisite at −1 | 2.793 | −0.050 | 0.252 | 5.31 |

At charge 0, with the atoms of charge −1, VASP ended with these iterations and levels, in eV.

```
       N       E                     dE             d eps       ncg     rms          rms(c)
...
DAV:  14    -0.100874483356E+04   -0.15145E-02   -0.35697E-02  2048   0.143E+00    0.553E-01
DAV:  15    -0.100874781265E+04   -0.29791E-02   -0.45719E-02  2024   0.767E-01    0.314E-01
DAV:  16    -0.100874747849E+04    0.33416E-03   -0.15576E-02  1856   0.485E-01    0.186E-01
DAV:  17    -0.100874774673E+04   -0.26824E-03   -0.18969E-03  1472   0.194E-01    0.148E-01
DAV:  18    -0.100874742611E+04    0.32061E-03   -0.67514E-04  1064   0.964E-02    0.964E-02
DAV:  19    -0.100874726616E+04    0.15996E-03   -0.66917E-04  1088   0.134E-01
   1 F= -.10087473E+04 E0= -.10087473E+04  d E =-.346698E-19  mag=     2.0000

  free  energy   TOTEN  =     -1008.74726616 eV
  energy  without entropy=    -1008.74726616  energy(sigma->0) =    -1008.74726616

 spin component 1
 k-point     1 :       0.1880   -0.2300   -0.2080
  band No.  band energies     occupation
    337      -0.6401      1.00000
    338      -0.6208      1.00000
    339      -0.6164      1.00000
    340      -0.6128      1.00000
    341      -0.5967      1.00000
    342      -0.5881      1.00000
    343       4.4484      0.00000
    344       4.5050      0.00000
    345       4.5237      0.00000
    346       4.9229      0.00000
    347       4.9414      0.00000
    348       4.9467      0.00000
 spin component 2
 k-point     1 :       0.1880   -0.2300   -0.2080
  band No.  band energies     occupation
    335      -0.6502      1.00000
    336      -0.6445      1.00000
    337      -0.5993      1.00000
    338      -0.5926      1.00000
    339      -0.5434      1.00000
    340      -0.5396      1.00000
    341       1.7409      0.00000
    342       1.9363      0.00000
    343       4.7818      0.00000
    344       4.9007      0.00000
    345       4.9091      0.00000
    346       4.9377      0.00000
```

This single point took 5 min of wall time on 16 CPU cores. Its potentials at the atoms were these, and are compared with those of the old charge's relaxed cell. Its atoms are F 1 to 54, Mg 55 to 60, Ni 61 to 67, Zn 68 to 72 and Cs 73 to 90.

```
       1 -81.9447       2 -81.9203       3 -81.7377       4 -81.5076       5 -81.5672
       6 -81.5282       7 -82.1732       8 -82.6313       9 -81.5564      10 -81.7708
      11 -81.7436      12 -81.8324      13 -81.5471      14 -81.5401      15 -81.4763
      16 -81.5721      17 -81.5109      18 -82.1559      19 -82.5601      20 -82.9966
      21 -82.5382      22 -81.5892      23 -81.5403      24 -81.6071      25 -81.6458
      26 -81.5726      27 -81.4574      28 -81.9395      29 -81.7754      30 -81.9408
      31 -81.5355      32 -81.4282      33 -81.5677      34 -81.5388      35 -81.4831
      36 -81.5353      37 -81.7723      38 -81.9202      39 -81.9529      40 -81.5505
      41 -81.7255      42 -81.5168      43 -81.5447      44 -81.5721      45 -81.3890
      46 -81.8057      47 -81.6166      48 -81.7366      49 -81.7250      50 -81.4300
      51 -81.5814      52 -81.7136      53 -81.4080      54 -81.6817      55 -41.2695
      56 -41.3646      57 -41.4666      58 -41.3318      59 -41.4816      60 -41.3111
      61 -95.2838      62 -95.7087      63 -98.1294      64 -95.2312      65 -95.2847
      66 -95.3237      67 -95.2988      68 -41.5850      69 -41.6320      70 -41.5900
      71 -41.6361      72 -41.9455      73 -53.2787      74 -53.4539      75 -53.4136
      76 -53.5895      77 -53.5283      78 -53.7311      79 -53.7568      80 -53.6301
      81 -54.0098      82 -53.3284      83 -53.3206      84 -53.7228      85 -53.3322
      86 -53.4132      87 -53.4283      88 -53.6107      89 -53.3503      90 -53.2971
```

Here p = 0.617, and C = 0.022 V with a scatter of 0.015 V, so the correction is 0.252 − 0.7871 × (−0.383)² + 0.7871 × (0.617)² − (0.617)(0.022) − (+1)(−0.050) = +0.472 eV. Charge 0 then relaxes by (−1008.7473 + (0.472)) − (−1010.1029 + (0.000)) = 1.83 eV.

At charge −1, with the atoms of charge 0, VASP ended with these iterations and levels, in eV.

```
       N       E                     dE             d eps       ncg     rms          rms(c)
DAV:   1    -0.100518534935E+04   -0.10052E+04   -0.23763E-02  1232   0.401E-01    0.295E+00
DAV:   2    -0.100518331361E+04    0.20357E-02   -0.22731E-02   880   0.185E-01    0.938E-01
DAV:   3    -0.100518370959E+04   -0.39598E-03   -0.23411E-03   872   0.129E-01
   1 F= -.10051837E+04 E0= -.10051760E+04  d E =-.153680E-01  mag=     1.0000

  free  energy   TOTEN  =     -1005.18370959 eV
  energy  without entropy=    -1005.16834164  energy(sigma->0) =    -1005.17602562

 spin component 1
 k-point     1 :       0.1880   -0.2300   -0.2080
  band No.  band energies     occupation
    337       0.2337      1.00000
    338       0.2919      1.00000
    339       0.3353      1.00000
    340       0.3754      1.00000
    341       0.4347      1.00000
    342       0.8274      1.00000
    343       4.6266      0.00000
    344       4.6291      0.00000
    345       4.6348      0.00000
    346       4.6432      0.00000
    347       4.8742      0.00000
    348       4.8846      0.00000
 spin component 2
 k-point     1 :       0.1880   -0.2300   -0.2080
  band No.  band energies     occupation
    336       0.5834      1.00000
    337       0.6343      1.00000
    338       0.7822      1.00000
    339       1.1633      1.00000
    340       1.2846      1.00000
    341       5.1819      0.51314
    342       5.1904      0.28429
    343       5.1982      0.13215
    344       5.2032      0.07043
    345       5.3761      0.00000
    346       5.8446      0.00000
    347       5.8790      0.00000
```

This single point took 79 min of wall time on 16 CPU cores. Its potentials at the atoms were these, and are compared with those of the old charge's relaxed cell. Its atoms are F 1 to 54, Mg 55 to 60, Ni 61 to 67, Zn 68 to 72 and Cs 73 to 90.

```
       1 -82.1183       2 -82.2095       3 -82.1937       4 -81.7129       5 -81.5433
       6 -81.7710       7 -81.3997       8 -81.3182       9 -81.3831      10 -82.0248
      11 -81.8995      12 -81.9696      13 -81.5019      14 -81.3261      15 -81.6843
      16 -81.5394      17 -81.3111      18 -81.3734      19 -81.4637      20 -81.4371
      21 -81.4561      22 -81.7352      23 -81.5811      24 -81.7360      25 -81.8734
      26 -81.9480      27 -81.3943      28 -81.8960      29 -81.8783      30 -81.8844
      31 -81.4789      32 -81.3592      33 -81.6984      34 -81.5048      35 -81.3593
      36 -81.9104      37 -82.1931      38 -82.2217      39 -82.1175      40 -81.7465
      41 -81.4590      42 -81.7089      43 -81.9043      44 -81.9477      45 -81.3945
      46 -82.0155      47 -81.9607      48 -82.0384      49 -81.4040      50 -81.3992
      51 -81.6923      52 -81.4544      53 -81.3592      54 -81.8673      55 -41.7291
      56 -41.4531      57 -41.5908      58 -41.4829      59 -41.5924      60 -41.5074
      61 -93.9902      62 -95.3422      63 -93.2118      64 -93.9340      65 -95.5990
      66 -94.0554      67 -95.5925      68 -41.7957      69 -42.0077      70 -41.7753
      71 -42.0006      72 -41.5242      73 -53.6503      74 -53.6334      75 -53.7180
      76 -53.5872      77 -53.5317      78 -53.4540      79 -53.4451      80 -53.5097
      81 -53.5513      82 -53.7369      83 -53.6146      84 -53.4613      85 -53.6121
      86 -53.6543      87 -53.7181      88 -53.5777      89 -53.5937      90 -53.6764
```

Here p = 0.000, and C = −0.393 V with a scatter of 0.532 V, so the correction is 0.000 − 0.7871 × (0.000)² + 0.7871 × (−1.000)² − (−1.000)(−0.393) − (−1)(0.000) = +0.394 eV. Charge −1 then relaxes by (−1005.1760 + (0.394)) − (−1005.6878 + (0.252)) = 0.65 eV. At these atoms the electron is spread widely enough to count as a band's, so the defect's own relaxation energy may be larger than this.

The level is the difference of the two formation energies, 5.31 − (−0.07) = 5.38 eV above the valence band. A carrier spread out at the other charge's atoms, so the marked energies may be only bounds, with no band shape.

| The carrier comes from or goes to the | Zero-phonon line (eV) | Absorption (eV) | Emission (eV) | Width at 300 K (eV) |
|---|---|---|---|---|
| conduction band | 5.48 − 5.38 = 0.10 | 0.10 + 1.83 = 1.93 ± 0.03 | 0.10 − 0.65 = −0.55 ± 0.54 or less (so no light) |  |
| valence band | 5.38 | 5.38 + 0.65 = 6.03 ± 0.54 or more | 5.38 − 1.83 = 3.55 ± 0.03 |  |

### The Mg vacancy (−1/−2)

Among the native defects, the two relaxed states gave these values.

| State | E_defect − E_perfect (eV) | Far atoms' constant (V) | E_corr (eV) | E_f against the pure elements, at E_F = 0 (eV) |
|---|---|---|---|---|
| Mg vacancy at −1 | 13.852 | 0.059 | 0.361 | 10.90 |
| Mg vacancy at −2 | 13.889 | 0.040 | 1.287 | 12.58 |

At charge −1, with the atoms of charge −2, VASP ended with these iterations and levels, in eV.

```
       N       E                     dE             d eps       ncg     rms          rms(c)
...
DAV:  42    -0.993977791890E+03    0.16952E-02   -0.28721E-03  1528   0.299E-01    0.774E-01
DAV:  43    -0.993977999747E+03   -0.20786E-03   -0.43906E-04   848   0.109E-01    0.695E-01
DAV:  44    -0.993977698617E+03    0.30113E-03   -0.29312E-04   816   0.115E-01    0.669E-01
DAV:  45    -0.993976939285E+03    0.75933E-03   -0.35194E-04   792   0.115E-01    0.550E-01
DAV:  46    -0.993976522255E+03    0.41703E-03   -0.38440E-04   760   0.613E-02    0.477E-01
DAV:  47    -0.993976408576E+03    0.11368E-03   -0.13838E-04   752   0.629E-02
   1 F= -.99397641E+03 E0= -.99397168E+03  d E =-.945186E-02  mag=    -0.6892

  free  energy   TOTEN  =      -993.97640858 eV
  energy  without entropy=     -993.96695672  energy(sigma->0) =     -993.97168265

 spin component 1
 k-point     1 :       0.1880   -0.2300   -0.2080
  band No.  band energies     occupation
    336      -1.0368      1.00000
    337      -1.0344      1.00000
    338      -1.0250      1.00000
    339      -1.0151      1.00000
    340      -0.9319      0.99911
    341      -0.9128      0.96194
    342      -0.8758      0.19966
    343       2.6058      0.00000
    344       2.6206      0.00000
    345       4.1993      0.00000
    346       4.2083      0.00000
    347       4.2394      0.00000
 spin component 2
 k-point     1 :       0.1880   -0.2300   -0.2080
  band No.  band energies     occupation
    337      -1.0775      1.00000
    338      -1.0153      1.00000
    339      -0.9806      1.00000
    340      -0.9199      0.98854
    341      -0.9126      0.96074
    342      -0.9051      0.89000
    343       4.3131      0.00000
    344       4.3240      0.00000
    345       4.4789      0.00000
    346       4.4902      0.00000
    347       4.4961      0.00000
    348       4.5114      0.00000
```

This single point took 38 min of wall time on 16 CPU cores. Its potentials at the atoms were these, and are compared with those of the old charge's relaxed cell. Its atoms are F 1 to 54, Mg 55 to 59, Ni 60 to 65, Zn 66 to 71 and Cs 72 to 89.

```
       1 -82.0590       2 -82.2170       3 -81.2294       4 -81.6731       5 -81.9643
       6 -81.9262       7 -82.1195       8 -82.1126       9 -81.7619      10 -82.0341
      11 -81.9032      12 -82.0598      13 -81.9295      14 -81.7762      15 -81.6928
      16 -81.8428      17 -81.7634      18 -82.1289      19 -82.1101      20 -82.2232
      21 -82.1116      22 -81.7756      23 -81.8975      24 -81.8039      25 -82.2275
      26 -81.9595      27 -81.7743      28 -82.0955      29 -81.9613      30 -82.1025
      31 -81.9198      32 -81.7676      33 -81.8356      34 -81.9903      35 -81.8701
      36 -81.8889      37 -81.2867      38 -82.1771      39 -82.0575      40 -81.8900
      41 -81.9909      42 -81.6757      43 -81.7927      44 -81.9004      45 -81.7440
      46 -81.9866      47 -80.5837      48 -81.9786      49 -81.9004      50 -81.7399
      51 -81.8242      52 -81.9216      53 -81.6703      54 -82.2133      55 -41.5876
      56 -41.6206      57 -41.1886      58 -41.6080      59 -41.5539      60 -95.7563
      61 -97.6302      62 -95.9471      63 -96.0505      64 -95.7451      65 -96.0016
      66 -41.9810      67 -41.8341      68 -41.9258      69 -41.9356      70 -41.8374
      71 -41.9433      72 -53.5175      73 -53.7027      74 -53.6572      75 -53.6527
      76 -53.6142      77 -53.7202      78 -53.6693      79 -53.6801      80 -53.7158
      81 -53.7224      82 -53.6873      83 -53.6873      84 -53.5089      85 -53.6953
      86 -53.6691      87 -53.6410      88 -53.6889      89 -53.5478
```

Here p = 1.233, and C = 0.214 V with a scatter of 0.145 V, so the correction is 1.287 − 0.7871 × (−0.767)² + 0.7871 × (0.233)² − (0.233)(0.214) − (+1)(0.040) = +0.777 eV. Charge −1 then relaxes by (−993.9717 + (0.777)) − (−994.6289 + (0.361)) = 1.07 eV. At these atoms the hole is spread widely enough to count as a band's, so the defect's own relaxation energy may be larger than this.

At charge −2, with the atoms of charge −1, VASP ended with these iterations and levels, in eV.

```
       N       E                     dE             d eps       ncg     rms          rms(c)
...
DAV:  16    -0.993698247320E+03    0.67201E-02   -0.18945E-02  2208   0.115E+00    0.366E-01
DAV:  17    -0.993696211272E+03    0.20360E-02   -0.16095E-02  1984   0.464E-01    0.281E-01
DAV:  18    -0.993695239039E+03    0.97223E-03   -0.37357E-03  1960   0.440E-01    0.184E-01
DAV:  19    -0.993694351947E+03    0.88709E-03   -0.55317E-03  1920   0.358E-01    0.131E-01
DAV:  20    -0.993694504167E+03   -0.15222E-03   -0.29011E-03  1568   0.224E-01    0.116E-01
DAV:  21    -0.993694497318E+03    0.68493E-05   -0.95509E-04  1208   0.112E-01
   1 F= -.99369450E+03 E0= -.99369450E+03  d E =-.400766E-13  mag=    -0.0000

  free  energy   TOTEN  =      -993.69449732 eV
  energy  without entropy=     -993.69449732  energy(sigma->0) =     -993.69449732

 spin component 1
 k-point     1 :       0.1880   -0.2300   -0.2080
  band No.  band energies     occupation
    337      -0.3167      1.00000
    338      -0.2070      1.00000
    339      -0.1912      1.00000
    340       1.9163      1.00000
    341       1.9541      1.00000
    342       1.9615      1.00000
    343       4.4357      0.00000
    344       4.4455      0.00000
    345       4.4944      0.00000
    346       4.5122      0.00000
    347       5.2660      0.00000
    348       5.8039      0.00000
 spin component 2
 k-point     1 :       0.1880   -0.2300   -0.2080
  band No.  band energies     occupation
    337      -0.2588      1.00000
    338       1.1365      1.00000
    339       1.1719      1.00000
    340       1.1818      1.00000
    341       1.7276      1.00000
    342       1.7916      1.00000
    343       4.3443      0.00000
    344       4.3495      0.00000
    345       4.4221      0.00000
    346       4.4658      0.00000
    347       4.4688      0.00000
    348       4.4818      0.00000
```

This single point took 5 min of wall time on 16 CPU cores. Its potentials at the atoms were these, and are compared with those of the old charge's relaxed cell. Its atoms are F 1 to 54, Mg 55 to 59, Ni 60 to 65, Zn 66 to 71 and Cs 72 to 89.

```
       1 -82.1384       2 -82.3993       3 -81.0358       4 -79.5954       5 -82.0506
       6 -81.9043       7 -80.7851       8 -80.8224       9 -81.9621      10 -82.4185
      11 -82.1776      12 -82.4100      13 -82.0055      14 -81.9139      15 -79.5819
      16 -81.9914      17 -81.9095      18 -80.7551      19 -82.1970      20 -82.3128
      21 -82.1913      22 -81.9988      23 -82.1866      24 -82.0044      25 -82.1666
      26 -81.9523      27 -81.9332      28 -82.3616      29 -82.2094      30 -82.2582
      31 -82.1099      32 -81.8991      33 -81.9672      34 -82.0277      35 -81.9401
      36 -81.9949      37 -80.9822      38 -82.3129      39 -82.0845      40 -81.8973
      41 -82.1008      42 -79.6331      43 -81.9643      44 -81.9819      45 -81.9647
      46 -82.2128      47 -80.4624      48 -82.3185      49 -82.1488      50 -82.0213
      51 -81.9772      52 -82.2620      53 -82.0362      54 -82.1941      55 -41.8959
      56 -41.8100      57 -41.3485      58 -41.7941      59 -41.9300      60 -95.7628
      61 -92.7552      62 -95.7869      63 -95.7670      64 -95.8849      65 -95.7598
      66 -41.5387      67 -42.0370      68 -41.7661      69 -42.2135      70 -41.8084
      71 -42.1733      72 -53.5818      73 -54.0461      74 -53.3588      75 -53.4126
      76 -53.3630      77 -53.9276      78 -53.9244      79 -53.4710      80 -54.0642
      81 -53.9440      82 -53.9862      83 -53.8449      84 -53.5402      85 -54.0311
      86 -53.3725      87 -53.4427      88 -54.0495      89 -53.6478
```

Here p = 0.617, and C = −0.027 V with a scatter of 0.012 V, so the correction is 0.361 − 0.7871 × (−0.383)² + 0.7871 × (−1.383)² − (−1.383)(−0.027) − (−1)(0.059) = +1.773 eV. Charge −2 then relaxes by (−993.6945 + (1.773)) − (−994.5919 + (1.287)) = 1.38 eV.

The level is the difference of the two formation energies, 12.58 − (10.90) = 1.68 eV above the valence band. A carrier spread out at the other charge's atoms, so the marked energies may be only bounds, with no band shape.

| The carrier comes from or goes to the | Zero-phonon line (eV) | Absorption (eV) | Emission (eV) | Width at 300 K (eV) |
|---|---|---|---|---|
| conduction band | 5.48 − 1.68 = 3.80 | 3.80 + 1.07 = 4.88 ± 0.08 or more | 3.80 − 1.38 = 2.42 ± 0.09 |  |
| valence band | 1.68 | 1.68 + 1.38 = 3.06 ± 0.09 | 1.68 − 1.07 = 0.60 ± 0.08 or less |  |

### The Zn vacancy (−1/−2)

Among the native defects, the two relaxed states gave these values.

| State | E_defect − E_perfect (eV) | Far atoms' constant (V) | E_corr (eV) | E_f against the pure elements, at E_F = 0 (eV) |
|---|---|---|---|---|
| Zn vacancy at −1 | 14.715 | 0.044 | 0.346 | 7.21 |
| Zn vacancy at −2 | 14.782 | 0.041 | 1.288 | 8.94 |

At charge −1, with the atoms of charge −2, VASP ended with these iterations and levels, in eV.

```
       N       E                     dE             d eps       ncg     rms          rms(c)
...
DAV:  35    -0.993084542359E+03   -0.18974E-02   -0.16775E-03  1520   0.224E-01    0.121E+00
DAV:  36    -0.993083763021E+03    0.77934E-03   -0.43636E-04   888   0.117E-01    0.987E-01
DAV:  37    -0.993083325782E+03    0.43724E-03   -0.56065E-04   856   0.220E-01    0.893E-01
DAV:  38    -0.993082787817E+03    0.53796E-03   -0.85485E-04  1240   0.251E-01    0.364E-01
DAV:  39    -0.993083522571E+03   -0.73475E-03   -0.86782E-04  1168   0.797E-02    0.570E-01
DAV:  40    -0.993083460124E+03    0.62447E-04   -0.12056E-04   768   0.357E-02
   1 F= -.99308346E+03 E0= -.99307730E+03  d E =-.123124E-01  mag=    -0.6492

  free  energy   TOTEN  =      -993.08346012 eV
  energy  without entropy=     -993.07114769  energy(sigma->0) =     -993.07730390

 spin component 1
 k-point     1 :       0.1880   -0.2300   -0.2080
  band No.  band energies     occupation
    331      -1.0789      1.00000
    332      -1.0684      1.00000
    333      -1.0630      1.00000
    334      -1.0257      1.00000
    335      -0.9387      0.98478
    336      -0.9238      0.86688
    337      -0.9015      0.32025
    338       2.4176      0.00000
    339       2.4366      0.00000
    340       4.2484      0.00000
    341       4.2549      0.00000
    342       4.2815      0.00000
 spin component 2
 k-point     1 :       0.1880   -0.2300   -0.2080
  band No.  band energies     occupation
    332      -1.0639      1.00000
    333      -1.0383      1.00000
    334      -0.9705      0.99999
    335      -0.9565      0.99970
    336      -0.9496      0.99833
    337      -0.9216      0.83007
    338       4.2902      0.00000
    339       4.3808      0.00000
    340       4.4005      0.00000
    341       4.4139      0.00000
    342       4.4279      0.00000
    343       4.4518      0.00000
```

This single point took 11 min of wall time on 16 CPU cores. Its potentials at the atoms were these, and are compared with those of the old charge's relaxed cell. Its atoms are F 1 to 54, Mg 55 to 60, Ni 61 to 66, Zn 67 to 71 and Cs 72 to 89.

```
       1 -82.0812       2 -82.1813       3 -82.1156       4 -82.0528       5 -81.9466
       6 -81.8832       7 -81.7396       8 -81.7402       9 -81.8328      10 -82.0099
      11 -81.8501      12 -82.0113      13 -81.9134      14 -81.8006      15 -82.0461
      16 -81.9338      17 -81.7854      18 -81.7439      19 -80.5928      20 -81.1713
      21 -80.6117      22 -81.7684      23 -81.8617      24 -81.7663      25 -82.0146
      26 -82.0170      27 -81.7420      28 -81.9410      29 -81.7994      30 -81.9999
      31 -81.8786      32 -81.8275      33 -81.7835      34 -81.8950      35 -81.8393
      36 -81.8856      37 -82.1579      38 -82.2567      39 -82.0954      40 -81.8728
      41 -82.1766      42 -82.0578      43 -81.8671      44 -81.9701      45 -81.8202
      46 -82.1104      47 -81.9709      48 -82.0827      49 -81.8016      50 -81.7762
      51 -81.7742      52 -81.7761      53 -81.7349      54 -82.0156      55 -41.7079
      56 -41.4824      57 -41.2075      58 -41.6374      59 -41.1916      60 -41.5792
      61 -95.8106      62 -97.8075      63 -95.8559      64 -96.0057      65 -95.9136
      66 -96.0028      67 -41.9374      68 -41.9774      69 -41.8770      70 -41.9626
      71 -41.7549      72 -53.6519      73 -53.7435      74 -53.7070      75 -53.5735
      76 -53.6869      77 -53.5194      78 -53.4386      79 -53.6732      80 -53.6874
      81 -53.6815      82 -53.6549      83 -53.5215      84 -53.6668      85 -53.7491
      86 -53.7027      87 -53.5929      88 -53.6213      89 -53.7208
```

Here p = 1.233, and C = 0.205 V with a scatter of 0.140 V, so the correction is 1.288 − 0.7871 × (−0.767)² + 0.7871 × (0.233)² − (0.233)(0.205) − (+1)(0.041) = +0.780 eV. Charge −1 then relaxes by (−993.0773 + (0.780)) − (−993.7658 + (0.346)) = 1.12 eV. At these atoms the hole is spread widely enough to count as a band's, so the defect's own relaxation energy may be larger than this.

At charge −2, with the atoms of charge −1, VASP ended with these iterations and levels, in eV.

```
       N       E                     dE             d eps       ncg     rms          rms(c)
...
DAV:  16    -0.992808621296E+03    0.62273E-02   -0.24176E-02  2144   0.983E-01    0.351E-01
DAV:  17    -0.992806907129E+03    0.17142E-02   -0.18379E-02  1720   0.419E-01    0.316E-01
DAV:  18    -0.992805756167E+03    0.11510E-02   -0.37785E-03  2072   0.414E-01    0.191E-01
DAV:  19    -0.992804652871E+03    0.11033E-02   -0.65405E-03  1960   0.374E-01    0.148E-01
DAV:  20    -0.992804791095E+03   -0.13822E-03   -0.33140E-03  1576   0.195E-01    0.128E-01
DAV:  21    -0.992804769609E+03    0.21486E-04   -0.11096E-03  1328   0.139E-01
   1 F= -.99280477E+03 E0= -.99280477E+03  d E =-.209580E-12  mag=    -0.0000

  free  energy   TOTEN  =      -992.80476961 eV
  energy  without entropy=     -992.80476961  energy(sigma->0) =     -992.80476961

 spin component 1
 k-point     1 :       0.1880   -0.2300   -0.2080
  band No.  band energies     occupation
    332      -0.3172      1.00000
    333      -0.2104      1.00000
    334      -0.2090      1.00000
    335       1.9690      1.00000
    336       1.9802      1.00000
    337       1.9884      1.00000
    338       4.4452      0.00000
    339       4.4567      0.00000
    340       4.4876      0.00000
    341       4.4941      0.00000
    342       5.1953      0.00000
    343       5.6935      0.00000
 spin component 2
 k-point     1 :       0.1880   -0.2300   -0.2080
  band No.  band energies     occupation
    332      -0.2776      1.00000
    333       1.1865      1.00000
    334       1.1972      1.00000
    335       1.2100      1.00000
    336       1.7789      1.00000
    337       1.7997      1.00000
    338       4.3508      0.00000
    339       4.3624      0.00000
    340       4.4409      0.00000
    341       4.4736      0.00000
    342       4.4799      0.00000
    343       4.4979      0.00000
```

This single point took 5 min of wall time on 16 CPU cores. Its potentials at the atoms were these, and are compared with those of the old charge's relaxed cell. Its atoms are F 1 to 54, Mg 55 to 60, Ni 61 to 66, Zn 67 to 71 and Cs 72 to 89.

```
       1 -82.2177       2 -82.4708       3 -82.1904       4 -80.6580       5 -82.0561
       6 -81.9374       7 -79.5990       8 -79.6057       9 -81.9087      10 -82.4040
      11 -82.1225      12 -82.3477      13 -82.0314      14 -81.8814      15 -80.5981
      16 -82.0480      17 -81.8472      18 -79.6078      19 -80.4570      20 -81.0059
      21 -80.5089      22 -81.9613      23 -82.1906      24 -81.9619      25 -82.0126
      26 -82.1367      27 -81.8892      28 -82.1267      29 -82.0301      30 -82.0843
      31 -82.1255      32 -82.0382      33 -81.8754      34 -82.0676      35 -81.9224
      36 -82.1380      37 -82.2148      38 -82.4798      39 -82.1991      40 -81.9202
      41 -82.1683      42 -80.6106      43 -82.1192      44 -82.1186      45 -82.1248
      46 -82.3615      47 -82.0655      48 -82.4615      49 -81.9007      50 -82.0056
      51 -81.8466      52 -81.9747      53 -82.0005      54 -82.0300      55 -41.2045
      56 -41.7401      57 -41.3801      58 -41.8575      59 -41.3377      60 -41.9137
      61 -95.7547      62 -92.7239      63 -95.8751      64 -95.7681      65 -95.7652
      66 -95.7655      67 -42.1974      68 -42.1372      69 -42.2072      70 -42.1409
      71 -41.7671      72 -53.8655      73 -54.0364      74 -53.4889      75 -53.2782
      76 -53.4415      77 -53.6148      78 -53.5688      79 -53.3942      80 -53.9336
      81 -54.0557      82 -53.9945      83 -53.5667      84 -53.8072      85 -54.0936
      86 -53.4380      87 -53.2981      88 -53.9741      89 -53.9668
```

Here p = 0.617, and C = −0.023 V with a scatter of 0.017 V, so the correction is 0.346 − 0.7871 × (−0.383)² + 0.7871 × (−1.383)² − (−1.383)(−0.023) − (−1)(0.044) = +1.749 eV. Charge −2 then relaxes by (−992.8048 + (1.749)) − (−993.6986 + (1.288)) = 1.35 eV.

The level is the difference of the two formation energies, 8.94 − (7.21) = 1.72 eV above the valence band. A carrier spread out at the other charge's atoms, so the marked energies may be only bounds, with no band shape.

| The carrier comes from or goes to the | Zero-phonon line (eV) | Absorption (eV) | Emission (eV) | Width at 300 K (eV) |
|---|---|---|---|---|
| conduction band | 5.48 − 1.72 = 3.76 | 3.76 + 1.12 = 4.88 ± 0.07 or more | 3.76 − 1.35 = 2.40 ± 0.07 |  |
| valence band | 1.72 | 1.72 + 1.35 = 3.08 ± 0.07 | 1.72 − 1.12 = 0.60 ± 0.07 or less |  |

### The F vacancy (+1/0)

Among the native defects, the two relaxed states gave these values.

| State | E_defect − E_perfect (eV) | Far atoms' constant (V) | E_corr (eV) | E_f against the pure elements, at E_F = 0 (eV) |
|---|---|---|---|---|
| F vacancy at +1 | 5.415 | 0.029 | 0.272 | 2.12 |
| F vacancy at 0 | 8.393 | 0.000 | 0.000 | 5.54 |

At charge +1, with the atoms of charge 0, VASP ended with these iterations and levels, in eV.

```
       N       E                     dE             d eps       ncg     rms          rms(c)
...
DAV:  16    -0.100192875133E+04    0.21228E-02   -0.17610E-02  2160   0.906E-01    0.268E-01
DAV:  17    -0.100192782725E+04    0.92408E-03   -0.12819E-02  2112   0.686E-01    0.234E-01
DAV:  18    -0.100192677214E+04    0.10551E-02   -0.81558E-03  2008   0.388E-01    0.127E-01
DAV:  19    -0.100192666810E+04    0.10404E-03   -0.40343E-03  1912   0.258E-01    0.128E-01
DAV:  20    -0.100192654675E+04    0.12135E-03   -0.19590E-03  1408   0.174E-01    0.110E-01
DAV:  21    -0.100192649318E+04    0.53570E-04   -0.91571E-04  1288   0.146E-01
   1 F= -.10019265E+04 E0= -.10019265E+04  d E =-.472538E-30  mag=    -0.0000

  free  energy   TOTEN  =     -1001.92649318 eV
  energy  without entropy=    -1001.92649318  energy(sigma->0) =    -1001.92649318

 spin component 1
 k-point     1 :       0.1880   -0.2300   -0.2080
  band No.  band energies     occupation
    333      -0.6306      1.00000
    334      -0.6161      1.00000
    335      -0.6103      1.00000
    336      -0.6007      1.00000
    337      -0.5618      1.00000
    338      -0.5522      1.00000
    339       1.0370      0.00000
    340       2.5365      0.00000
    341       3.1291      0.00000
    342       4.9379      0.00000
    343       4.9497      0.00000
    344       4.9830      0.00000
 spin component 2
 k-point     1 :       0.1880   -0.2300   -0.2080
  band No.  band energies     occupation
    333      -0.6352      1.00000
    334      -0.6292      1.00000
    335      -0.6083      1.00000
    336      -0.5942      1.00000
    337      -0.5363      1.00000
    338      -0.5282      1.00000
    339       2.3497      0.00000
    340       4.8963      0.00000
    341       4.9159      0.00000
    342       4.9497      0.00000
    343       4.9544      0.00000
    344       5.0091      0.00000
```

This single point took 6 min of wall time on 16 CPU cores. Its potentials at the atoms were these, and are compared with those of the old charge's relaxed cell. Its atoms are F 1 to 53, Mg 54 to 59, Ni 60 to 65, Zn 66 to 71 and Cs 72 to 89.

```
       1 -81.9458       2 -81.9521       3 -81.8481       4 -82.0769       5 -81.6347
       6 -81.4707       7 -83.4544       8 -81.5097       9 -81.7345      10 -81.7041
      11 -81.7876      12 -81.6323      13 -81.5277      14 -82.5555      15 -81.6186
      16 -81.6017      17 -83.4301      18 -82.2824      19 -82.8178      20 -82.7024
      21 -81.4300      22 -81.5132      23 -81.4162      24 -81.5706      25 -81.5595
      26 -81.5120      27 -81.9406      28 -81.6818      29 -81.9474      30 -81.5383
      31 -81.4421      32 -81.4684      33 -81.5959      34 -81.4612      35 -81.4916
      36 -81.8954      37 -81.9488      38 -81.8981      39 -81.5509      40 -81.6988
      41 -82.5826      42 -81.5287      43 -81.6198      44 -81.3565      45 -81.7854
      46 -81.7071      47 -81.7106      48 -81.6582      49 -81.4470      50 -81.4828
      51 -81.6203      52 -81.3381      53 -81.7171      54 -41.8055      55 -41.3884
      56 -41.5217      57 -41.3563      58 -41.4519      59 -41.3020      60 -95.3198
      61 -97.8705      62 -95.2138      63 -95.2369      64 -95.2752      65 -95.2831
      66 -43.6328      67 -41.6147      68 -41.6503      69 -41.5886      70 -41.6749
      71 -41.8575      72 -53.2993      73 -53.3847      74 -53.6860      75 -53.7149
      76 -53.6591      77 -53.7739      78 -53.4645      79 -54.1036      80 -53.4748
      81 -53.2680      82 -53.3103      83 -53.5273      84 -53.3926      85 -53.3206
      86 -54.0608      87 -54.0671      88 -53.3180      89 -53.3385
```

Here p = 0.000, and C = 0.031 V with a scatter of 0.026 V, so the correction is 0.000 − 0.7871 × (0.000)² + 0.7871 × (1.000)² − (1.000)(0.031) − (+1)(0.000) = +0.756 eV. Charge +1 then relaxes by (−1001.9265 + (0.756)) − (−1003.0658 + (0.272)) = 1.62 eV.

At charge 0, with the atoms of charge +1, VASP ended with these iterations and levels, in eV.

```
       N       E                     dE             d eps       ncg     rms          rms(c)
...
DAV:  16    -0.999018151897E+03   -0.46692E-01   -0.60978E-02  1728   0.106E+00    0.609E-01
DAV:  17    -0.999074041817E+03   -0.55890E-01   -0.84654E-02  1832   0.873E-01    0.427E-01
DAV:  18    -0.999091505274E+03   -0.17463E-01   -0.37295E-02  1512   0.510E-01    0.321E-01
DAV:  19    -0.999094533919E+03   -0.30286E-02   -0.72847E-03  1784   0.373E-01    0.195E-01
DAV:  20    -0.999094551558E+03   -0.17639E-04   -0.21975E-03  1392   0.221E-01    0.130E-01
DAV:  21    -0.999094419690E+03    0.13187E-03   -0.64294E-04   912   0.192E-01
   1 F= -.99909442E+03 E0= -.99909441E+03  d E =-.266187E-04  mag=     1.0000

  free  energy   TOTEN  =      -999.09441969 eV
  energy  without entropy=     -999.09439307  energy(sigma->0) =     -999.09440638

 spin component 1
 k-point     1 :       0.1880   -0.2300   -0.2080
  band No.  band energies     occupation
    334      -0.7945      1.00000
    335      -0.7842      1.00000
    336       1.6819      1.00000
    337       2.1102      1.00000
    338       2.1666      1.00000
    339       4.5291      0.99975
    340       4.6275      0.00025
    341       4.6540      0.00000
    342       4.6878      0.00000
    343       4.7467      0.00000
    344       5.2469      0.00000
    345       5.7126      0.00000
 spin component 2
 k-point     1 :       0.1880   -0.2300   -0.2080
  band No.  band energies     occupation
    333      -0.8409      1.00000
    334       1.1328      1.00000
    335       1.2260      1.00000
    336       1.3487      1.00000
    337       1.4752      1.00000
    338       1.5595      1.00000
    339       4.6120      0.00000
    340       4.6155      0.00000
    341       4.6276      0.00000
    342       4.6311      0.00000
    343       4.6855      0.00000
    344       4.6909      0.00000
```

This single point took 3 min of wall time on 16 CPU cores. Its potentials at the atoms were these, and are compared with those of the old charge's relaxed cell. Its atoms are F 1 to 53, Mg 54 to 59, Ni 60 to 65, Zn 66 to 71 and Cs 72 to 89.

```
       1 -82.0373       2 -82.2364       3 -81.9767       4 -80.8992       5 -81.8569
       6 -81.7266       7 -81.2361       8 -81.7228       9 -82.2021      10 -81.9616
      11 -82.1684      12 -81.8030      13 -81.7332      14 -80.8582      15 -81.8308
      16 -81.6185      17 -81.1960      18 -82.3302      19 -82.0495      20 -81.9549
      21 -81.7939      22 -81.9913      23 -81.7657      24 -81.8368      25 -81.9076
      26 -81.7439      27 -82.0845      28 -81.9778      29 -82.0567      30 -81.9227
      31 -81.7739      32 -81.7232      33 -81.8552      34 -81.6911      35 -81.9485
      36 -82.0023      37 -82.2130      38 -82.0623      39 -81.7157      40 -81.8645
      41 -80.8889      42 -81.9057      43 -81.8785      44 -81.8102      45 -82.1210
      46 -81.8520      47 -82.1663      48 -81.8743      49 -81.8030      50 -81.6828
      51 -81.8917      52 -81.8113      53 -81.6984      54 -41.2776      55 -41.6642
      56 -41.6379      57 -41.6494      58 -41.5775      59 -41.7251      60 -95.5379
      61 -92.2736      62 -95.6045      63 -95.5743      64 -95.6043      65 -95.4572
      66 -41.6062      67 -41.9545      68 -41.8980      69 -42.0036      70 -41.8831
      71 -41.8764      72 -53.5475      73 -53.7620      74 -53.5836      75 -53.6545
      76 -53.5414      77 -53.5617      78 -53.6881      79 -53.4543      80 -53.8264
      81 -53.7572      82 -53.7484      83 -53.6568      84 -53.5661      85 -53.7993
      86 -53.4827      87 -53.3911      88 -53.7553      89 -53.6233
```

Here p = −0.617, and C = −0.059 V with a scatter of 0.039 V, so the correction is 0.272 − 0.7871 × (0.383)² + 0.7871 × (−0.617)² − (−0.617)(−0.059) − (−1)(0.029) = +0.449 eV. Charge 0 then relaxes by (−999.0944 + (0.449)) − (−1000.0879 + (0.000)) = 1.44 eV.

The level is the difference of the two formation energies, 5.54 − (2.12) = 3.42 eV above the valence band. Between the two relaxed structures the atoms move by ΔQ = √(Σ m Δr²) = 4.05 amu^½ Å, and the furthest by 0.29 Å. ΔQ counts only the supercell's atoms, so the frequency takes the relaxation energies E′ before any correction, 1.139 eV at charge +1 and 0.994 eV at 0. Taking that one coordinate as harmonic, ħω = ħ√(2E′)/ΔQ is then 24.1 and 22.5 meV. The Huang–Rhys factors, the corrected energies over those, are 67.3 and 64.1. An emission band's width is √(8 ln 2) S_g ħω_g √(coth(ħω_e/2kT)/S_e), where g is the state that it ends in and e the one that it starts from.

| The carrier comes from or goes to the | Zero-phonon line (eV) | Absorption (eV) | Emission (eV) | Width at 300 K (eV) |
|---|---|---|---|---|
| conduction band | 5.48 − 3.42 = 2.06 | 2.06 + 1.62 = 3.68 ± 0.03 | 2.06 − 1.44 = 0.62 ± 0.04 | 0.63 |
| valence band | 3.42 | 3.42 + 1.44 = 4.86 ± 0.04 | 3.42 − 1.62 = 1.80 ± 0.03 | 0.75 |

### The F vacancy (0/−1)

Among the native defects, the two relaxed states gave these values.

| State | E_defect − E_perfect (eV) | Far atoms' constant (V) | E_corr (eV) | E_f against the pure elements, at E_F = 0 (eV) |
|---|---|---|---|---|
| F vacancy at 0 | 8.393 | 0.000 | 0.000 | 5.54 |
| F vacancy at −1 | 11.766 | 0.009 | 0.310 | 9.93 |

At charge 0, with the atoms of charge −1, VASP ended with these iterations and levels, in eV.

```
       N       E                     dE             d eps       ncg     rms          rms(c)
...
DAV:  15    -0.998428361562E+03   -0.27807E-02   -0.54741E-02  1456   0.937E-01    0.412E-01
DAV:  16    -0.998428706207E+03   -0.34465E-03   -0.70217E-03  1904   0.629E-01    0.234E-01
DAV:  17    -0.998428993474E+03   -0.28727E-03   -0.23295E-03  1904   0.519E-01    0.136E-01
DAV:  18    -0.998428685964E+03    0.30751E-03   -0.30917E-03  1816   0.292E-01    0.589E-02
DAV:  19    -0.998428771020E+03   -0.85057E-04   -0.19972E-03  1472   0.136E-01    0.550E-02
DAV:  20    -0.998428727211E+03    0.43809E-04   -0.28919E-04   824   0.569E-02
   1 F= -.99842873E+03 E0= -.99842873E+03  d E =-.245837E-18  mag=     1.0000

  free  energy   TOTEN  =      -998.42872721 eV
  energy  without entropy=     -998.42872721  energy(sigma->0) =     -998.42872721

 spin component 1
 k-point     1 :       0.1880   -0.2300   -0.2080
  band No.  band energies     occupation
    334      -0.7677      1.00000
    335      -0.6870      1.00000
    336      -0.6612      1.00000
    337      -0.6374      1.00000
    338      -0.6330      1.00000
    339      -0.6025      1.00000
    340       2.8837      0.00000
    341       3.8174      0.00000
    342       4.8425      0.00000
    343       4.8881      0.00000
    344       4.9022      0.00000
    345       4.9144      0.00000
 spin component 2
 k-point     1 :       0.1880   -0.2300   -0.2080
  band No.  band energies     occupation
    333      -0.7262      1.00000
    334      -0.7175      1.00000
    335      -0.7106      1.00000
    336      -0.7057      1.00000
    337      -0.6921      1.00000
    338      -0.6868      1.00000
    339       1.1957      0.00000
    340       4.7853      0.00000
    341       4.8057      0.00000
    342       4.8156      0.00000
    343       4.8403      0.00000
    344       4.8473      0.00000
```

This single point took 7 min of wall time on 16 CPU cores. Its potentials at the atoms were these, and are compared with those of the old charge's relaxed cell. Its atoms are F 1 to 53, Mg 54 to 59, Ni 60 to 65, Zn 66 to 71 and Cs 72 to 89.

```
       1 -82.1219       2 -82.1275       3 -81.8847       4 -81.6531       5 -81.6518
       6 -81.5725       7 -81.8875       8 -81.6436       9 -81.9213      10 -81.8381
      11 -81.9899      12 -81.7012      13 -81.5983      14 -81.8915      15 -81.6624
      16 -81.7474      17 -81.8031      18 -80.6377      19 -82.8243      20 -82.7320
      21 -81.5616      22 -81.6466      23 -81.4303      24 -81.6254      25 -81.6162
      26 -81.5846      27 -82.0590      28 -81.6481      29 -82.0349      30 -81.8328
      31 -81.6097      32 -81.6606      33 -81.7590      34 -81.6090      35 -81.5313
      36 -81.9239      37 -82.0287      38 -81.8621      39 -81.6648      40 -81.9193
      41 -81.9047      42 -81.6382      43 -81.6961      44 -81.5046      45 -81.8793
      46 -81.7260      47 -81.8179      48 -81.7641      49 -81.6214      50 -81.4626
      51 -81.7496      52 -81.4359      53 -81.9223      54 -41.4893      55 -41.4465
      56 -41.5882      57 -41.4657      58 -41.0477      59 -41.4137      60 -95.4207
      61 -96.3364      62 -95.3779      63 -95.3235      64 -95.4096      65 -95.3602
      66 -44.2080      67 -41.6880      68 -41.6600      69 -41.7750      70 -41.8206
      71 -41.9754      72 -53.3925      73 -53.5368      74 -53.5253      75 -53.3569
      76 -53.4638      77 -54.1648      78 -53.4446      79 -54.1172      80 -53.6234
      81 -53.3788      82 -53.4342      83 -53.4678      84 -53.4517      85 -53.4903
      86 -53.9755      87 -54.0884      88 -53.4791      89 -53.4464
```

Here p = 0.617, and C = 0.054 V with a scatter of 0.030 V, so the correction is 0.310 − 0.7871 × (−0.383)² + 0.7871 × (0.617)² − (0.617)(0.054) − (+1)(0.009) = +0.452 eV. Charge 0 then relaxes by (−998.4287 + (0.452)) − (−1000.0879 + (0.000)) = 2.11 eV.

At charge −1, with the atoms of charge 0, VASP ended with these iterations and levels, in eV.

```
       N       E                     dE             d eps       ncg     rms          rms(c)
DAV:   1    -0.995442331025E+03   -0.99544E+03   -0.75360E-02  1168   0.325E-01    0.327E+00
DAV:   2    -0.995437357673E+03    0.49734E-02   -0.20206E-02   872   0.254E-01    0.132E+00
DAV:   3    -0.995436921361E+03    0.43631E-03   -0.24779E-03   776   0.110E-01
   1 F= -.99543692E+03 E0= -.99543614E+03  d E =-.156462E-02  mag=    -0.0000

  free  energy   TOTEN  =      -995.43692136 eV
  energy  without entropy=     -995.43535674  energy(sigma->0) =     -995.43613905

 spin component 1
 k-point     1 :       0.1880   -0.2300   -0.2080
  band No.  band energies     occupation
    334      -0.5678      1.00000
    335      -0.4468      1.00000
    336       1.4127      1.00000
    337       1.8650      1.00000
    338       1.9037      1.00000
    339       3.7229      1.00000
    340       4.5661      0.00000
    341       4.5701      0.00000
    342       4.5861      0.00000
    343       4.5882      0.00000
    344       5.2125      0.00000
    345       5.6833      0.00000
 spin component 2
 k-point     1 :       0.1880   -0.2300   -0.2080
  band No.  band energies     occupation
    334       0.9236      1.00000
    335       1.0076      1.00000
    336       1.0418      1.00000
    337       1.0733      1.00000
    338       1.1120      1.00000
    339       4.7425      0.97691
    340       4.7992      0.02214
    341       4.8147      0.00095
    342       4.8434      0.00000
    343       5.0776      0.00000
    344       5.0865      0.00000
    345       5.1948      0.00000
```

This single point took 55 min of wall time on 16 CPU cores. Its potentials at the atoms were these, and are compared with those of the old charge's relaxed cell. Its atoms are F 1 to 53, Mg 54 to 59, Ni 60 to 65, Zn 66 to 71 and Cs 72 to 89.

```
       1 -82.1107       2 -82.2682       3 -82.0614       4 -80.8185       5 -81.8468
       6 -81.8410       7 -81.1966       8 -81.6648       9 -82.1945      10 -82.0019
      11 -82.1193      12 -81.7721      13 -81.6701      14 -81.1517      15 -81.7908
      16 -81.5542      17 -81.1518      18 -81.8240      19 -81.7061      20 -81.6279
      21 -81.8349      22 -81.8658      23 -81.8481      24 -81.9126      25 -82.0137
      26 -81.6714      27 -82.0078      28 -82.0097      29 -82.0015      30 -81.7539
      31 -81.6334      32 -81.7625      33 -81.7869      34 -81.5738      35 -82.0007
      36 -82.0811      37 -82.2899      38 -82.1515      39 -81.8222      40 -81.7688
      41 -81.1714      42 -81.9926      43 -81.9986      44 -81.7205      45 -82.1415
      46 -81.8767      47 -82.1947      48 -81.7115      49 -81.7000      50 -81.7868
      51 -81.7248      52 -81.6980      53 -81.8480      54 -41.3604      55 -41.6366
      56 -41.6355      57 -41.6358      58 -41.7028      59 -41.7154      60 -95.0247
      61 -92.4085      62 -94.8633      63 -95.6550      64 -95.0239      65 -95.6401
      66 -40.9797      67 -41.9620      68 -42.0208      69 -41.9454      70 -41.9888
      71 -41.6789      72 -53.6509      73 -53.7921      74 -53.6495      75 -53.6163
      76 -53.5697      77 -53.5066      78 -53.6156      79 -53.5103      80 -53.7569
      81 -53.8311      82 -53.7915      83 -53.5744      84 -53.6676      85 -53.8134
      86 -53.6721      87 -53.5434      88 -53.7679      89 -53.7375
```

Here p = 0.000, and C = −0.197 V with a scatter of 0.174 V, so the correction is 0.000 − 0.7871 × (0.000)² + 0.7871 × (−1.000)² − (−1.000)(−0.197) − (−1)(0.000) = +0.590 eV. Charge −1 then relaxes by (−995.4361 + (0.590)) − (−996.7144 + (0.310)) = 1.56 eV. At these atoms the electron is spread widely enough to count as a band's, so the defect's own relaxation energy may be larger than this.

The level is the difference of the two formation energies, 9.93 − (5.54) = 4.40 eV above the valence band. No band shape: the two structures differ by up to 1.1 Å, by a rebuilding or a change of site, so absorption and emission needn't belong to one cycle. A carrier spread out at the other charge's atoms, so the marked energies may be only bounds, with no band shape.

| The carrier comes from or goes to the | Zero-phonon line (eV) | Absorption (eV) | Emission (eV) | Width at 300 K (eV) |
|---|---|---|---|---|
| conduction band | 5.48 − 4.40 = 1.08 | 1.08 + 2.11 = 3.19 ± 0.10 | 1.08 − 1.56 = −0.47 ± 0.18 or less (so no light) |  |
| valence band | 4.40 | 4.40 + 1.56 = 5.96 ± 0.18 or more | 4.40 − 2.11 = 2.29 ± 0.10 |  |

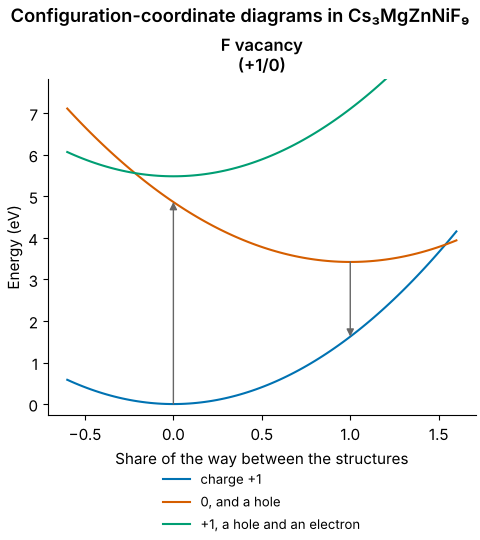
For one transition that has a band shape, each charge state's energy along the straight line between the two relaxed structures, drawn as a parabola through its two calculated points. The arrow up is absorption of an electron from the valence band into the defect, and any arrow down is emission as a hole is caught. The green curve is the blue one raised by the gap.

### Limits

Only two points fix each parabola, so a large change of structure is described roughly. No transition's strength was calculated, nor the rate at which it would pass without light, so these are where bands would lie and not how bright they would be. An absorption above the gap would be hidden by the crystal's own. The error bars leave out the cell's size and the functional.
